# Simulated properties of TbPrHf2F14, polymorph S42 (part 1 of 2)

The nominal charges in TbPrHf2F14 are Tb +3, Pr +3, Hf +4 and F -1. A structure search gave the polymorphs and their orderings their names. “The learned potential” is the interatomic potential of that search. PET-MAD and PET-OMat are open learned potentials, and are named wherever they're used. Our DFT code, like VASP, is a plane-wave DFT code. These logs supplement a report on the compound, whose other calculations supply the inputs that aren't derived here.

S42, an ordered state, as relaxed in r²SCAN+rVV10 with no U, in fractional coordinates:
C2; a 19.929, b 4.698, c 12.812, α 90.0, β 129.8, γ 90.0
Tb 4c 0.110 0.475 0.753
Pr 4c 0.110 0.467 0.254
Hf 4c 0.885 0.958 0.506
Hf 4c 0.879 0.972 0.008
F 4c 0.152 0.563 0.472
F 4c 0.863 0.999 0.646
F 4c 0.010 0.185 0.909
F 4c 0.995 0.736 0.594
F 4c 0.985 0.223 0.670
F 4c 0.154 0.743 0.663
F 4c 0.910 0.228 0.412
F 4c 0.241 0.079 0.619
F 4c 0.659 0.683 0.161
F 4c 0.145 0.911 0.857
F 4c 0.847 0.365 0.039
F 4c 0.978 0.708 0.172
F 4c 0.591 0.201 0.078
F 4c 0.749 0.359 0.125
Tb has 7 F at 2.22–2.32 Å; Pr has 8 F at 2.32–2.70 Å; Hf has 7 F at 2.01–2.14 Å.
By those neighbours, no two Tb share an anion; the Pr polyhedra share corners with one another and form chains; no two Hf share an anion. All the bonds between cations and anions together form a three-dimensional network.

A calculation below may use another cell or other axes, or relax the structure again.

## Magnetism of TbPrHf2F14, polymorph S42

The report has this polymorph's magnetic study, which fixed its Hubbard U as follows.

Our DFT code, linear response in r²SCAN+U, polymorph S42, in a first state, with U in = Pr 4.0 eV, Tb 4.0 eV, cell repeated 2×1×1
Crystal: 72 atoms, lattice volume = 921.654 Å³
Pr (atom 28 and its equivalents): n₀ = 2.1439, χ₀ = -0.0354 eV⁻¹, χ = -0.0337 eV⁻¹, U = 1.443 eV
Pr (atom 29 and its equivalents): n₀ = 2.1439, χ₀ = -0.0354 eV⁻¹, χ = -0.0337 eV⁻¹, U = 1.443 eV
Tb (atom 30 and its equivalents): n₀ = 8.0098, χ₀ = -0.0135 eV⁻¹, χ = -0.0133 eV⁻¹, U = 1.203 eV
Tb (atom 31 and its equivalents): n₀ = 8.0098, χ₀ = -0.0135 eV⁻¹, χ = -0.0133 eV⁻¹, U = 1.202 eV

Our DFT code, linear response in r²SCAN+U, polymorph S42, in the lowest state of that study, with U in = Pr 1.42 eV, Tb 2.66 eV, cell repeated 2×1×1
Crystal: 72 atoms, lattice volume = 921.654 Å³
The response gave no U.

U by element, polymorph S42. The U used comes from the state before the last search, as the mean over that element's sites, and the last column is how far it moves when recalculated in that search's lowest state
element  U used (eV)  from              change (eV)
Pr       1.42         matched to HSE06  0.28
Tb       2.66         matched to HSE06  0.04

## Charges and bonding of TbPrHf2F14 in polymorph S42

It is one ordered structure, in space group C2.

Bader's analysis divides space at the surfaces across which the electron density has no gradient, so that each nucleus has a basin. The basins were found in the density of all electrons, rebuilt from the projector-augmented waves, with the weights of Yu and Trinkle in critic2. The smooth valence density was then added up in them, since a grid can't resolve the cusps at the nuclei.

The cell has 36 atoms, and these vectors in Å, which fix the axes x, y and z and all fractional coordinates: a₁ = (0.0000, -4.6985, 0.0000); a₂ = (-9.9644, 2.3492, -0.0451); a₃ = (-1.7189, 2.3492, -9.8508). The 4f electrons of Pr and Tb are kept in the core, so their levels, moments and transitions are left out. The density is that of r²SCAN+rVV10 in VASP at 600 eV, on a 5×3×3 mesh of k-points, and is tabulated on a grid of 72×150×150 points.

```
       N       E                     dE             d eps       ncg     rms          rms(c)
DAV:   1    -0.543571229390E+03   -0.54357E+03   -0.12511E+01 10588   0.147E+01    0.835E+01
DAV:   2    -0.543172241335E+03    0.39899E+00   -0.17059E+00 11900   0.774E+00    0.530E+01
DAV:   3    -0.543178782171E+03   -0.65408E-02   -0.53101E-01 11892   0.298E+00    0.193E+00
DAV:   4    -0.543152517905E+03    0.26264E-01   -0.16901E-01 12212   0.245E+00    0.158E+00
DAV:   5    -0.543152094815E+03    0.42309E-03   -0.13793E-02 12164   0.635E-01    0.156E+00
DAV:   6    -0.543152064350E+03    0.30465E-04   -0.97106E-04 13676   0.194E-01    0.521E-02
DAV:   7    -0.543152049761E+03    0.14590E-04   -0.70057E-05  9972   0.575E-02    0.255E-02
DAV:   8    -0.543152046992E+03    0.27688E-05   -0.22356E-05  7292   0.306E-02
   1 F= -.54315205E+03 E0= -.54315205E+03  d E =-.863030E-65
```

This is critic2's table, with the atoms in order of atomic number. Volumes are in bohr³, each of 0.14818 Å³. The last column has the valence electrons in each basin, and the columns cp, ncp and mult, which label the sites, aren't used. Nor are Pop and Lap, the sums of the whole density and its Laplacian, which the cusps spoil.

```
* Integrated atomic properties
# Integrable properties 1 to 4
# Id   cp   ncp   Name  Z   mult     Volume            Pop             Lap          electrons
  1    1    1      F    9   --   9.06154116E+01  9.76614482E+00 -5.37738849E-01  7.76302421E+00
  2    2    2      F    9   --   8.91575189E+01  1.00168726E+01 -1.71608483E-02  7.77273230E+00
  3    3    3      F    9   --   8.22451091E+01  9.73807043E+00 -4.66456474E-01  7.74734029E+00
  4    4    4      F    9   --   7.88999847E+01  9.70539149E+00  5.85807953E+00  7.73378216E+00
  5    5    4      F    9   --   7.84803715E+01  9.70589477E+00  3.48803128E-01  7.73011833E+00
  6    6    5      F    9   --   7.96700350E+01  9.78248524E+00  2.03610446E+00  7.77105032E+00
  7    7    6      F    9   --   8.82493540E+01  9.70777638E+00  2.96794759E-01  7.72710413E+00
  8    8    7      F    9   --   8.61077784E+01  9.88070018E+00  1.55135111E+00  7.73220421E+00
  9    9    8      F    9   --   1.01061958E+02  9.75581604E+00 -1.05875761E-01  7.74475545E+00
  10   10   8      F    9   --   1.01278204E+02  9.71872140E+00  5.44662197E-01  7.74582874E+00
  11   11   9      F    9   --   9.32256387E+01  9.70714303E+00 -5.07381673E-01  7.74508202E+00
  12   12   9      F    9   --   9.31956195E+01  9.73248267E+00 -1.03683742E-02  7.74514186E+00
  13   13   1      F    9   --   9.04589038E+01  9.75816111E+00 -1.16427937E+00  7.76198651E+00
  14   14   2      F    9   --   8.93542872E+01  9.90798727E+00  1.27632848E+00  7.77316018E+00
  15   15   10     F    9   --   8.75983337E+01  9.76543775E+00 -3.12925608E+00  7.75449054E+00
  16   16   11     F    9   --   8.79656046E+01  9.79742020E+00  1.00477591E+00  7.75192097E+00
  17   17   5      F    9   --   7.99808143E+01  9.77233253E+00  8.29885937E-01  7.77384344E+00
  18   18   12     F    9   --   7.86979967E+01  9.73970331E+00  8.79992627E-01  7.77833074E+00
  19   19   12     F    9   --   7.84066502E+01  9.73873591E+00  1.74720632E+01  7.77575343E+00
  20   20   3      F    9   --   8.18110546E+01  9.69429829E+00  5.48233184E-01  7.74365291E+00
  21   21   13     F    9   --   8.85255985E+01  9.71300786E+00  1.01819748E-01  7.74500471E+00
  22   22   13     F    9   --   8.85500613E+01  9.71107305E+00 -3.57716401E-01  7.74497345E+00
  23   23   14     F    9   --   9.85299950E+01  9.78319131E+00 -9.04520721E-01  7.73569006E+00
  24   24   14     F    9   --   9.83479506E+01  9.79079983E+00  1.50815285E+01  7.73480851E+00
  25   25   7      F    9   --   8.61115757E+01  9.86861259E+00 -8.88124722E-01  7.73220928E+00
  26   26   6      F    9   --   8.82197738E+01  9.70797816E+00  1.22038139E+00  7.72704831E+00
  27   27   10     F    9   --   8.77800189E+01  9.76412601E+00  1.18671677E+01  7.75509208E+00
  28   28   11     F    9   --   8.78581574E+01  9.77230472E+00 -1.38523625E+01  7.75130345E+00
  29   29   15     Pr   59  --   1.08825766E+02  5.52440545E+01 -2.24870762E-01  8.56477370E+00
  30   30   15     Pr   59  --   1.09105927E+02  5.62719544E+01 -2.27986106E+00  8.56571219E+00
  31   31   16     Tb   65  --   8.79462947E+01  1.28982178E+02 -3.44434767E+01  6.66612975E+00
  32   32   16     Tb   65  --   8.77834843E+01  6.60612191E+01  1.25451650E-01  6.66547687E+00
  33   33   17     Hf   72  --   6.39644440E+01  6.65214090E+01 -1.31067766E+00  9.13423653E+00
  34   34   17     Hf   72  --   6.40036328E+01  6.71468273E+01 -1.04104444E+00  9.13464498E+00
  35   35   18     Hf   72  --   6.39375978E+01  6.60535190E+01 -1.03961091E+00  9.13613321E+00
  36   36   18     Hf   72  --   6.38611272E+01  6.60653871E+01  1.23735978E+00  9.13545901E+00
------------------------------------------------------------------------------------------------
  Sum                            3.10981203E+03  8.45849217E+02 -3.75517395E-11  2.83999999E+02
```

critic2 took 4.9 s, reading the grids included, with 16 threads (Intel(R) Xeon(R) Processor @ 2.80GHz).

The basins hold 284.000 of the cell's 284 valence electrons, and fill 460.83 of its 460.83 Å³. An atom's charge is the valence count that the calculation gives it, less the electrons N in its basin. Its radius is that of a sphere of the basin's volume.

| Site | Atoms | Fractional position | Valence | N | Charge (e) | Volume (Å³) | Radius (Å) |
| --- | --- | --- | --- | --- | --- | --- | --- |
| Tb | 2 | 0.415 0.533 0.247 | 9 | 6.666 | +2.334 | 13.02 | 1.46 |
| Pr | 2 | 0.423 0.034 0.746 | 11 | 8.565 | +2.435 | 16.15 | 1.57 |
| Hf1 | 2 | 0.157 0.736 0.494 | 12 | 9.134 | +2.866 | 9.48 | 1.31 |
| Hf2 | 2 | 0.149 0.251 0.992 | 12 | 9.136 | +2.864 | 9.47 | 1.31 |
| F1 | 2 | 0.284 0.168 0.528 | 7 | 7.762 | -0.762 | 13.42 | 1.47 |
| F2 | 2 | 0.138 0.921 0.354 | 7 | 7.773 | -0.773 | 13.23 | 1.47 |
| F3 | 2 | 0.806 0.889 0.091 | 7 | 7.745 | -0.745 | 12.16 | 1.43 |
| F4 | 2 | 0.269 0.604 0.406 | 7 | 7.732 | -0.732 | 11.66 | 1.41 |
| F5 | 2 | 0.792 0.701 0.330 | 7 | 7.772 | -0.772 | 11.83 | 1.41 |
| F6 | 2 | 0.103 0.354 0.337 | 7 | 7.727 | -0.727 | 13.08 | 1.46 |
| F7 | 2 | 0.862 0.592 0.588 | 7 | 7.732 | -0.732 | 12.76 | 1.45 |
| F8 | 2 | 0.680 0.137 0.381 | 7 | 7.745 | -0.745 | 14.99 | 1.53 |
| F9 | 2 | 0.658 0.844 0.839 | 7 | 7.745 | -0.745 | 13.81 | 1.49 |
| F10 | 2 | 0.944 0.566 0.143 | 7 | 7.755 | -0.755 | 12.99 | 1.46 |
| F11 | 2 | 0.788 0.345 0.961 | 7 | 7.752 | -0.752 | 13.03 | 1.46 |
| F12 | 2 | 0.314 0.217 0.828 | 7 | 7.777 | -0.777 | 11.64 | 1.41 |
| F13 | 2 | 0.208 0.896 0.922 | 7 | 7.745 | -0.745 | 13.12 | 1.46 |
| F14 | 2 | 0.892 0.628 0.875 | 7 | 7.735 | -0.735 | 14.59 | 1.52 |

For an error bar the charges were found again in r²SCAN with lighter settings: 500 eV, a 2×1×1 mesh, a grid of 60×128×128 points and no rVV10.

```
* Integrated atomic properties
# Integrable properties 1 to 4
# Id   cp   ncp   Name  Z   mult     Volume            Pop             Lap          electrons
  1    1    1      F    9   --   9.05337664E+01  9.68716942E+00 -9.80687300E-01  7.76356067E+00
  2    2    2      F    9   --   8.90115065E+01  9.79978098E+00  1.20302204E-03  7.77304193E+00
  3    3    3      F    9   --   8.22404527E+01  9.68478389E+00 -2.16383424E+00  7.74832472E+00
  4    4    4      F    9   --   7.88938930E+01  9.90804630E+00  3.92044252E-02  7.73466186E+00
  5    5    4      F    9   --   7.84045338E+01  9.72636601E+00 -4.24266407E+00  7.73029940E+00
  6    6    5      F    9   --   7.95726677E+01  9.70162801E+00 -8.88162651E-01  7.77117081E+00
  7    7    6      F    9   --   8.83583294E+01  9.76554616E+00  1.39200880E+01  7.72851339E+00
  8    8    7      F    9   --   8.60101252E+01  9.75888106E+00 -1.60396209E+00  7.73271078E+00
  9    9    8      F    9   --   1.01103276E+02  9.70264012E+00 -1.34704842E-01  7.74515305E+00
  10   10   8      F    9   --   1.01408804E+02  9.67476566E+00 -1.47403948E-01  7.74708397E+00
  11   11   9      F    9   --   9.34164585E+01  9.68958869E+00  1.39242679E-03  7.74614288E+00
  12   12   9      F    9   --   9.31844063E+01  9.69213705E+00 -7.11467888E+00  7.74620928E+00
  13   13   1      F    9   --   9.03173096E+01  9.64995816E+00 -1.25870714E+00  7.76253383E+00
  14   14   2      F    9   --   8.92402940E+01  9.86104311E+00  6.15213807E-01  7.77413449E+00
  15   15   10     F    9   --   8.74241737E+01  9.65485011E+00  4.16266296E-01  7.75492587E+00
  16   16   11     F    9   --   8.76815120E+01  9.90157990E+00 -2.52663020E+01  7.75203983E+00
  17   17   5      F    9   --   7.98817466E+01  9.73183044E+00  5.71398257E+00  7.77420668E+00
  18   18   12     F    9   --   7.86906430E+01  9.94005707E+00 -2.75684418E+01  7.77950266E+00
  19   19   12     F    9   --   7.83832580E+01  9.94693133E+00 -8.10946428E-01  7.77653329E+00
  20   20   3      F    9   --   8.17817527E+01  9.67667239E+00  1.29335810E+00  7.74429587E+00
  21   21   13     F    9   --   8.84424084E+01  9.70937569E+00 -1.58117700E+01  7.74550495E+00
  22   22   13     F    9   --   8.83900017E+01  9.74321365E+00  3.03484682E+01  7.74523601E+00
  23   23   14     F    9   --   9.86463699E+01  9.69543211E+00  7.62301241E+00  7.73703266E+00
  24   24   14     F    9   --   9.84470641E+01  9.69893253E+00 -3.55114533E+00  7.73566493E+00
  25   25   7      F    9   --   8.59366733E+01  9.88791930E+00  1.83753441E+00  7.73221934E+00
  26   26   6      F    9   --   8.82416569E+01  9.71663661E+00  2.46545978E-01  7.72810898E+00
  27   27   10     F    9   --   8.76847067E+01  9.69794491E+00 -1.02260670E+01  7.75603606E+00
  28   28   11     F    9   --   8.76544463E+01  1.00677015E+01  1.14698017E+00  7.75131624E+00
  29   29   15     Pr   59  --   1.08980085E+02  5.18418948E+01  3.05262247E-01  8.56234885E+00
  30   30   15     Pr   59  --   1.09325686E+02  5.16657961E+01 -2.44299103E-01  8.56348553E+00
  31   31   16     Tb   65  --   8.81819028E+01  6.03646767E+01  2.55371657E+00  6.66457942E+00
  32   32   16     Tb   65  --   8.79811011E+01  6.02319136E+01 -8.10221395E-01  6.66368943E+00
  33   33   17     Hf   72  --   6.40725570E+01  6.57329232E+01  4.90087271E-01  9.13154101E+00
  34   34   17     Hf   72  --   6.41231988E+01  6.69555748E+01  2.09025509E+00  9.13196726E+00
  35   35   18     Hf   72  --   6.40622568E+01  1.86152566E+02  3.16801715E+01  9.13331814E+00
  36   36   18     Hf   72  --   6.39536415E+01  6.92905857E+01  2.64283024E+00  9.13271546E+00
  37    --   --    ??   --  --   1.49367019E-01  1.94217058E-04 -1.41574573E-01  1.94024832E-04
------------------------------------------------------------------------------------------------
  Sum                            3.10981203E+03  8.85607537E+02  1.55298552E-11  2.84000004E+02
```

critic2 took 2.4 s, reading the grids included, with 16 threads (Intel(R) Xeon(R) Processor).

Then they were found with those settings in the hybrid HSE06.

```
       N       E                     dE             d eps       ncg     rms          rms(c)
DAV:   1    -0.315943907634E+03   -0.31594E+03   -0.68519E+00   720   0.994E+00    0.195E+02
DAV:   2    -0.315997594856E+03   -0.53687E-01   -0.38661E-01  1260   0.246E+00    0.179E+02
DAV:   3    -0.315981567450E+03    0.16027E-01   -0.19566E-02  1170   0.509E-01    0.142E+02
DAV:   4    -0.315974333656E+03    0.72338E-02   -0.83750E-03  1020   0.324E-01    0.110E+02
DAV:   5    -0.315971652813E+03    0.26808E-02   -0.37129E-03   990   0.223E-01    0.851E+01
DAV:   6    -0.315970711674E+03    0.94114E-03   -0.17630E-03   930   0.153E-01    0.648E+01
DAV:   7    -0.315970413370E+03    0.29830E-03   -0.87231E-04   630   0.115E-01    0.499E+01
DAV:   8    -0.315970345585E+03    0.67785E-04   -0.47185E-04   600   0.101E-01    0.382E+01
DAV:   9    -0.315970355966E+03   -0.10381E-04   -0.35768E-04   540   0.882E-02    0.293E+01
DAV:  10    -0.315970395243E+03   -0.39278E-04   -0.27592E-04   540   0.836E-02    0.223E+01
DAV:  11    -0.315970436611E+03   -0.41368E-04   -0.21175E-04   540   0.726E-02    0.173E+01
DAV:  12    -0.315970471233E+03   -0.34622E-04   -0.15373E-04   540   0.627E-02    0.133E+01
DAV:  13    -0.315970498605E+03   -0.27372E-04   -0.11043E-04   540   0.518E-02    0.104E+01
DAV:  14    -0.315970518675E+03   -0.20070E-04   -0.78218E-05   540   0.446E-02
   1 F= -.31597052E+03 E0= -.31597052E+03  d E =-.180678E-12
```

```
* Integrated atomic properties
# Integrable properties 1 to 4
# Id   cp   ncp   Name  Z   mult     Volume            Pop             Lap          electrons
  1    1    1      F    9   --   9.07062423E+01  9.69344036E+00 -9.74430415E-01  7.76961468E+00
  2    2    2      F    9   --   8.91164516E+01  9.80451457E+00  3.98230096E-01  7.77753195E+00
  3    3    3      F    9   --   8.23654299E+01  9.69054413E+00 -2.06874045E+00  7.75385776E+00
  4    4    4      F    9   --   7.89359987E+01  9.91477679E+00  8.74308352E-02  7.74139924E+00
  5    5    4      F    9   --   7.84592416E+01  9.73321286E+00 -3.69708489E+00  7.73708047E+00
  6    6    5      F    9   --   7.97112202E+01  9.70817124E+00 -9.23607500E-01  7.77759271E+00
  7    7    6      F    9   --   8.82786666E+01  9.77247370E+00  1.38073940E+01  7.73544582E+00
  8    8    7      F    9   --   8.60519536E+01  9.76569948E+00 -1.54846974E+00  7.73951753E+00
  9    9    8      F    9   --   1.01353509E+02  9.70891774E+00 -2.70101974E-01  7.75123223E+00
  10   10   8      F    9   --   1.01678148E+02  9.68133744E+00 -1.62380893E-01  7.75344394E+00
  11   11   9      F    9   --   9.32536452E+01  9.69525847E+00 -3.58474330E-02  7.75158516E+00
  12   12   9      F    9   --   9.34054551E+01  9.69862556E+00 -8.53197502E+00  7.75246366E+00
  13   13   1      F    9   --   9.04244787E+01  9.65617193E+00 -1.09507119E+00  7.76851662E+00
  14   14   2      F    9   --   8.94330355E+01  9.86606140E+00  5.91463021E-01  7.77893320E+00
  15   15   10     F    9   --   8.74776881E+01  9.66139360E+00  2.44216401E-01  7.76139582E+00
  16   16   11     F    9   --   8.77200628E+01  9.90829238E+00 -2.43622738E+01  7.75877285E+00
  17   17   5      F    9   --   8.00067126E+01  9.73843677E+00  5.24424171E+00  7.78069297E+00
  18   18   12     F    9   --   7.88560009E+01  9.94590280E+00 -2.68109364E+01  7.78520538E+00
  19   19   12     F    9   --   7.85202902E+01  9.95258763E+00 -6.99490851E-01  7.78205443E+00
  20   20   3      F    9   --   8.19092282E+01  9.68244678E+00  1.26967899E+00  7.74982772E+00
  21   21   13     F    9   --   8.85930604E+01  9.71521739E+00 -1.75079895E+01  7.75109462E+00
  22   22   13     F    9   --   8.85197121E+01  9.74888847E+00  3.17053415E+01  7.75067277E+00
  23   23   14     F    9   --   9.87492940E+01  9.70245515E+00  4.80382989E-01  7.74404384E+00
  24   24   14     F    9   --   9.86715233E+01  9.70610957E+00 -2.88941092E+00  7.74282543E+00
  25   25   7      F    9   --   8.59708614E+01  9.89464651E+00  1.95313281E+00  7.73898201E+00
  26   26   6      F    9   --   8.85627914E+01  9.72415463E+00  2.13520217E-01  7.73559709E+00
  27   27   10     F    9   --   8.77551115E+01  9.70454868E+00  8.68755645E-01  7.76257420E+00
  28   28   11     F    9   --   8.77068435E+01  1.00743496E+01 -2.12760038E+00  7.75804072E+00
  29   29   15     Pr   59  --   1.07967093E+02  5.18337297E+01  4.95068316E-01  8.55465989E+00
  30   30   15     Pr   59  --   1.08368957E+02  5.16579031E+01 -3.18081058E-01  8.55608397E+00
  31   31   16     Tb   65  --   8.79571534E+01  6.03485325E+01  2.52234216E+00  6.64911379E+00
  32   32   16     Tb   65  --   8.78006088E+01  6.02159671E+01 -7.08781469E-01  6.64841995E+00
  33   33   17     Hf   72  --   6.37969937E+01  6.57001854E+01  2.19168132E-01  9.09921726E+00
  34   34   17     Hf   72  --   6.38614781E+01  6.69228542E+01  2.01433487E+00  9.09970554E+00
  35   35   18     Hf   72  --   6.38131118E+01  1.86119694E+02  3.05879996E+01  9.10156891E+00
  36   36   18     Hf   72  --   6.36737795E+01  6.92583023E+01  2.25001530E+00  9.10078601E+00
  37    --   --    ??   --  --   2.10963339E-01  2.54423124E-04 -2.05099596E-01  2.55434714E-04
  38    --   --    ??   --  --   1.69238296E-01  1.97640451E-04 -1.53431636E-02  1.97962365E-04
------------------------------------------------------------------------------------------------
  Sum                            3.10981203E+03  8.85606256E+02  1.53940494E-10  2.84000004E+02
```

The error bar is the root of the sum of the squares of the two changes in each element's mean. It covers the settings and the choice between these two functionals, and not the choice of how to divide space.

| Element | First run (e) | Lighter settings (e) | HSE06 (e) | ± |
| --- | --- | --- | --- | --- |
| Tb | +2.334 | +2.336 | +2.351 | 0.015 |
| Pr | +2.435 | +2.437 | +2.445 | 0.008 |
| Hf | +2.865 | +2.868 | +2.900 | 0.032 |
| F | -0.750 | -0.751 | -0.757 | 0.006 |

Hirshfeld's rule divides space otherwise. It shares the density at each point among the atoms in proportion to their free, neutral densities, and usually gives smaller charges. Here it was applied to the smooth valence density of the first run.

```
* Integrated atomic properties
# Integrable properties 1 to 4
# Id   cp   ncp   Name  Z   mult     Volume            Pop             Lap          electrons
  1    1    1      F    9   --   5.99317166E+01  9.22341507E+00 -2.28997040E+00  7.21697415E+00
  2    2    2      F    9   --   5.90479357E+01  9.46349374E+00 -2.37993178E+00  7.21666498E+00
  3    3    3      F    9   --   5.64961541E+01  9.20118938E+00 -2.29954876E+00  7.20539741E+00
  4    4    4      F    9   --   5.48333200E+01  9.16896654E+00 -2.25794131E+00  7.18914843E+00
  5    5    4      F    9   --   5.48333231E+01  9.17315277E+00 -2.27065723E+00  7.18915975E+00
  6    6    5      F    9   --   5.50326195E+01  9.22649077E+00 -2.34997944E+00  7.21065900E+00
  7    7    6      F    9   --   6.04120407E+01  9.19954388E+00 -2.13899447E+00  7.21166278E+00
  8    8    7      F    9   --   5.78501128E+01  9.34775831E+00 -2.26963121E+00  7.19144711E+00
  9    9    8      F    9   --   6.42613068E+01  9.22653868E+00 -2.24336007E+00  7.21079095E+00
  10   10   8      F    9   --   6.42612830E+01  9.18838259E+00 -2.24006149E+00  7.21080068E+00
  11   11   9      F    9   --   6.22686786E+01  9.19555753E+00 -2.17927122E+00  7.22926924E+00
  12   12   9      F    9   --   6.22686825E+01  9.22084334E+00 -2.18130824E+00  7.22927141E+00
  13   13   1      F    9   --   5.99317032E+01  9.21649663E+00 -2.28922961E+00  7.21698326E+00
  14   14   2      F    9   --   5.90479483E+01  9.35414826E+00 -2.37128039E+00  7.21664954E+00
  15   15   10     F    9   --   5.90551659E+01  9.22020580E+00 -2.27596051E+00  7.20402633E+00
  16   16   11     F    9   --   5.88828190E+01  9.25102678E+00 -2.28716178E+00  7.19980694E+00
  17   17   5      F    9   --   5.50326117E+01  9.21352431E+00 -2.35750842E+00  7.21066107E+00
  18   18   12     F    9   --   5.44834294E+01  9.18418049E+00 -2.37187258E+00  7.21969421E+00
  19   19   12     F    9   --   5.44834306E+01  9.18581169E+00 -2.37042718E+00  7.21969648E+00
  20   20   3      F    9   --   5.64961567E+01  9.16110087E+00 -2.29555655E+00  7.20538584E+00
  21   21   13     F    9   --   5.87073994E+01  9.17795950E+00 -2.29597460E+00  7.20491362E+00
  22   22   13     F    9   --   5.87073980E+01  9.17605572E+00 -2.29578441E+00  7.20490442E+00
  23   23   14     F    9   --   6.33588938E+01  9.25399063E+00 -2.21443747E+00  7.19926169E+00
  24   24   14     F    9   --   6.33588922E+01  9.26249197E+00 -2.20302977E+00  7.19926711E+00
  25   25   7      F    9   --   5.78501074E+01  9.33567880E+00 -2.25471886E+00  7.19145568E+00
  26   26   6      F    9   --   6.04120350E+01  9.19978951E+00 -2.15071353E+00  7.21166643E+00
  27   27   10     F    9   --   5.90551653E+01  9.21826151E+00 -2.28593068E+00  7.20404361E+00
  28   28   11     F    9   --   5.88828189E+01  9.22653240E+00 -2.27438258E+00  7.19979988E+00
  29   29   15     Pr   59  --   2.18117333E+02  5.69071563E+01  7.67428421E+00  1.02290279E+01
  30   30   15     Pr   59  --   2.18117357E+02  5.79340870E+01  7.69009433E+00  1.02290340E+01
  31   31   16     Tb   65  --   1.83854006E+02  1.30599327E+02  7.01061251E+00  8.31502391E+00
  32   32   16     Tb   65  --   1.83854013E+02  6.76791162E+01  7.14648610E+00  8.31502725E+00
  33   33   17     Hf   72  --   1.63517900E+02  6.86383772E+01  8.54123938E+00  1.12725935E+01
  34   34   17     Hf   72  --   1.63517923E+02  6.92634207E+01  8.53890928E+00  1.12725929E+01
  35   35   18     Hf   72  --   1.64795174E+02  6.81713172E+01  8.53855630E+00  1.12736214E+01
  36   36   18     Hf   72  --   1.64795179E+02  6.81838279E+01  8.55444243E+00  1.12736159E+01
------------------------------------------------------------------------------------------------
  Sum                            3.10981203E+03  8.45849217E+02 -2.70903300E-10  2.83999999E+02
```

critic2 took 12.6 s, reading the grids included, with 16 threads (Intel(R) Xeon(R) Processor @ 2.80GHz).

| Element | Valence | Mean N | Hirshfeld charge (e) | Bader charge (e) |
| --- | --- | --- | --- | --- |
| Tb | 9 | 8.315 | +0.685 | +2.334 |
| Pr | 11 | 10.229 | +0.771 | +2.435 |
| Hf | 12 | 11.273 | +0.727 | +2.865 |
| F | 7 | 7.208 | -0.208 | -0.750 |

The nominal charges are oxidation states that were assumed with the composition, and not calculated, so they need not be this structure's. Against them the mean Bader charges are Tb +2.33 for +3 (78%), Pr +2.43 for +3 (81%), Hf +2.86 for +4 (72%) and F -0.75 for -1 (75%).

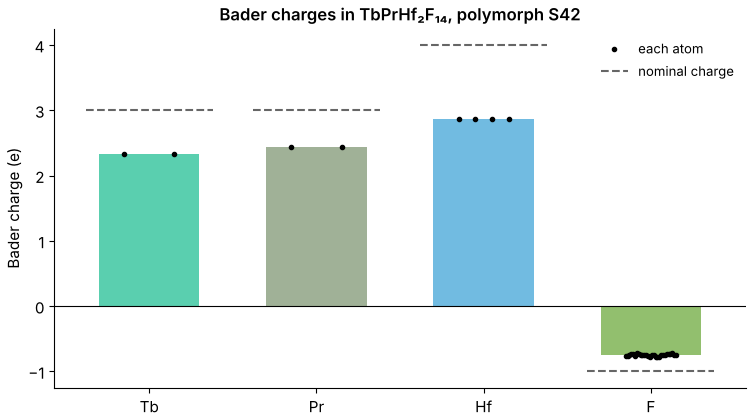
The Bader charge of each atom (dots) and each element's mean (bars), with the assumed nominal charges (dashed).

Neighbours are pairs with no third atom in the sphere that they span, and within 1.2 times either atom's nearest distance, with each distance scaled by the two covalent radii. A contact with under a fifth of the density of the densest one between the same elements is left out, as is one whose line dips twice. Along each pair's straight line the density of all electrons was interpolated, and its least value found. That lies close to the bond critical point of an unbent bond. It is low where closed shells touch, and higher where electrons are shared. Its place divides the distance into two radii.

| Pair | Distance (Å) | In the cell | Least density (e/Å³) | First radius (Å) | Second radius (Å) |
| --- | --- | --- | --- | --- | --- |
| Hf1–F4 | 2.006 | 2 | 0.725 | 1.06 | 0.94 |
| Hf2–F3 | 2.009 | 2 | 0.722 | 1.06 | 0.94 |
| Hf1–F8 | 2.010 | 2 | 0.721 | 1.07 | 0.94 |
| Hf2–F13 | 2.012 | 2 | 0.715 | 1.07 | 0.95 |
| Hf1–F7 | 2.019 | 2 | 0.700 | 1.07 | 0.95 |
| Hf2–F14 | 2.023 | 2 | 0.696 | 1.07 | 0.95 |
| Hf1–F6 | 2.033 | 2 | 0.685 | 1.08 | 0.96 |
| Hf2–F9 | 2.040 | 2 | 0.675 | 1.08 | 0.96 |
| Hf2–F11 | 2.072 | 2 | 0.617 | 1.10 | 0.97 |
| Hf1–F1 | 2.080 | 2 | 0.608 | 1.10 | 0.98 |
| Hf2–F10 | 2.095 | 2 | 0.587 | 1.11 | 0.98 |
| Hf1–F2 | 2.115 | 2 | 0.555 | 1.12 | 0.99 |
| Hf2–F12 | 2.131 | 2 | 0.528 | 1.13 | 1.00 |
| Hf1–F5 | 2.139 | 2 | 0.516 | 1.13 | 1.01 |
| Tb–F4 | 2.216 | 2 | 0.459 | 1.20 | 1.02 |
| Tb–F7 | 2.218 | 2 | 0.457 | 1.20 | 1.02 |
| Tb–F6 | 2.242 | 2 | 0.435 | 1.21 | 1.03 |
| Tb–F14 | 2.244 | 2 | 0.430 | 1.21 | 1.03 |
| Tb–F11 | 2.273 | 2 | 0.412 | 1.23 | 1.05 |
| Tb–F10 | 2.292 | 2 | 0.390 | 1.24 | 1.05 |
| Tb–F5 | 2.315 | 2 | 0.362 | 1.25 | 1.06 |
| Tb–F12 | 2.704 | 2 | 0.133 | 1.43 | 1.27 |
| Pr–F13 | 2.317 | 2 | 0.406 | 1.27 | 1.04 |
| Pr–F3 | 2.333 | 2 | 0.391 | 1.28 | 1.05 |
| Pr–F8 | 2.359 | 2 | 0.368 | 1.30 | 1.06 |
| Pr–F9 | 2.373 | 2 | 0.360 | 1.31 | 1.07 |
| Pr–F1 | 2.387 | 2 | 0.357 | 1.31 | 1.07 |
| Pr–F12 | 2.406 | 2 | 0.333 | 1.32 | 1.08 |
| Pr–F2 | 2.422 | 2 | 0.323 | 1.33 | 1.09 |
| Pr–F2 | 2.698 | 2 | 0.162 | 1.46 | 1.24 |
| Pr–F5 | 2.856 | 2 | 0.112 | 1.54 | 1.31 |

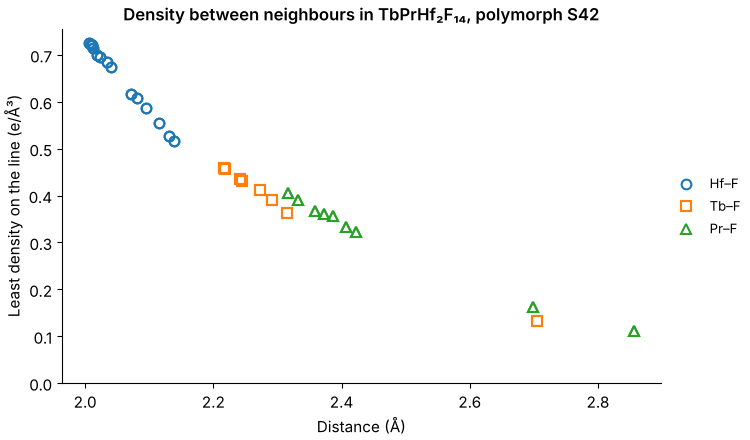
The least electron density on the straight line between each pair of neighbours, against their distance.

This is the density in e/Å³ along the densest contact of each pair of elements, against the share of the way from the first atom to the second.

| Share | Hf–F, 2.01 Å | Tb–F, 2.22 Å | Pr–F, 2.32 Å |
| --- | --- | --- | --- |
| 0.15 | 92.1 | 59.5 | 45.1 |
| 0.20 | 27 | 17.5 | 14.2 |
| 0.25 | 11.2 | 7.19 | 5.31 |
| 0.30 | 5.87 | 3.93 | 2.94 |
| 0.35 | 3.2 | 2.25 | 1.83 |
| 0.40 | 1.77 | 1.27 | 1.13 |
| 0.45 | 1.06 | 0.747 | 0.694 |
| 0.50 | 0.766 | 0.509 | 0.47 |
| 0.55 | 0.741 | 0.462 | 0.406 |
| 0.60 | 0.931 | 0.572 | 0.481 |
| 0.65 | 1.38 | 0.878 | 0.73 |
| 0.70 | 2.21 | 1.5 | 1.27 |
| 0.75 | 3.63 | 2.68 | 2.33 |
| 0.80 | 5.97 | 4.8 | 4.32 |
| 0.85 | 9.34 | 8.24 | 7.71 |

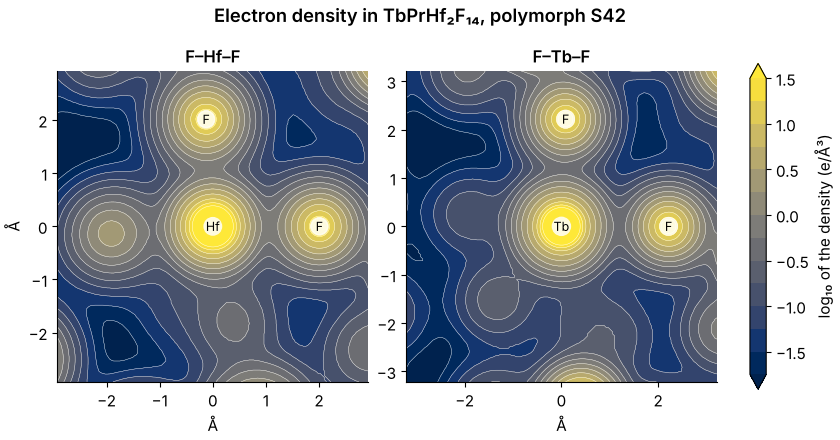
The density of all electrons in planes through F–Hf–F and F–Tb–F, with contours a quarter of a decade apart. Atoms within 0.35 Å of a plane are labelled.

The electron localisation function, ELF, is near 1 where electrons pair, 0.5 in a uniform gas, and near 0 between closed shells. It was found from the smooth valence orbitals on a grid of 28×64×64 points, so it is only qualitative near a nucleus, and means nothing inside the cores. These are its values along the same lines.

| Share | Hf–F | Tb–F | Pr–F |
| --- | --- | --- | --- |
| 0.25 | 0.87 | 0.24 | 0.78 |
| 0.30 | 0.87 | 0.36 | 0.80 |
| 0.35 | 0.80 | 0.39 | 0.79 |
| 0.40 | 0.57 | 0.33 | 0.71 |
| 0.45 | 0.28 | 0.21 | 0.47 |
| 0.50 | 0.15 | 0.14 | 0.20 |
| 0.55 | 0.23 | 0.18 | 0.13 |
| 0.60 | 0.47 | 0.38 | 0.24 |
| 0.65 | 0.70 | 0.64 | 0.54 |
| 0.70 | 0.81 | 0.80 | 0.76 |
| 0.75 | 0.82 | 0.83 | 0.83 |

| Pair | Mean ELF where the density is least |
| --- | --- |
| Hf–F | 0.17 |
| Tb–F | 0.14 |
| Pr–F | 0.09 |

Its maxima above 0.6 that lie over 0.45 Å from every nucleus mark bonding pairs, lone pairs, or the closed outer shell of an anion or a cation. One this close to a heavy atom can lie inside its core. In a void with almost no density the function is unreliable. Those over 0.5 Å beyond the nearest atom's covalent radius aren't listed. This is the highest beside each site.

| Nearest site | ELF | Fractional position | Distance (Å) | Next nearest | Its distance (Å) |
| --- | --- | --- | --- | --- | --- |
| Hf2 | 0.88 | 0.000 0.734 0.000 | 0.53 | F14 | 1.78 |
| Hf1 | 0.88 | 0.250 0.750 0.531 | 0.53 | F6 | 1.67 |
| F10 | 0.85 | 0.893 0.516 0.125 | 0.57 | Hf2 | 2.43 |
| F11 | 0.85 | 0.393 0.688 0.016 | 0.57 | F12 | 2.29 |
| F2 | 0.85 | 0.857 0.031 0.625 | 0.57 | Hf1 | 2.41 |
| F1 | 0.85 | 0.393 0.203 0.516 | 0.58 | F5 | 2.26 |
| F6 | 0.85 | 0.143 0.312 0.328 | 0.54 | Hf1 | 2.20 |
| F13 | 0.85 | 0.464 0.094 0.047 | 0.56 | Hf2 | 2.32 |
| F9 | 0.85 | 0.929 0.188 0.188 | 0.57 | Hf2 | 2.37 |
| F7 | 0.85 | 0.643 0.422 0.453 | 0.55 | Hf1 | 2.23 |
| F12 | 0.85 | 0.214 0.766 0.219 | 0.57 | F4 | 2.25 |
| F4 | 0.85 | 0.357 0.578 0.438 | 0.55 | Tb | 2.20 |
| F14 | 0.85 | 0.964 0.594 0.906 | 0.54 | Hf2 | 2.18 |
| F5 | 0.85 | 0.857 0.281 0.703 | 0.54 | Hf1 | 2.17 |
| F8 | 0.85 | 0.071 0.891 0.594 | 0.55 | Hf1 | 2.22 |
| F3 | 0.85 | 0.750 0.922 0.047 | 0.55 | F3 | 2.14 |
| Pr | 0.84 | 0.250 0.016 0.734 | 0.78 | F2 | 2.02 |

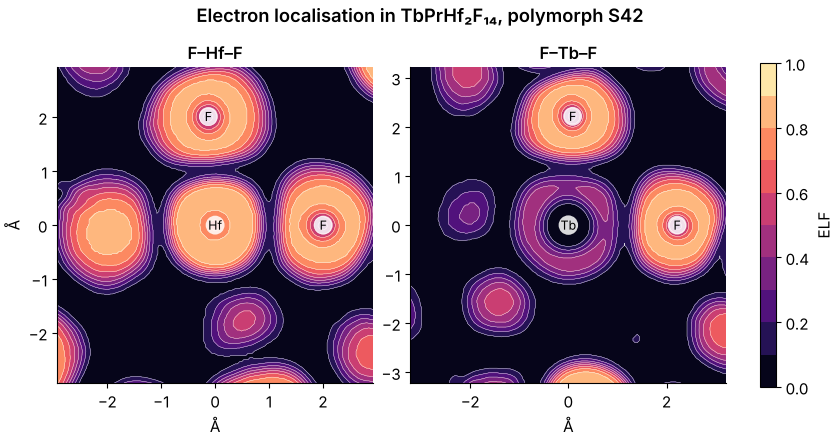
The electron localisation function of the valence electrons in planes through F–Hf–F and F–Tb–F. Atoms within 0.35 Å of a plane are labelled, and values inside their cores mean nothing. Any specks or ragged edges where the density is low are numerical noise.

VASP averages an electron's electrostatic energy in the smooth density over a small sphere round each nucleus. Between atoms of one element, a lower energy tends to bind the core electrons more tightly. It isn't a core level, which also feels exchange and correlation, and the true shape of the atom's own shells inside its sphere. So calculated core levels can split by more or less. These are VASP's values in eV, with the atoms in order of atomic number.

```
 average (electrostatic) potential at core
       1-119.2315       2-119.5986       3-119.3329       4-119.4921       5-119.4916
       6-119.3673       7-118.9501       8-119.5162       9-119.4358      10-119.4355
      11-118.8080      12-118.8079      13-119.2311      14-119.5993      15-119.4270
      16-119.3660      17-119.3671      18-119.3232      19-119.3231      20-119.3333
      21-119.4533      22-119.4535      23-119.4134      24-119.4130      25-119.5160
      26-118.9500      27-119.4263      28-119.3665      29 -42.2481      30 -42.2479
      31 -39.7393      32 -39.7391      33 -96.2785      34 -96.2786      35 -96.1745
      36 -96.1747
```

| Site | Energy at the core (eV) | Below the element's mean (eV) | Madelung potential of the Bader charges (V) | Of the nominal charges (V) |
| --- | --- | --- | --- | --- |
| Tb | -39.739 | 0.00 | -21.82 | -28.33 |
| Pr | -42.248 | 0.00 | -21.39 | -27.04 |
| Hf1 | -96.279 | +0.05 | -27.25 | -37.48 |
| Hf2 | -96.175 | -0.05 | -27.42 | -37.63 |
| F1 | -119.231 | -0.11 | +8.91 | +11.85 |
| F2 | -119.599 | +0.26 | +9.49 | +12.27 |
| F3 | -119.333 | 0.00 | +8.89 | +11.93 |
| F4 | -119.492 | +0.16 | +9.03 | +12.46 |
| F5 | -119.367 | +0.03 | +9.50 | +12.61 |
| F6 | -118.950 | -0.39 | +7.70 | +10.60 |
| F7 | -119.516 | +0.18 | +8.66 | +11.89 |
| F8 | -119.436 | +0.10 | +8.51 | +11.36 |
| F9 | -118.808 | -0.53 | +7.71 | +10.25 |
| F10 | -119.427 | +0.09 | +8.88 | +12.05 |
| F11 | -119.366 | +0.03 | +8.88 | +12.20 |
| F12 | -119.323 | -0.01 | +9.55 | +12.55 |
| F13 | -119.453 | +0.12 | +8.72 | +11.61 |
| F14 | -119.413 | +0.08 | +8.27 | +11.41 |

The Madelung potentials are Ewald sums over point charges at the other nuclei. A higher one binds electrons more tightly, but it leaves out the atom's own charge and the shapes of its neighbours, so it need not follow small shifts. Their energy, E = ½ Σ qV, is -9.77 eV per atom with the Bader charges and -17.54 with the nominal ones.

## Elastic constants of TbPrHf2F14, polymorph S42

The elastic tensor says how hard the crystal is to deform in each way, and so whether it is mechanically stable, how stiff a polycrystal or a film of it would be, and how fast sound travels in it. It is found here by straining the cell a little, relaxing the atoms and reading the stress.

### The set-up

The calculations are in VASP, with the projector augmented-wave method, plane waves up to 600 eV and r²SCAN+rVV10. The cell has 36 atoms, and its k-mesh is 4×2×2, centred on Γ. There is no spin polarisation or spin–orbit coupling. The 4f electrons of Pr are frozen in the core, as in the trivalent ion, so any moment of theirs, its coupling to strain and any change of valence are left out. The 4f electrons of Tb are frozen in the core, as in the trivalent ion, so any moment of theirs, its coupling to strain and any change of valence are left out. Every distorted cell keeps that mesh and the same Fourier grids, of which the finer is 72×150×150, so that the errors of the grids cancel between cells. VASP calculates one fixed geometry at a time, which is called a point, and a quasi-Newton optimiser outside it moves the atoms between points, with a first guess at the curvatures that it corrects as it goes. The first point of a run starts from rough orbitals in PBE.

These settings move the minimum a little, so the cell was relaxed again, from where an earlier relaxation had ended, and then the atoms alone. The points' volumes were 460.83, 453.44, 459.41, 459.41, 459.41, 459.41 and 459.41 Å³. A soft crystal's stress depends strongly on where its atoms sit, so the limit on forces is 3 meV/Å, or 6 after eight points. VASP's input for the last of these points was:

```
ENCUT = 600
PREC = Normal
LASPH = True
GGA_COMPAT = False
LMAXMIX = 6
LREAL = False
ISIF = 2
ALGO = Normal
EDIFF = 1.8e-06
NELM = 100
NELMIN = 5
NBANDS = 175
ISMEAR = 0
SIGMA = 0.03
NGXF = 72
NGYF = 150
NGZF = 150
NGX = 30
NGY = 64
NGZ = 64
AMIX = 0.4
AMIX_MAG = 0.6
BMIX_MAG = 0.3
AMIN = 0.1
METAGGA = R2SCAN
LUSE_VDW = True
IVDW_NL = 2
BPARAM = 11.95
CPARAM = 0.0093
```

At the first point the electrons settled in these cycles, whose columns are the step, the energy in eV, its change, the change of the band energy, the number of evaluations, and the residuals of the orbitals and of the density:

```
DAV:   1    -0.543511710401E+03   -0.54351E+03   -0.11192E+01  4770   0.145E+01    0.816E+01
DAV:   2    -0.543168933787E+03    0.34278E+00   -0.13854E+00  5550   0.693E+00    0.523E+01
DAV:   3    -0.543171699822E+03   -0.27660E-02   -0.41685E-01  5400   0.263E+00    0.245E+00
DAV:   4    -0.543149362742E+03    0.22337E-01   -0.13246E-01  5685   0.215E+00    0.119E+00
DAV:   5    -0.543149002591E+03    0.36015E-03   -0.10131E-02  5580   0.564E-01    0.133E+00
DAV:   6    -0.543148935534E+03    0.67057E-04   -0.59133E-04  6015   0.154E-01    0.142E-01
DAV:   7    -0.543148927939E+03    0.75958E-05   -0.57209E-05  6375   0.411E-02    0.263E-02
DAV:   8    -0.543148923313E+03    0.46258E-05   -0.68165E-06  4050   0.197E-02    0.368E-02
DAV:   9    -0.543148924461E+03   -0.11479E-05   -0.14522E-06  2730   0.676E-03
```

For each point the next listing has VASP's last cycle, its energy in eV and its stress, and then the largest force. The stress is in kbar, in the order xx, yy, zz, xy, yz, zx, and is positive in compression. Below, stresses are multiplied by −0.1, to be in GPa and positive in tension, and are put in the order xx, yy, zz, yz, xz, xy.

```
point 1
DAV:   9    -0.543148924461E+03   -0.11479E-05   -0.14522E-06  2730   0.676E-03
   1 F= -.54314892E+03 E0= -.54314892E+03  d E =-.202511E-66
  in kB      -4.19662    -3.95184    -4.35211    -0.00000    -0.00000    -0.25430
  largest force 42.1 meV/Å
point 2
DAV:  12    -0.543137797088E+03    0.16712E-05   -0.17468E-06  2670   0.122E-02
   1 F= -.54313780E+03 E0= -.54313780E+03  d E =-.426122E-22
  in kB       3.65942     3.39153     3.32148     0.00000     0.00000    -0.01223
  largest force 39.0 meV/Å
point 3
DAV:  13    -0.543152521672E+03    0.68251E-06   -0.66383E-07  2250   0.524E-03
   1 F= -.54315252E+03 E0= -.54315252E+03  d E =-.783428E-66
  in kB      -3.73511    -3.87144    -3.72068    -0.00000    -0.00000     0.09682
  largest force 5.9 meV/Å
point 4
DAV:   5    -0.543152521680E+03   -0.79817E-08   -0.67233E-08  2250   0.192E-03
   1 F= -.54315252E+03 E0= -.54315252E+03  d E =-.824905E-66
  in kB      -3.72786    -3.86223    -3.71303    -0.00000     0.00000     0.09705
  largest force 5.9 meV/Å
point 5
DAV:   6    -0.543152572634E+03   -0.10438E-05   -0.52802E-06  3360   0.256E-02
   1 F= -.54315257E+03 E0= -.54315257E+03  d E =-.106489E-10
  in kB      -3.57740    -3.81516    -3.58268    -0.00000     0.00000    -0.00179
  largest force 3.7 meV/Å
point 6
DAV:   5    -0.543152569827E+03   -0.10170E-05   -0.16786E-05  5280   0.188E-02
   1 F= -.54315257E+03 E0= -.54315257E+03  d E =-.119857E-10
  in kB      -3.70170    -3.91158    -3.75214    -0.00000     0.00000     0.04857
  largest force 1.6 meV/Å
point 7
DAV:   5    -0.543152569738E+03   -0.18961E-07   -0.13192E-07  2250   0.249E-03
   1 F= -.54315257E+03 E0= -.54315257E+03  d E =-.119499E-10
  in kB      -3.69507    -3.89659    -3.74048    -0.00000     0.00000     0.04877
  largest force 1.6 meV/Å
```

The last point's cell, and its atoms' positions in Å and forces in eV/Å, follow. The atoms are in the order 28 F, 2 Pr, 2 Tb and 4 Hf.

```
  volume of cell :      459.41
      direct lattice vectors                 reciprocal lattice vectors
    -0.000000000 -4.689166694  0.000000000    -0.050208313 -0.213257507 -0.041732457
    -9.949130602  2.344583347 -0.011284585    -0.100531807  0.000000000  0.018084976
    -1.771836343  2.344583347 -9.849386120     0.000115181 -0.000000000 -0.101549890

 POSITION                                       TOTAL-FORCE (eV/Angst)
 -----------------------------------------------------------------------------------
     -2.60518      0.29403     -5.18921         0.000170     -0.000344     -0.000601
     -9.79003      2.33060     -3.49873        -0.000272      0.000094      0.000709
     -9.00705     -1.49612     -0.91092         0.000051      0.000831     -0.000318
     -6.72786      1.12026     -4.00359         0.000159     -0.001042      0.000005
     -4.99311      1.12026     -5.85708        -0.000159     -0.001042     -0.000005
     -7.57512     -1.28370     -3.26575         0.000752     -0.000825      0.000325
     -4.12626      1.14592     -3.31795         0.001259     -0.000270     -0.000268
     -6.92562     -1.26519     -5.79846        -0.000903     -0.000526     -0.000164
     -2.02732     -1.97780     -3.74623        -0.000320      0.000003     -0.001481
     -9.69364      2.71137     -6.11444         0.000320      0.000003      0.001481
     -9.89554      0.84612     -8.26331         0.001163      0.000931     -0.000428
     -1.82542     -3.84304     -1.59736        -0.001163      0.000931      0.000428
     -9.11579      0.29403     -4.67146        -0.000170     -0.000344      0.000601
     -1.93093     -2.35856     -6.36194         0.000272      0.000094     -0.000709
     -5.87964     -2.74220     -1.41616         0.000500     -0.000100     -0.000347
     -5.12840     -0.62465     -9.48791        -0.000594      0.000237      0.000510
     -4.14585     -1.28370     -6.59492        -0.000752     -0.000825     -0.000325
     -3.64568      0.96145     -8.15888         0.000490      0.000445     -0.000051
     -8.07528      0.96145     -1.70179        -0.000490      0.000445      0.000051
     -2.71391     -1.49612     -8.94975        -0.000051      0.000831      0.000318
    -10.55391      3.27129     -9.09473         0.000501      0.001288     -0.000039
     -1.16706     -1.41787     -0.76594        -0.000501      0.001288      0.000039
     -7.78511     -0.65650     -8.62294        -0.000592     -0.000172     -0.000404
     -3.93585     -0.65650     -1.23773         0.000592     -0.000172      0.000404
     -4.79535     -1.26519     -4.06221         0.000903     -0.000526      0.000164
     -7.59471      1.14592     -6.54272        -0.001259     -0.000270      0.000268
     -5.84133      1.94696     -8.44451        -0.000500     -0.000100      0.000347
     -6.59256     -0.62465     -0.37276         0.000594      0.000237     -0.000510
     -1.67985     -0.16051     -7.34163        -0.000179     -0.000499     -0.000328
    -10.04112     -0.16051     -2.51904         0.000179     -0.000499      0.000328
     -5.76189     -0.11051     -2.42946        -0.000381      0.000044     -0.000311
     -5.95907     -0.11051     -7.43121         0.000381      0.000044      0.000311
     -8.20282      2.15312     -4.88780         0.000568      0.000059      0.000372
     -3.51815     -2.53605     -4.97287        -0.000568      0.000059     -0.000372
     -4.25101      2.20810     -9.78645         0.000430     -0.000153      0.000085
     -7.46996     -2.48107     -0.07422        -0.000430     -0.000153     -0.000085
 -----------------------------------------------------------------------------------
    total drift:                               -0.000079      0.000541      0.000032
```

This is the unstrained structure of polymorph S42. Reduced by its symmetry, with the conventional cell in Å and degrees and one atom of each site, it is:

```
C2; a 19.898, b 4.689, c 12.793, α 90.0, β 129.7, γ 90.0
Tb 4c 0.109 0.476 0.754
Pr 4c 0.109 0.466 0.255
Hf 4c 0.884 0.959 0.505
Hf 4c 0.878 0.971 0.007
F 4c 0.153 0.563 0.473
F 4c 0.862 0.997 0.646
F 4c 0.010 0.181 0.909
F 4c 0.995 0.739 0.594
F 4c 0.983 0.226 0.669
F 4c 0.154 0.744 0.664
F 4c 0.910 0.230 0.412
F 4c 0.242 0.078 0.620
F 4c 0.658 0.680 0.162
F 4c 0.146 0.915 0.857
F 4c 0.847 0.367 0.037
F 4c 0.976 0.705 0.172
F 4c 0.591 0.198 0.078
F 4c 0.749 0.360 0.125
Tb has 8 F at 2.22–2.65 Å; Pr has 8 F at 2.32–2.69 Å; Hf has 7 F at 2.01–2.14 Å.
```

Tensors and directions refer to the frame that has x along a and y along b. In it the conventional cell's vectors, in Å, are:

```
a = 19.8983 0.0000 0.0226
b = 0.0000 4.6892 0.0000
c = -8.1773 0.0000 9.8381
```

### The strained cells

Hooke's law in Voigt's notation is σ = C ε, where the indices 1 to 6 stand for xx, yy, zz, yz, xz and xy, and a shear is the engineering strain, twice the tensor's entry. The symmetry of this cell leaves 13 independent constants. Each strain gives six stresses, and 4 strains fix them all. Each is taken with both signs, and half the difference of the two stresses is used, which cancels the stress at rest and the term of second order. In each run the first point has the atoms carried along by the strain, and the later ones relax them at a fixed cell. The last geometry is calculated again, from its own orbitals, since the stress settles later than the energy. The forces' change between such repeats is their noise, and can take them a little over the limit.

Strain 1 is ε₁ = 1%.

```
point 1
DAV:   9    -0.543119171498E+03   -0.10988E-05   -0.14739E-06  2760   0.645E-03
   1 F= -.54311917E+03 E0= -.54311917E+03  d E =-.148754E-15
  in kB     -26.84546   -14.24344   -17.20969    -0.00000    -0.00000    -3.40934
  largest force 135.1 meV/Å
point 2
DAV:   9    -0.543134291992E+03    0.12614E-05   -0.32432E-06  2910   0.158E-02
   1 F= -.54313429E+03 E0= -.54313429E+03  d E =-.744273E-11
  in kB     -16.41675    -7.65455    -9.77027    -0.00000    -0.00000    -2.64563
  largest force 7.5 meV/Å
point 3
DAV:   6    -0.543134344923E+03    0.92429E-06   -0.24121E-06  2700   0.215E-02
   1 F= -.54313434E+03 E0= -.54313434E+03  d E =-.591656E-59
  in kB     -16.51463    -7.78963    -9.74717    -0.00000    -0.00000    -2.77094
  largest force 1.9 meV/Å
point 4
DAV:   5    -0.543134345106E+03   -0.18030E-07   -0.12624E-07  2250   0.247E-03
   1 F= -.54313435E+03 E0= -.54313435E+03  d E =-.503263E-15
  in kB     -16.49347    -7.77749    -9.73142    -0.00000    -0.00000    -2.77534
  largest force 1.7 meV/Å
```

The last point's cell, positions and forces are:

```
  volume of cell :      464.01
      direct lattice vectors                 reciprocal lattice vectors
     0.000000012 -4.689166700  0.000000010    -0.049711201 -0.213257507 -0.041732457
   -10.048621906  2.344583325 -0.011284605    -0.099536443 -0.000000000  0.018084976
    -1.789554706  2.344583325 -9.849386105     0.000114041 -0.000000000 -0.101549891

 POSITION                                       TOTAL-FORCE (eV/Angst)
 -----------------------------------------------------------------------------------
     -2.64258      0.28925     -5.21167         0.001401      0.000095      0.000578
     -9.87528      2.33785     -3.48756        -0.001275     -0.000094      0.000044
     -9.09316     -1.48238     -0.90923         0.000037     -0.000397      0.001406
     -6.79653      1.10893     -4.00481        -0.000281      0.000044     -0.001073
     -5.04165      1.10893     -5.85586         0.000281      0.000044      0.001073
     -7.63394     -1.29520     -3.26398         0.000724      0.000039     -0.000193
     -4.16953      1.13799     -3.33054         0.001332      0.000077      0.000179
     -7.00603     -1.27416     -5.79666        -0.001013     -0.000438     -0.000072
     -2.04990     -2.00351     -3.76100        -0.000597     -0.000446     -0.000443
     -9.78828      2.68566     -6.09967         0.000597     -0.000446      0.000443
     -9.99325      0.85326     -8.27464        -0.000200      0.000464      0.000498
     -1.84493     -3.83590     -1.58603         0.000200      0.000464     -0.000498
     -9.19559      0.28925     -4.64900        -0.001401      0.000095     -0.000578
     -1.96290     -2.35131     -6.37311         0.001275     -0.000094     -0.000044
     -5.95453     -2.74711     -1.43187         0.000487     -0.000047      0.000983
     -5.17161     -0.62132     -9.46706         0.000100      0.000242     -0.000353
     -4.20424     -1.29520     -6.59670        -0.000724      0.000039      0.000193
     -3.66416      0.97295     -8.15710         0.000468      0.000036     -0.000913
     -8.17401      0.97295     -1.70357        -0.000468      0.000036      0.000913
     -2.74502     -1.48238     -8.95144        -0.000037     -0.000397     -0.001406
    -10.64746      3.28056     -9.09489         0.000685      0.000202     -0.000235
     -1.19071     -1.40861     -0.76578        -0.000685      0.000202      0.000235
     -7.86181     -0.63284     -8.64197        -0.001641      0.000281     -0.000354
     -3.97637     -0.63284     -1.21871         0.001641      0.000281      0.000354
     -4.83214     -1.27416     -4.06401         0.001013     -0.000438      0.000072
     -7.66865      1.13799     -6.53013        -0.001332      0.000077     -0.000179
     -5.88365      1.94206     -8.42880        -0.000487     -0.000047     -0.000983
     -6.66656     -0.62132     -0.39361        -0.000100      0.000242      0.000353
     -1.68453     -0.15389     -7.35125         0.000305      0.000004      0.000518
    -10.15364     -0.15389     -2.50942        -0.000305      0.000004     -0.000518
     -5.80739     -0.11791     -2.43914        -0.000718      0.000114     -0.000615
     -6.03079     -0.11791     -7.42153         0.000718      0.000114      0.000615
     -8.28160      2.14708     -4.87447         0.000476     -0.000173      0.000266
     -3.55658     -2.54209     -4.98620        -0.000476     -0.000173     -0.000266
     -4.29071      2.21415     -9.77299         0.000520     -0.000003      0.000421
     -7.54747     -2.47501     -0.08768        -0.000520     -0.000003     -0.000421
 -----------------------------------------------------------------------------------
    total drift:                                0.000079      0.001738     -0.000288
```

Strain 1 reversed is ε₁ = −1%.

```
point 1
DAV:   9    -0.543118100600E+03   -0.13293E-05   -0.14064E-06  2835   0.692E-03
   1 F= -.54311810E+03 E0= -.54311810E+03  d E =-.127144E-35
  in kB      20.81283     7.07446    10.59292     0.00000     0.00000     3.80923
  largest force 147.0 meV/Å
point 2
DAV:  12    -0.543132602719E+03    0.50573E-06   -0.27703E-06  2445   0.748E-03
   1 F= -.54313260E+03 E0= -.54313260E+03  d E =-.654500E-19
  in kB       9.74246     0.50201     2.77937     0.00000     0.00000     2.36037
  largest force 12.5 meV/Å
point 3
DAV:   6    -0.543132724661E+03   -0.59946E-06   -0.25556E-06  2820   0.129E-02
   1 F= -.54313272E+03 E0= -.54313272E+03  d E =-.722803E-19
  in kB      10.26791     0.82603     3.16535     0.00000     0.00000     2.55423
  largest force 1.5 meV/Å
point 4
DAV:   5    -0.543132724621E+03   -0.12526E-07   -0.14922E-07  2250   0.284E-03
   1 F= -.54313272E+03 E0= -.54313272E+03  d E =-.111654E-18
  in kB      10.28891     0.85396     3.18939     0.00000     0.00000     2.55182
  largest force 1.9 meV/Å
```

The last point's cell, positions and forces are:

```
  volume of cell :      454.82
      direct lattice vectors                 reciprocal lattice vectors
     0.000000012 -4.689166700  0.000000010    -0.050715467 -0.213257507 -0.041732457
    -9.849639306  2.344583325 -0.011284605    -0.101547280 -0.000000000  0.018084975
    -1.754117906  2.344583325 -9.849386105     0.000116344 -0.000000000 -0.101549891

 POSITION                                       TOTAL-FORCE (eV/Angst)
 -----------------------------------------------------------------------------------
     -2.56765      0.29807     -5.17128        -0.000303      0.000461     -0.000463
     -9.70684      2.32546     -3.50957         0.000542      0.000311     -0.000220
     -8.92232     -1.50577     -0.91280         0.000813     -0.000184      0.000344
     -6.65799      1.12807     -4.00155        -0.001318      0.000275      0.000479
     -4.94577      1.12807     -5.85912         0.001318      0.000275     -0.000479
     -7.51291     -1.27549     -3.26602         0.000684     -0.000667      0.000547
     -4.08017      1.15111     -3.30800        -0.000596     -0.000257     -0.000572
     -6.84597     -1.25928     -5.79870         0.000132     -0.000198      0.001346
     -2.00807     -1.95153     -3.73295        -0.000725      0.000629     -0.000490
     -9.59569      2.73764     -6.12772         0.000725      0.000629      0.000490
     -9.79375      0.84245     -8.25486        -0.000225      0.000214     -0.000288
     -1.81001     -3.84672     -1.60581         0.000225      0.000214      0.000288
     -9.03611      0.29807     -4.68939         0.000303      0.000461      0.000463
     -1.89692     -2.36371     -6.35110        -0.000542      0.000311      0.000220
     -5.80469     -2.73984     -1.40276        -0.000545     -0.000420      0.000451
     -5.08520     -0.62731     -9.50369         0.000195     -0.000498      0.000549
     -4.09085     -1.27549     -6.59466        -0.000684     -0.000667     -0.000547
     -3.62117      0.95378     -8.15996        -0.000645      0.000540      0.000857
     -7.98259      0.95378     -1.70071         0.000645      0.000540     -0.000857
     -2.68144     -1.50577     -8.94787        -0.000813     -0.000184     -0.000344
    -10.45978      3.26584     -9.09461        -0.001076      0.000131     -0.001516
     -1.14398     -1.42333     -0.76606         0.001076      0.000131      0.001516
     -7.71082     -0.68113     -8.60678        -0.000580     -0.000335      0.000040
     -3.89294     -0.68113     -1.25389         0.000580     -0.000335     -0.000040
     -4.75779     -1.25928     -4.06197        -0.000132     -0.000198     -0.001346
     -7.52359      1.15111     -6.55267         0.000596     -0.000257      0.000572
     -5.79906      1.94932     -8.45791         0.000545     -0.000420     -0.000451
     -6.51855     -0.62731     -0.35698        -0.000195     -0.000498     -0.000549
     -1.67006     -0.16608     -7.33306         0.000019     -0.000184     -0.000209
     -9.93369     -0.16608     -2.52761        -0.000019     -0.000184      0.000209
     -5.71121     -0.10555     -2.42138         0.000264      0.000007      0.000614
     -5.89254     -0.10555     -7.43929        -0.000264      0.000007     -0.000614
     -8.12389      2.15718     -4.89708         0.000270     -0.000779      0.000294
     -3.47987     -2.53199     -4.96359        -0.000270     -0.000779     -0.000294
     -4.21072      2.20373     -9.79584         0.000663      0.000956      0.000630
     -7.39303     -2.48544     -0.06483        -0.000663      0.000956     -0.000630
 -----------------------------------------------------------------------------------
    total drift:                                0.000040      0.000331     -0.000142
```

Strain 2 is ε₂ = 1%.

```
point 1
DAV:   9    -0.543123296978E+03   -0.95115E-06   -0.16501E-06  2790   0.689E-03
   1 F= -.54312330E+03 E0= -.54312330E+03  d E =-.141970E-15
  in kB     -14.07987   -23.41031   -14.90929     0.00000    -0.00000     2.22195
  largest force 186.2 meV/Å
point 2
DAV:  10    -0.543145670202E+03   -0.13530E-05   -0.11646E-05  4785   0.176E-02
   1 F= -.54314567E+03 E0= -.54314567E+03  d E =-.226836E-11
  in kB      -7.51909    -7.24304    -6.68821    -0.00000    -0.00000    -1.15184
  largest force 21.7 meV/Å
point 3
DAV:   6    -0.543145813334E+03    0.62476E-06   -0.22375E-06  2715   0.137E-02
   1 F= -.54314581E+03 E0= -.54314581E+03  d E =-.131900E-60
  in kB      -7.69875    -8.22454    -6.98679    -0.00000    -0.00000    -0.90487
  largest force 4.1 meV/Å
point 4
DAV:   5    -0.543145818956E+03   -0.87722E-06   -0.33136E-06  2505   0.843E-03
   1 F= -.54314582E+03 E0= -.54314582E+03  d E =-.673359E-16
  in kB      -7.71512    -8.09206    -6.95561    -0.00000    -0.00000    -0.96760
  largest force 1.4 meV/Å
point 5
DAV:   5    -0.543145819115E+03    0.21879E-07   -0.11010E-07  2250   0.188E-03
   1 F= -.54314582E+03 E0= -.54314582E+03  d E =-.222908E-14
  in kB      -7.68709    -8.06853    -6.92752    -0.00000    -0.00000    -0.96663
  largest force 0.8 meV/Å
```

The last point's cell, positions and forces are:

```
  volume of cell :      464.01
      direct lattice vectors                 reciprocal lattice vectors
    -0.000000000 -4.736058400 -0.000000000    -0.050208313 -0.211146045 -0.041732458
    -9.949130600  2.368029200 -0.011284600    -0.100531807 -0.000000000  0.018084975
    -1.771836300  2.368029200 -9.849386100     0.000115181  0.000000000 -0.101549891

 POSITION                                       TOTAL-FORCE (eV/Angst)
 -----------------------------------------------------------------------------------
     -2.59898      0.32030     -5.20968        -0.000176     -0.000212      0.000084
     -9.78727      2.37402     -3.49367         0.000574     -0.000252     -0.000451
     -9.00722     -1.51163     -0.91688        -0.000043     -0.000196      0.000056
     -6.72756      1.13624     -3.99495        -0.000405      0.000092     -0.000113
     -4.99341      1.13624     -5.86572         0.000405      0.000092      0.000113
     -7.56058     -1.29574     -3.26861        -0.000570      0.000146     -0.000316
     -4.12289      1.15540     -3.33482        -0.000330      0.000127      0.000076
     -6.93963     -1.28444     -5.80071        -0.000062     -0.000000      0.000385
     -2.03001     -1.99896     -3.75401        -0.000146     -0.000134      0.000356
     -9.69095      2.73710     -6.10666         0.000146     -0.000134     -0.000356
     -9.89080      0.86935     -8.28033        -0.000072     -0.000008      0.000255
     -1.83017     -3.86671     -1.58034         0.000072     -0.000008     -0.000255
     -9.12198      0.32030     -4.65100         0.000176     -0.000212     -0.000084
     -1.93369     -2.36204     -6.36700        -0.000574     -0.000252      0.000451
     -5.87358     -2.81227     -1.39971        -0.000451      0.000555     -0.000340
     -5.13756     -0.66203     -9.45674        -0.000236      0.000337     -0.000009
     -4.16039     -1.29574     -6.59206         0.000570      0.000146      0.000316
     -3.63115      0.97295     -8.16738         0.000230     -0.000086      0.000374
     -8.08982      0.97295     -1.69329        -0.000230     -0.000086     -0.000374
     -2.71375     -1.51163     -8.94379         0.000043     -0.000196     -0.000056
    -10.54624      3.31970     -9.08288        -0.000229      0.000157      0.000342
     -1.17472     -1.41635     -0.77779         0.000229      0.000157     -0.000342
     -7.79774     -0.66242     -8.61586         0.000110      0.000370     -0.000035
     -3.92323     -0.66242     -1.24481        -0.000110      0.000370      0.000035
     -4.78134     -1.28444     -4.05996         0.000062     -0.000000     -0.000385
     -7.59807      1.15540     -6.52585         0.000330      0.000127     -0.000076
     -5.84738      1.92379     -8.46096         0.000451      0.000555      0.000340
     -6.58341     -0.66203     -0.40393         0.000236      0.000337      0.000009
     -1.67197     -0.16413     -7.34887        -0.000068     -0.000428     -0.000012
    -10.04900     -0.16413     -2.51180         0.000068     -0.000428      0.000012
     -5.74779     -0.10844     -2.44035         0.000165      0.000116      0.000274
     -5.97318     -0.10844     -7.42032        -0.000165      0.000116     -0.000274
     -8.20386      2.17375     -4.87475        -0.000011     -0.000348     -0.000467
     -3.51711     -2.56231     -4.98592         0.000011     -0.000348      0.000467
     -4.25003      2.23219     -9.77768         0.000069     -0.000236     -0.000764
     -7.47094     -2.50387     -0.08299        -0.000069     -0.000236      0.000764
 -----------------------------------------------------------------------------------
    total drift:                               -0.000032     -0.001911      0.000244
```

Strain 2 reversed is ε₂ = −1%.

```
point 1
DAV:   9    -0.543123223843E+03   -0.12721E-05   -0.14182E-06  2790   0.694E-03
   1 F= -.54312322E+03 E0= -.54312322E+03  d E =-.358547E-27
  in kB       7.23253    16.92877     8.02999    -0.00000    -0.00000    -2.25020
  largest force 203.9 meV/Å
point 2
DAV:  24    -0.543145105796E+03    0.98440E-06   -0.12921E-06  2250   0.111E-02
   1 F= -.54314511E+03 E0= -.54314511E+03  d E =-.140801E-15
  in kB       1.20000     1.09907     0.33308    -0.00000    -0.00000     1.23194
  largest force 11.7 meV/Å
point 3
DAV:   6    -0.543145050853E+03    0.32347E-06   -0.13928E-05  4365   0.320E-02
   1 F= -.54314505E+03 E0= -.54314505E+03  d E =-.170292E-16
  in kB       0.97304     0.97560     0.30529    -0.00000    -0.00000     1.10098
  largest force 8.0 meV/Å
point 4
DAV:   6    -0.543145003279E+03   -0.96261E-06   -0.26892E-06  2850   0.132E-02
   1 F= -.54314500E+03 E0= -.54314500E+03  d E =-.678639E-17
  in kB       1.29520     1.44609     0.74005    -0.00000    -0.00000     0.99044
  largest force 7.6 meV/Å
point 5
DAV:   6    -0.543145087886E+03    0.10927E-06   -0.98188E-07  2595   0.104E-02
   1 F= -.54314509E+03 E0= -.54314509E+03  d E =-.117875E-16
  in kB       1.10555     1.26994     0.46775    -0.00000    -0.00000     0.98935
  largest force 3.4 meV/Å
point 6
DAV:   5    -0.543145099792E+03   -0.27567E-06   -0.22322E-06  2370   0.770E-03
   1 F= -.54314510E+03 E0= -.54314510E+03  d E =-.160039E-16
  in kB       1.06730     1.31493     0.43054    -0.00000    -0.00000     0.93855
  largest force 2.8 meV/Å
point 7
DAV:   8    -0.543143461487E+03   -0.14969E-05   -0.35497E-06  2700   0.129E-02
   1 F= -.54314346E+03 E0= -.54314346E+03  d E =-.181606E-15
  in kB       0.19356     1.96644    -0.44832     0.00000     0.00000    -0.11153
  largest force 28.1 meV/Å
point 8
DAV:   7    -0.543145091946E+03   -0.19999E-06   -0.84250E-06  4515   0.210E-02
   1 F= -.54314509E+03 E0= -.54314509E+03  d E =-.247552E-16
  in kB       0.71432     1.07154     0.06137    -0.00000    -0.00000     0.84800
  largest force 7.8 meV/Å
point 9
DAV:   5    -0.543145102606E+03   -0.83193E-06   -0.90031E-06  4080   0.135E-02
   1 F= -.54314510E+03 E0= -.54314510E+03  d E =-.178332E-16
  in kB       1.03362     1.26448     0.36959    -0.00000    -0.00000     0.94078
  largest force 1.1 meV/Å
point 10
DAV:   5    -0.543145102776E+03    0.12013E-07   -0.13310E-07  2250   0.191E-03
   1 F= -.54314510E+03 E0= -.54314510E+03  d E =-.172549E-16
  in kB       1.03007     1.25915     0.36308    -0.00000    -0.00000     0.94053
  largest force 0.8 meV/Å
```

The last point's cell, positions and forces are:

```
  volume of cell :      454.82
      direct lattice vectors                 reciprocal lattice vectors
    -0.000000000 -4.642275000 -0.000000000    -0.050208313 -0.215411625 -0.041732458
    -9.949130600  2.321137500 -0.011284600    -0.100531807 -0.000000000  0.018084975
    -1.771836300  2.321137500 -9.849386100     0.000115181  0.000000000 -0.101549891

 POSITION                                       TOTAL-FORCE (eV/Angst)
 -----------------------------------------------------------------------------------
     -2.61197      0.26826     -5.17140         0.000296      0.000203      0.000331
     -9.79480      2.29045     -3.50628         0.000034      0.000073     -0.000319
     -9.00669     -1.48048     -0.90406        -0.000332     -0.000367     -0.000198
     -6.72865      1.10464     -4.01210         0.000007      0.000315      0.000562
     -4.99232      1.10464     -5.84857        -0.000007      0.000315     -0.000562
     -7.58955     -1.27298     -3.26164         0.000186      0.000051      0.000226
     -4.12909      1.13691     -3.30219        -0.000308      0.000361      0.000204
     -6.91103     -1.24624     -5.79479        -0.000102      0.000371      0.000270
     -2.02490     -1.95778     -3.73712         0.000050      0.000411      0.000317
     -9.69606      2.68449     -6.12355        -0.000050      0.000411     -0.000317
     -9.89824      0.82385     -8.24736        -0.000438     -0.000411      0.000200
     -1.82272     -3.81843     -1.61331         0.000438     -0.000411     -0.000200
     -9.10900      0.26826     -4.68927        -0.000296      0.000203     -0.000331
     -1.92616     -2.35182     -6.35439        -0.000034      0.000073      0.000319
     -5.88555     -2.67684     -1.43017         0.000144     -0.000258      0.000233
     -5.11925     -0.58899     -9.51586        -0.000154     -0.000035     -0.000417
     -4.13142     -1.27298     -6.59903        -0.000186      0.000051     -0.000226
     -3.65772      0.95143     -8.15029        -0.000736     -0.000131     -0.000081
     -8.06325      0.95143     -1.71038         0.000736     -0.000131      0.000081
     -2.71428     -1.48048     -8.95661         0.000332     -0.000367      0.000198
    -10.56275      3.22464     -9.10595        -0.000284     -0.000491     -0.000151
     -1.15821     -1.41763     -0.75472         0.000284     -0.000491      0.000151
     -7.77259     -0.64869     -8.62883        -0.000211     -0.000222      0.000205
     -3.94837     -0.64869     -1.23184         0.000211     -0.000222     -0.000205
     -4.80993     -1.24624     -4.06588         0.000102      0.000371     -0.000270
     -7.59188      1.13691     -6.55848         0.000308      0.000361     -0.000204
     -5.83542      1.96544     -8.43050        -0.000144     -0.000258     -0.000233
     -6.60171     -0.58899     -0.34481         0.000154     -0.000035      0.000417
     -1.68697     -0.15815     -7.33589        -0.000007     -0.000071      0.000021
    -10.03400     -0.15815     -2.52478         0.000007     -0.000071     -0.000021
     -5.77526     -0.11273     -2.42062        -0.000405      0.000225      0.000018
     -5.94570     -0.11273     -7.44005         0.000405      0.000225     -0.000018
     -8.20246      2.13369     -4.90017        -0.000603      0.000306      0.000362
     -3.51850     -2.50859     -4.96050         0.000603      0.000306     -0.000362
     -4.25224      2.18259     -9.79511         0.000309     -0.000330      0.000163
     -7.46873     -2.45968     -0.06556        -0.000309     -0.000330     -0.000163
 -----------------------------------------------------------------------------------
    total drift:                               -0.000190      0.002010     -0.000211
```

Strain 3 is ε₃ = 1%, ε₄ = 1.5%.

```
point 1
DAV:   9    -0.543091306753E+03   -0.12844E-05   -0.15502E-06  3420   0.673E-03
   1 F= -.54309131E+03 E0= -.54309131E+03  d E =-.240973E-50
  in kB     -16.87567   -14.77629   -25.09579     1.91528   -13.87180     1.73664
  largest force 236.9 meV/Å
point 2
DAV:  10    -0.543120853363E+03    0.75503E-06   -0.31751E-06  3780   0.120E-02
   1 F= -.54312085E+03 E0= -.54312085E+03  d E =-.137726E-13
  in kB      -9.81062    -6.96377   -13.94670     3.62536    -7.38131     0.57990
  largest force 18.1 meV/Å
point 3
DAV:   6    -0.543121037904E+03    0.57304E-06   -0.39266E-06  3690   0.226E-02
   1 F= -.54312104E+03 E0= -.54312104E+03  d E =-.293405E-12
  in kB      -9.76892    -7.14164   -14.13535     3.47428    -7.63337     0.50240
  largest force 3.2 meV/Å
point 4
DAV:   5    -0.543121025943E+03   -0.11697E-05   -0.14586E-05  5715   0.165E-02
   1 F= -.54312103E+03 E0= -.54312103E+03  d E =-.134577E-11
  in kB      -9.86230    -7.19615   -14.26805     3.46704    -7.67860     0.51495
  largest force 1.4 meV/Å
point 5
DAV:   5    -0.543121025808E+03   -0.40094E-07   -0.20460E-07  2700   0.198E-03
   1 F= -.54312103E+03 E0= -.54312103E+03  d E =-.273094E-11
  in kB      -9.84927    -7.17763   -14.25151     3.46722    -7.67763     0.51547
  largest force 2.2 meV/Å
```

The last point's cell, positions and forces are:

```
  volume of cell :      463.98
      direct lattice vectors                 reciprocal lattice vectors
    -0.000000000 -4.689166700 -0.035168800    -0.050208313 -0.212959472 -0.039737882
    -9.949130600  2.344498700  0.006186900    -0.100531808 -0.000134302  0.017906914
    -1.771836300  2.270712900 -9.930295600     0.000115181  0.000754126 -0.100550046

 POSITION                                       TOTAL-FORCE (eV/Angst)
 -----------------------------------------------------------------------------------
     -2.61325      0.23791     -5.27761         0.000295      0.000391     -0.000020
     -9.79543      2.32727     -3.50505        -0.000479      0.000122      0.000487
     -9.00454     -1.50938     -0.94388        -0.000338     -0.000894     -0.000498
     -6.72557      1.08932     -4.02629         0.000163     -0.000522     -0.000439
     -4.99971      1.06685     -5.91044        -0.000013      0.000249     -0.000353
     -7.56013     -1.31780     -3.31070         0.000925     -0.001102      0.000294
     -4.11004      1.07967     -3.37200         0.000802      0.000519     -0.000449
     -6.93429     -1.30037     -5.85119        -0.000534     -0.000761      0.001103
     -2.01848     -2.04261     -3.83987        -0.000271      0.000194     -0.000725
     -9.69736      2.66255     -6.14240         0.000399     -0.000181      0.000325
     -9.89892      0.76348     -8.37848         0.000110     -0.000624     -0.000393
     -1.85086     -3.79869     -1.60920        -0.000944      0.000367     -0.000035
     -9.12342      0.27228     -4.67806        -0.000015     -0.000876      0.001246
     -1.93369     -2.40475     -6.45573         0.000820      0.000501     -0.000718
     -5.87347     -2.77508     -1.46288         0.000618     -0.000465      0.000349
     -5.12617     -0.68176     -9.54333        -0.000730      0.000924      0.001109
     -4.16339     -1.33838     -6.67361        -0.000131      0.000407     -0.000555
     -3.62813      0.91290     -8.23206         0.000891      0.001006      0.000202
     -8.08359      0.95268     -1.70904        -0.000030     -0.000700     -0.001549
     -2.70727     -1.54312     -9.05144         0.000185      0.001140      0.000147
    -10.54428      3.18551     -9.17748         0.000697     -0.000977     -0.001831
     -1.17388     -1.37944     -0.78787        -0.000026      0.000672     -0.000131
     -7.78286     -0.71512     -8.72137        -0.001137     -0.000428      0.000182
     -3.93239     -0.63978     -1.22349         0.000111     -0.000083      0.001129
     -4.78005     -1.32550     -4.11117         0.000387      0.000306     -0.001081
     -7.60210      1.11070     -6.56217        -0.000804      0.000226      0.000405
     -5.84654      1.87501     -8.51152        -0.000511      0.000519      0.001467
     -6.58394     -0.64544     -0.41166        -0.000713     -0.000279      0.000181
     -1.66213     -0.22329     -7.42714        -0.000635     -0.000647     -0.000290
    -10.05696     -0.15666     -2.52343         0.000844      0.000303     -0.000366
     -5.74335     -0.15351     -2.47057        -0.000560     -0.000253      0.000060
     -5.97904     -0.15304     -7.49078         0.001025      0.000565     -0.000363
     -8.20890      2.12505     -4.89720         0.001057      0.000209      0.000988
     -3.51862     -2.59145     -5.06371        -0.000887      0.000050      0.000113
     -4.25124      2.15830     -9.84533        -0.000060      0.000339      0.000291
     -7.46309     -2.49567     -0.11417        -0.000511     -0.000217     -0.000281
 -----------------------------------------------------------------------------------
    total drift:                               -0.001282      0.002862     -0.004563
```

Strain 3 reversed is ε₃ = −1%, ε₄ = −1.5%.

```
point 1
DAV:   9    -0.543088195007E+03   -0.10033E-05   -0.16594E-06  3300   0.680E-03
   1 F= -.54308820E+03 E0= -.54308820E+03  d E =-.151174E-47
  in kB      10.93228     8.16408    19.54183    -2.09009    14.83417    -1.91476
  largest force 281.6 meV/Å
point 2
DAV:  11    -0.543118752451E+03   -0.67069E-06   -0.72066E-06  4575   0.214E-02
   1 F= -.54311875E+03 E0= -.54311875E+03  d E =-.842054E-23
  in kB       2.79268    -0.33222     7.00712    -3.57302     8.12362    -1.05277
  largest force 27.0 meV/Å
point 3
DAV:   7    -0.543118981863E+03    0.22338E-06   -0.75495E-07  3150   0.111E-02
   1 F= -.54311898E+03 E0= -.54311898E+03  d E =-.126807E-21
  in kB       3.19851     0.14934     7.46943    -3.61334     8.23670    -1.12268
  largest force 5.4 meV/Å
point 4
DAV:   6    -0.543118978181E+03   -0.45042E-07   -0.87859E-07  2940   0.109E-02
   1 F= -.54311898E+03 E0= -.54311898E+03  d E =-.158704E-21
  in kB       3.13560     0.08807     7.36774    -3.60300     8.19098    -1.11642
  largest force 2.1 meV/Å
point 5
DAV:   5    -0.543118978402E+03   -0.32400E-07   -0.11833E-07  2700   0.246E-03
   1 F= -.54311898E+03 E0= -.54311898E+03  d E =-.258127E-21
  in kB       3.14331     0.10040     7.37769    -3.60284     8.19098    -1.11556
  largest force 2.1 meV/Å
```

The last point's cell, positions and forces are:

```
  volume of cell :      454.79
      direct lattice vectors                 reciprocal lattice vectors
     0.000000000 -4.689166700  0.035168800    -0.050208312 -0.213585798 -0.043772071
    -9.949130600  2.344667900 -0.028756100    -0.100531807  0.000137015  0.018268690
    -1.771836300  2.418453700 -9.768476600     0.000115180 -0.000769362 -0.102581476

 POSITION                                       TOTAL-FORCE (eV/Angst)
 -----------------------------------------------------------------------------------
     -2.59575      0.34914     -5.10331         0.000268     -0.000601      0.000763
     -9.78309      2.33295     -3.48893        -0.000887      0.000406     -0.000714
     -9.01086     -1.47632     -0.87688         0.000144     -0.000362     -0.000066
     -6.72953      1.14850     -3.97890         0.000522     -0.000085     -0.000883
     -4.98666      1.17040     -5.80387        -0.000238     -0.000414     -0.000269
     -7.58749     -1.25106     -3.22135         0.000077     -0.000218     -0.000371
     -4.13992      1.20692     -3.26613        -0.000196     -0.000770      0.000159
     -6.91793     -1.23093     -5.74603        -0.000041     -0.000380      0.000939
     -2.03826     -1.91479     -3.65177         0.001084     -0.000136     -0.000719
     -9.69145      2.76094     -6.07977         0.001191      0.000441     -0.000393
     -9.88975      0.93032     -8.14833         0.000565      0.000385      0.000603
     -1.80417     -3.88419     -1.58403        -0.000877      0.000873      0.000203
     -9.10658      0.31620     -4.66249         0.000355     -0.000175      0.000093
     -1.92702     -2.31153     -6.26708         0.000309     -0.000316     -0.000324
     -5.88915     -2.70651     -1.37544         0.000799     -0.000296      0.000244
     -5.13020     -0.56811     -9.43193        -0.000523      0.000884      0.000349
     -4.12944     -1.23158     -6.51658        -0.000793     -0.000312      0.000561
     -3.66140      1.00989     -8.08558         0.000801      0.000115     -0.001255
     -8.07356      0.97383     -1.69243         0.000987      0.000163     -0.000403
     -2.72060     -1.44843     -8.84780        -0.000199      0.000935      0.000164
    -10.56277      3.36130     -9.00981        -0.000079     -0.000254     -0.000359
     -1.15729     -1.45268     -0.74194        -0.000946      0.001536     -0.001108
     -7.78612     -0.59761     -8.53122        -0.000401     -0.000921      0.000512
     -3.93868     -0.67409     -1.25111        -0.000479     -0.000072     -0.000112
     -4.81219     -1.21013     -4.01542         0.000485     -0.000339      0.000862
     -7.58620      1.18148     -6.52252        -0.000842     -0.000225      0.000223
     -5.83527      2.01940     -8.37765        -0.000375      0.000303      0.000957
     -6.60180     -0.60203     -0.33666        -0.000348     -0.000163      0.000453
     -1.69498     -0.09717     -7.25749        -0.000683      0.000391     -0.000038
    -10.02950     -0.16220     -2.51508         0.000700     -0.000062      0.000170
     -5.77712     -0.07106     -2.38907        -0.000560     -0.000016     -0.000340
     -5.94074     -0.07102     -7.37154         0.000970      0.000180     -0.000074
     -8.19567      2.17998     -4.87600         0.000801     -0.000336      0.001033
     -3.51753     -2.48288     -4.88370         0.000194     -0.000644     -0.001070
     -4.25042      2.25795     -9.72685        -0.000147      0.000530      0.001035
     -7.47796     -2.46385     -0.03715        -0.001640     -0.000048     -0.000825
 -----------------------------------------------------------------------------------
    total drift:                               -0.003341     -0.007203      0.006837
```

Strain 4 is ε₅ = 1.5%, ε₆ = 1.5%.

```
point 1
DAV:   9    -0.543084266090E+03   -0.11202E-05   -0.16486E-06  3390   0.772E-03
   1 F= -.54308427E+03 E0= -.54308427E+03  d E =-.232852E-33
  in kB      -8.32841     0.00308    -0.29665   -13.42900     2.40976   -18.20900
  largest force 226.2 meV/Å
point 2
DAV:  11    -0.543119183909E+03   -0.86972E-06   -0.87940E-07  3240   0.987E-03
   1 F= -.54311918E+03 E0= -.54311918E+03  d E =-.200338E-17
  in kB      -7.21247    -5.35260    -2.41066    -5.43203     3.70142    -8.89472
  largest force 28.2 meV/Å
point 3
DAV:   6    -0.543119503776E+03   -0.17433E-05   -0.10132E-05  6225   0.197E-02
   1 F= -.54311950E+03 E0= -.54311950E+03  d E =-.257894E-15
  in kB      -7.31739    -5.17165    -2.29819    -5.71292     3.50844    -9.47503
  largest force 3.7 meV/Å
point 4
DAV:   6    -0.543119469124E+03   -0.17734E-06   -0.93803E-07  2940   0.114E-02
   1 F= -.54311947E+03 E0= -.54311947E+03  d E =-.517806E-15
  in kB      -7.37028    -5.06526    -2.27201    -5.79265     3.45027    -9.68397
  largest force 5.3 meV/Å
point 5
DAV:   5    -0.543119503583E+03   -0.10258E-05   -0.83920E-06  4830   0.125E-02
   1 F= -.54311950E+03 E0= -.54311950E+03  d E =-.587941E-15
  in kB      -7.34974    -5.07526    -2.27964    -5.77564     3.46355    -9.60393
  largest force 3.0 meV/Å
point 6
DAV:   5    -0.543119511318E+03   -0.31488E-06   -0.18385E-06  2745   0.761E-03
   1 F= -.54311951E+03 E0= -.54311951E+03  d E =-.587718E-15
  in kB      -7.34017    -5.06352    -2.26626    -5.77823     3.46594    -9.59065
  largest force 3.6 meV/Å
point 7
DAV:   8    -0.543118933877E+03   -0.11755E-05   -0.14057E-06  3255   0.768E-03
   1 F= -.54311893E+03 E0= -.54311893E+03  d E =-.246801E-15
  in kB      -7.26118    -4.70938    -2.02642    -5.88629     3.50063    -9.59764
  largest force 11.7 meV/Å
point 8
DAV:   7    -0.543119489496E+03   -0.29881E-06   -0.48384E-06  4215   0.168E-02
   1 F= -.54311949E+03 E0= -.54311949E+03  d E =-.499880E-15
  in kB      -7.37573    -5.11249    -2.30352    -5.77828     3.50589    -9.50521
  largest force 2.9 meV/Å
point 9
DAV:   5    -0.543119489902E+03   -0.24982E-07   -0.21899E-07  2700   0.249E-03
   1 F= -.54311949E+03 E0= -.54311949E+03  d E =-.508240E-15
  in kB      -7.28620    -5.01716    -2.20951    -5.77763     3.50543    -9.51041
  largest force 2.3 meV/Å
```

The last point's cell, positions and forces are:

```
  volume of cell :      459.36
      direct lattice vectors                 reciprocal lattice vectors
    -0.035168800 -4.689166700  0.000000000    -0.048301321 -0.212895247 -0.041370196
    -9.931630900  2.269964800 -0.085903100    -0.100678771  0.000755092  0.018840066
    -1.828122300  2.331294500 -9.862674900     0.000876904 -0.000006577 -0.101556467

 POSITION                                       TOTAL-FORCE (eV/Angst)
 -----------------------------------------------------------------------------------
     -2.64563      0.23823     -5.19572         0.000476      0.000072      0.000367
     -9.79369      2.24201     -3.55211        -0.000733      0.000274     -0.001075
     -9.00554     -1.54309     -0.95804         0.000090      0.000060     -0.000072
     -6.77136      1.06288     -4.06168        -0.000435      0.000188     -0.000094
     -5.01709      1.08991     -5.89846         0.000131     -0.000484      0.001262
     -7.63637     -1.32901     -3.33255        -0.000692      0.000094     -0.000451
     -4.16521      1.09912     -3.34745         0.000346     -0.000730      0.000303
     -6.98305     -1.31493     -5.86820         0.000188     -0.000408     -0.000400
     -2.06466     -2.04391     -3.77569        -0.000239      0.000842      0.001125
     -9.74977      2.62259     -6.17258         0.000301      0.001700     -0.001559
     -9.94522      0.76869     -8.31294        -0.000011     -0.000143      0.000073
     -1.84499     -3.84955     -1.61901         0.000340     -0.000654     -0.000675
     -9.14190      0.22800     -4.76735        -0.000853      0.000355     -0.000470
     -2.00732     -2.42115     -6.39751         0.000559      0.000157      0.000707
     -5.91769     -2.76826     -1.48331        -0.000233      0.000297     -0.000616
     -5.20217     -0.63139     -9.55074        -0.000106     -0.000541      0.000038
     -4.19524     -1.31125     -6.61136         0.000426     -0.000321      0.000999
     -3.71200      0.91963     -8.20482         0.000097     -0.000461      0.000891
     -8.06421      0.89492     -1.74393        -0.000228      0.000328     -0.000209
     -2.80947     -1.52986     -8.96658         0.000303     -0.000357      0.000061
    -10.59036      3.20532     -9.14380         0.000249     -0.000123      0.000575
     -1.16263     -1.42468     -0.78020        -0.000123     -0.000897      0.000734
     -7.82687     -0.69380     -8.69239         0.000861      0.000771     -0.000322
     -3.95451     -0.64959     -1.25806        -0.000391      0.000664      0.000439
     -4.85266     -1.30803     -4.09092         0.000008     -0.000681      0.000077
     -7.62830      1.10302     -6.62079         0.000068     -0.000384     -0.000246
     -5.87663      1.95407     -8.46530         0.000015      0.000413      0.000242
     -6.60165     -0.67122     -0.39554        -0.000145      0.000214     -0.000387
     -1.75615     -0.19546     -7.35411        -0.000085     -0.000055      0.000047
    -10.03467     -0.23523     -2.60553        -0.000212     -0.000245     -0.001067
     -5.80738     -0.15619     -2.46392         0.000267      0.000027     -0.000037
     -5.99360     -0.14247     -7.48181        -0.000012     -0.000139      0.000292
     -8.23025      2.10246     -4.96691         0.001211     -0.000658      0.000637
     -3.57541     -2.58259     -4.99151        -0.000833      0.000318     -0.000987
     -4.30843      2.18969     -9.83065        -0.000357      0.000213     -0.000119
     -7.48146     -2.54138     -0.11296        -0.000242      0.000294     -0.000085
 -----------------------------------------------------------------------------------
    total drift:                               -0.000883     -0.002682     -0.001303
```

Strain 4 reversed is ε₅ = −1.5%, ε₆ = −1.5%.

```
point 1
DAV:   9    -0.543084003698E+03   -0.14123E-05   -0.13331E-06  3450   0.734E-03
   1 F= -.54308400E+03 E0= -.54308400E+03  d E =-.915179E-13
  in kB       2.52755    -6.68356    -5.73898    13.41537    -1.58770    18.38476
  largest force 258.0 meV/Å
point 2
DAV:  10    -0.543120730166E+03   -0.11034E-05   -0.27215E-06  3420   0.168E-02
   1 F= -.54312073E+03 E0= -.54312073E+03  d E =-.102065E-61
  in kB       0.30117    -1.94705    -4.86331     5.14932    -3.48435     9.11479
  largest force 25.7 meV/Å
point 3
DAV:   6    -0.543120949776E+03    0.62022E-06   -0.91348E-06  5400   0.239E-02
   1 F= -.54312095E+03 E0= -.54312095E+03  d E =-.102165E-15
  in kB       0.48112    -2.25576    -4.69337     5.24541    -3.66659     9.24123
  largest force 5.8 meV/Å
point 4
DAV:   7    -0.543120475605E+03    0.15555E-06   -0.29791E-06  4110   0.196E-02
   1 F= -.54312048E+03 E0= -.54312048E+03  d E =-.361867E-15
  in kB       0.85392    -2.69243    -4.39442     5.28201    -3.75566     9.53440
  largest force 18.3 meV/Å
point 5
DAV:   6    -0.543120839157E+03   -0.23147E-06   -0.67145E-06  4605   0.240E-02
   1 F= -.54312084E+03 E0= -.54312084E+03  d E =-.129876E-14
  in kB       0.74441    -2.34276    -4.46069     5.24386    -3.64163     9.35765
  largest force 10.2 meV/Å
point 6
DAV:   6    -0.543120941727E+03   -0.28707E-07   -0.22880E-06  3300   0.192E-02
   1 F= -.54312094E+03 E0= -.54312094E+03  d E =-.276439E-14
  in kB       0.60269    -2.28745    -4.60183     5.27940    -3.64459     9.30633
  largest force 2.2 meV/Å
point 7
DAV:   5    -0.543120942127E+03   -0.16713E-07   -0.11464E-07  2700   0.215E-03
   1 F= -.54312094E+03 E0= -.54312094E+03  d E =-.316381E-14
  in kB       0.63352    -2.25389    -4.56914     5.27766    -3.64482     9.30857
  largest force 2.9 meV/Å
```

The last point's cell, positions and forces are:

```
  volume of cell :      459.36
      direct lattice vectors                 reciprocal lattice vectors
     0.035168800 -4.689166700 -0.000000000    -0.052126602 -0.213648457 -0.042123407
    -9.966630300  2.419201800  0.063333900    -0.100407467 -0.000753057  0.017331920
    -1.715550300  2.357872100 -9.836097300    -0.000646516 -0.000004849 -0.101554740

 POSITION                                       TOTAL-FORCE (eV/Angst)
 -----------------------------------------------------------------------------------
     -2.56206      0.35243     -5.18609        -0.000329      0.000128     -0.000264
     -9.78511      2.41983     -3.44442         0.000022      0.000162     -0.000592
     -9.00934     -1.44727     -0.86157         0.000592      0.000406     -0.000300
     -6.68223      1.17261     -3.94863        -0.002638      0.000497      0.000846
     -4.96728      1.15106     -5.81830        -0.000842     -0.000023      0.000393
     -7.50853     -1.24492     -3.19659        -0.000249      0.000309     -0.001766
     -4.08529      1.19289     -3.29170         0.000271     -0.001046      0.000738
     -6.86743     -1.22137     -5.72760         0.000577      0.000105     -0.000420
     -1.98988     -1.90890     -3.71999        -0.000283      0.000877      0.000438
     -9.63442      2.79795     -6.05394        -0.001607      0.001339     -0.002068
     -9.84216      0.92361     -8.21362         0.000801      0.000396      0.000292
     -1.81320     -3.83100     -1.57256         0.000559      0.000529     -0.000892
     -9.08959      0.35592     -4.56921        -0.001593     -0.000061     -0.000512
     -1.85375     -2.29119     -6.32800         0.000032     -0.000340     -0.000923
     -5.84180     -2.71805     -1.34879        -0.000140     -0.000574      0.000387
     -5.05832     -0.61683     -9.42243         0.000727     -0.000851      0.000188
     -4.09699     -1.25533     -6.57976         0.000939     -0.000062      0.000646
     -3.57695      1.00555     -8.11437        -0.000186     -0.000751      0.000775
     -8.08782      1.03002     -1.66202        -0.000260     -0.000055      0.001252
     -2.62027     -1.45846     -8.93398         0.000467     -0.000507      0.000035
    -10.51920      3.33858     -9.05002        -0.000032      0.000604      0.001403
     -1.17280     -1.40479     -0.75187        -0.000347      0.000514      0.000016
     -7.74715     -0.62246     -8.55443         0.001090     -0.000991      0.002252
     -3.91672     -0.66647     -1.21457         0.000418     -0.000667     -0.000739
     -4.73682     -1.22218     -4.03564         0.001330     -0.000862     -0.000637
     -7.56523      1.18340     -6.46306         0.000546      0.000332     -0.000646
     -5.80521      1.94032     -8.41939        -0.000693      0.000009      0.000092
     -6.58179     -0.57777     -0.35195         0.000327      0.000366      0.000184
     -1.60162     -0.12180     -7.33227        -0.000145      0.000011      0.000035
    -10.05245     -0.08644     -2.42963         0.000133     -0.000115     -0.000005
     -5.71252     -0.06457     -2.39569        -0.000250      0.000118     -0.000218
     -5.92741     -0.08254     -7.37812         0.000372      0.000102     -0.000300
     -8.17587      2.19986     -4.80594         0.000533     -0.000033      0.000750
     -3.45963     -2.48814     -4.95707        -0.000421     -0.000053     -0.000301
     -4.19607      2.22868     -9.73944         0.000271     -0.000015      0.000303
     -7.45765     -2.42005     -0.03710         0.000007      0.000202     -0.000442
 -----------------------------------------------------------------------------------
    total drift:                               -0.005712      0.002815      0.003193
```

### From the stresses to their changes

With a finite basis, VASP's normal stresses carry an offset, which its energies don't, and which falls as one over the volume. It can be read from any strain that changes the volume, provided that both its cells settled and stayed in the same state. Between the two signs, Simpson's rule gives the work per volume as (σ₊ + 4σ₀ + σ₋)·ε/3, and the excess of that over the rise in energy per volume, divided by the change in relative volume, is the offset.

| strain | work (MPa) | rise in energy (MPa) | change in relative volume | offset (GPa) |
| --- | --- | --- | --- | --- |
| 1 | 6.99 | -0.57 | 0.020 | 0.378 |
| 2 | 7.47 | -0.25 | 0.020 | 0.386 |
| 3 | 7.02 | -0.71 | 0.020 | 0.387 |

Their median, 0.386 GPa, times the unstrained volume over the cell's own, is taken off every normal stress from here on. The values span 0.009 GPa. That leaves the unstrained cell with a stress of -0.016 0.004 -0.012 0.000 -0.005 0.000 GPa.

Strain 1. Less the offset, the relaxed stress is 1.267 0.396 0.591 0.000 0.278 0.000 GPa, and the opposite strain's -1.419 -0.475 -0.709 0.000 -0.255 0.000. Half their difference is 1.343 0.435 0.650 0.000 0.266 0.000 GPa. From the first points, with the atoms clamped, it is 2.387 1.070 1.394 0.000 0.361 0.000 GPa. The atoms relaxed away from where the strain put them. Taking half the difference between the two signs, the root mean square and the largest shift of each element are, in mÅ: F 19.2 and 30.0; Pr 14.5 and 14.5; Tb 14.4 and 14.4; Hf 12.8 and 12.8.

Strain 2. Less the offset, the relaxed stress is 0.387 0.425 0.311 0.000 0.097 0.000 GPa, and the opposite strain's -0.493 -0.516 -0.426 0.000 -0.094 0.000. Half their difference is 0.440 0.470 0.368 0.000 0.095 0.000 GPa. From the first points, with the atoms clamped, it is 1.069 2.021 1.151 0.000 -0.224 0.000 GPa. The atoms relaxed away from where the strain put them. Taking half the difference between the two signs, the root mean square and the largest shift of each element are, in mÅ: F 23.0 and 43.5; Pr 10.0 and 10.0; Tb 17.2 and 17.2; Hf 11.2 and 12.8.

Strain 3. Less the offset, the relaxed stress is 0.603 0.336 1.043 0.768 -0.052 -0.347 GPa, and the opposite strain's -0.704 -0.400 -1.127 -0.819 0.112 0.360. Half their difference is 0.653 0.368 1.085 0.793 -0.082 -0.354 GPa. From the first points, with the atoms clamped, it is 1.394 1.151 2.236 1.435 -0.183 -0.200 GPa. The atoms relaxed away from where the strain put them. Taking half the difference between the two signs, the root mean square and the largest shift of each element are, in mÅ: F 32.8 and 67.7; Pr 28.2 and 33.9; Tb 30.7 and 32.5; Hf 27.7 and 32.3.

Strain 4. Less the offset, the relaxed stress is 0.343 0.116 -0.165 -0.351 0.951 0.578 GPa, and the opposite strain's -0.449 -0.160 0.071 0.364 -0.931 -0.528. Half their difference is 0.396 0.138 -0.118 -0.358 0.941 0.553 GPa. From the first points, with the atoms clamped, it is 0.543 -0.334 -0.272 -0.200 1.830 1.342 GPa. The atoms relaxed away from where the strain put them. Taking half the difference between the two signs, the root mean square and the largest shift of each element are, in mÅ: F 33.5 and 56.3; Pr 31.9 and 32.1; Tb 29.3 and 29.9; Hf 21.4 and 23.8.

### Checks

The energies give a second estimate of each strain's stiffness, ε·Cε/|ε|², which owes nothing to the stresses. It can be much noisier, since the number of plane waves changes in steps with the cell, and so is only a check against gross errors. The sag is the work done on a cell, by the trapezoid rule, less its rise in energy, as a mean over the two signs. It is near zero if the response is linear, and large if the atoms or electrons fell into another state.

| strain | stiffness from the stresses (GPa) | from the energies (GPa) | mean sag (meV/atom) | largest shift of an atom (mÅ) | largest stress that the fit misses (GPa) |
| --- | --- | --- | --- | --- | --- |
| 1 | 134.3 | 132.8 | 0.006 | 30.4 | 0.002 |
| 2 | 47.0 | 49.6 | -0.010 | 46.1 | 0.002 |
| 3 | 70.0 | 69.9 | 0.002 | 70.1 | 0.002 |
| 4 | 49.8 | 50.1 | -0.006 | 57.6 | 0.002 |

To test the k-mesh, strain 1's relaxed cells were calculated again on a 5×3×3 mesh, without relaxing further. Less the offset, the stress came out, in GPa, as:

```
strain 1          1.2703 0.3984 0.5928 0.0000 0.2774 0.0000
strain 1 reversed -1.4144 -0.4713 -0.7068 0.0000 -0.2549 0.0000
```

Divided by the strain's smallest component, 1%, the change in half their difference moves a constant by at most 0.06 GPa.

To test the strain's size, strain 4 was repeated at half of it.

For ε₅ = 0.75%, ε₆ = 0.75%, the points were:

```
point 1
DAV:   9    -0.543135345271E+03   -0.11306E-05   -0.15365E-06  3345   0.711E-03
   1 F= -.54313535E+03 E0= -.54313535E+03  d E =-.113835E-17
  in kB      -6.21344    -2.10381    -2.20438    -6.71159     1.09187    -9.08237
  largest force 117.6 meV/Å
point 2
DAV:   9    -0.543144116783E+03    0.17777E-06   -0.11028E-06  3240   0.124E-02
   1 F= -.54314412E+03 E0= -.54314412E+03  d E =-.208109E-13
  in kB      -5.38884    -4.51639    -2.89851    -2.70313     1.85015    -4.50889
  largest force 10.8 meV/Å
point 3
DAV:   6    -0.543144164728E+03   -0.56811E-07   -0.10270E-06  3015   0.119E-02
   1 F= -.54314416E+03 E0= -.54314416E+03  d E =-.477257E-13
  in kB      -5.56364    -4.43341    -2.96596    -2.86799     1.73685    -4.82416
  largest force 2.2 meV/Å
point 4
DAV:   5    -0.543144164989E+03   -0.12038E-07   -0.14246E-07  2700   0.280E-03
   1 F= -.54314416E+03 E0= -.54314416E+03  d E =-.551264E-13
  in kB      -5.55332    -4.42468    -2.95669    -2.86483     1.73765    -4.82163
  largest force 2.6 meV/Å
```

For ε₅ = −0.75%, ε₆ = −0.75%, the points were:

```
point 1
DAV:   9    -0.543135460557E+03   -0.13373E-05   -0.16116E-06  3360   0.681E-03
   1 F= -.54313546E+03 E0= -.54313546E+03  d E =-.280319E-12
  in kB      -0.79633    -5.45125    -4.93479     6.69802    -0.90511     9.20434
  largest force 124.1 meV/Å
point 2
DAV:   9    -0.543144670765E+03    0.95827E-06   -0.13626E-06  3240   0.132E-02
   1 F= -.54314467E+03 E0= -.54314467E+03  d E =-.277987E-11
  in kB      -1.62473    -2.87290    -4.17550     2.60814    -1.76705     4.58215
  largest force 9.4 meV/Å
point 3
DAV:   5    -0.543144710648E+03   -0.16034E-05   -0.12415E-05  5790   0.160E-02
   1 F= -.54314471E+03 E0= -.54314471E+03  d E =-.311585E-11
  in kB      -1.59546    -3.04887    -4.17946     2.68386    -1.80805     4.67223
  largest force 2.9 meV/Å
point 4
DAV:   6    -0.543144606981E+03   -0.14438E-06   -0.79047E-06  4980   0.242E-02
   1 F= -.54314461E+03 E0= -.54314461E+03  d E =-.255706E-11
  in kB      -1.45322    -3.22396    -4.07043     2.71223    -1.82471     4.79460
  largest force 7.4 meV/Å
point 5
DAV:   5    -0.543144664638E+03   -0.63250E-06   -0.63392E-06  4185   0.127E-02
   1 F= -.54314466E+03 E0= -.54314466E+03  d E =-.258204E-11
  in kB      -1.48675    -3.10752    -4.07529     2.67241    -1.78820     4.71345
  largest force 5.0 meV/Å
point 6
DAV:  14    -0.543033258993E+03   -0.41839E-06   -0.18286E-06  3420   0.126E-02
   1 F= -.54303326E+03 E0= -.54303326E+03  d E =-.683999E-14
  in kB      -6.86792     3.71381    -7.50613    -0.34301     0.70512    -1.35560
  largest force 373.8 meV/Å
point 7
DAV:  12    -0.543144696806E+03    0.79218E-06   -0.53945E-06  3870   0.233E-02
   1 F= -.54314470E+03 E0= -.54314470E+03  d E =-.805589E-11
  in kB      -1.48694    -2.91482    -4.03644     2.62640    -1.76518     4.63179
  largest force 3.3 meV/Å
point 8
DAV:   6    -0.543144658350E+03    0.61365E-07   -0.74267E-07  2985   0.920E-03
   1 F= -.54314466E+03 E0= -.54314466E+03  d E =-.109427E-10
  in kB      -1.61365    -2.88203    -4.13334     2.61960    -1.70743     4.55557
  largest force 8.4 meV/Å
point 9
DAV:   5    -0.543144694202E+03   -0.58789E-06   -0.48835E-06  3660   0.116E-02
   1 F= -.54314469E+03 E0= -.54314469E+03  d E =-.940229E-66
  in kB      -1.59036    -2.95803    -4.13679     2.63481    -1.74540     4.59760
  largest force 5.5 meV/Å
point 10
DAV:   5    -0.543144694262E+03   -0.14279E-07   -0.11896E-07  2700   0.256E-03
   1 F= -.54314469E+03 E0= -.54314469E+03  d E =-.709373E-65
  in kB      -1.57777    -2.94551    -4.12424     2.63428    -1.74389     4.59750
  largest force 5.2 meV/Å
```

Less the offset, the relaxed stress is 0.170 0.057 -0.090 -0.174 0.482 0.286 GPa, and the opposite strain's -0.228 -0.091 0.027 0.174 -0.460 -0.263. Half their difference is 0.199 0.074 -0.058 -0.174 0.471 0.275 GPa. Doubled, that is 0.398 0.148 -0.117 -0.348 0.942 0.550 GPa, against the whole strain's 0.396 0.138 -0.118 -0.358 0.941 0.553. The difference has a part of 0.0042 GPa that is common to the three normal stresses, and at most 0.0094 GPa besides. The first is read as noise in the pressure, which any strain would have, and over a normal strain of 1% it is 0.42 GPa in a constant. The second holds noise as well as any curvature, and over the whole strain's smallest component, 1.5%, it is 0.62 GPa.

### The tensor

A least-squares fit of a tensor with the crystal's symmetry to all these stresses has 7 to spare. It leaves at most 0.22 GPa unexplained in a constant, and a standard deviation of 0.23 GPa. With the atoms relaxed it is, in GPa:

```
   134.3     43.8     65.2      0.0     26.5      0.0
    43.8     47.0     36.8      0.0      9.3      0.0
    65.2     36.8    108.5      0.0     -8.0      0.0
     0.0      0.0      0.0     52.9      0.0    -23.7
    26.5      9.3     -8.0      0.0     62.7      0.0
     0.0      0.0      0.0    -23.7      0.0     36.9
```

With the atoms clamped it is:

```
   238.7    107.0    139.4      0.0     36.2      0.0
   107.0    202.1    115.1      0.0    -22.3      0.0
   139.4    115.1    223.6      0.0    -18.2      0.0
     0.0      0.0      0.0     95.7      0.0    -13.3
    36.2    -22.3    -18.2      0.0    122.0      0.0
     0.0      0.0      0.0    -13.3      0.0     89.5
```

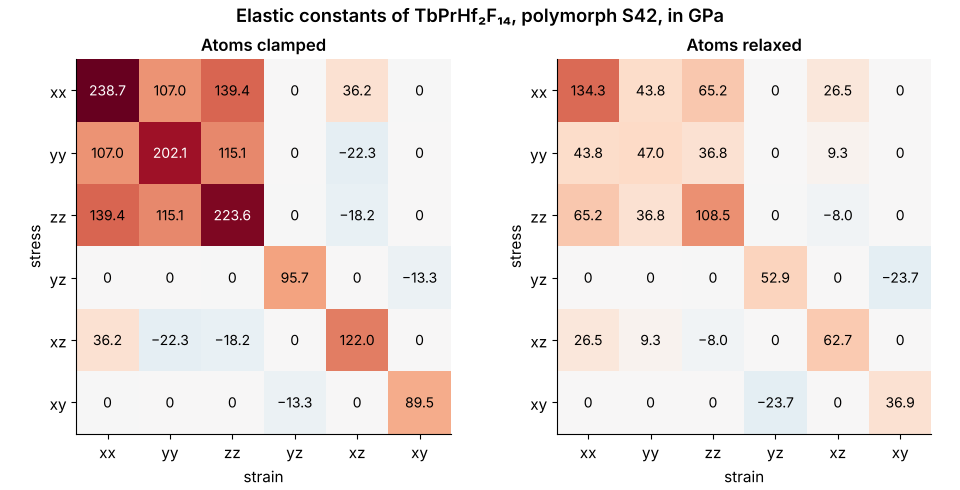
The elastic constants of polymorph S42 in GPa, with the atoms carried along by the strain (left) and after they relax (right). The atoms' own relaxation lowers the six diagonal constants by 44 to 77%.

The error bar of a constant is taken as the root of the summed squares of the fit's scatter, the change with the mesh and the change with the size of the strain, which is √(0.23² + 0.06² + 0.62²) = 0.67 GPa. A constant with an index of 1, 2 or 3 also has the noise in the pressure, which makes √(0.67² + 0.42²) = 0.79 GPa. It covers those alone, as far as the runs here test them. It leaves out the cutoff, the Fourier grids, the limit on forces, the stress left in the unstrained cell, the functional's error and the effect of temperature.

A crystal is mechanically stable if every strain costs energy, which needs all six eigenvalues to be positive in Kelvin's form, where each shear's row and column is multiplied by √2. They are 26.1, 39.7, 42.2, 131.4, 139.8 and 215.6 GPa. It is mechanically stable, since the tensor's least eigenvalue is 26.1 GPa, for a strain in the proportions ε₁ = −0.17, ε₂ = 1, ε₃ = −0.32, ε₅ = −0.15. This tests uniform strains only. The atoms relax within each strained cell's own size and symmetry, so an unstable vibration need not show.

### A polycrystal's moduli

The compliance is the tensor's inverse. In 1/TPa it is:

```
   13.91    -6.74    -6.48     0.00    -5.69     0.00
   -6.74    34.30    -7.82     0.00    -3.24     0.00
   -6.48    -7.82    16.20     0.00     5.95     0.00
    0.00     0.00     0.00    26.56     0.00    17.08
   -5.69    -3.24     5.95     0.00    19.58     0.00
    0.00     0.00     0.00    17.08     0.00    38.12
```

Voigt's bound gives every grain the same strain. With A = C₁₁ + C₂₂ + C₃₃ = 289.9, B = C₁₂ + C₁₃ + C₂₃ = 145.7 and D = C₄₄ + C₅₅ + C₆₆ = 152.5 GPa, the bulk modulus is (A + 2B)/9 = 64.6 GPa and the shear modulus (A − B + 3D)/15 = 40.1 GPa. Reuss's bound gives every grain the same stress. The same sums of the compliance are A′ = 64.41, B′ = -21.05 and D′ = 84.26 per TPa, so the bulk modulus is 1/(A′ + 2B′) = 44.8 GPa and the shear modulus 15/(4A′ − 4B′ + 3D′) = 25.2 GPa.

Hill's means of the two bounds are K = 54.7 GPa and G = 32.7 GPa. Young's modulus is then 9KG/(3K + G) = 81.7 GPa, and Poisson's ratio (3K − 2G)/(6K + 2G) = 0.251. The universal index of anisotropy comes from the ratios of the bounds, as 5 × 40.103/25.226 + 64.591/44.815 − 6 = 3.39, where an isotropic solid has 0. The bounds are so far apart that the means are only a rough guide.

Pugh's ratio K/G is 1.67. The larger it is, the more easily the crystal shears for its resistance to compression.

### How it depends on direction

Written with four indices, C_ijkl is the entry of Voigt's matrix, and S_ijkl is that of the compliance above, halved for each of its two pairs of indices that is a shear. Along a unit vector n, Young's modulus is 1/(S_ijkl n_i n_j n_k n_l), and the linear compressibility, by which a pressure shortens that direction, is S_ijkk n_i n_j. The shear modulus and Poisson's ratio also depend on a second direction at right angles, so the table has their ranges. The squares of the three sound speeds are the eigenvalues of C_ijkl n_j n_l over the density. The directions are those of the conventional cell.

| direction | Young's modulus (GPa) | linear compressibility (1/TPa) | shear modulus (GPa) | Poisson's ratio | sound speeds (km/s) |
| --- | --- | --- | --- | --- | --- |
| [1 0 0] | 72.0 | 0.68 | 26.2 to 50.9 | 0.47 to 0.49 | 2.35, 2.84, 4.63 |
| [0 1 0] | 29.2 | 19.74 | 19.9 to 69.9 | 0.16 to 0.26 | 1.73, 2.66, 3.24 |
| [0 0 1] | 118.9 | 2.86 | 21.5 to 69.0 | -0.03 to 0.69 | 1.85, 3.23, 4.59 |
| [1 1 0] | 72.5 | 1.68 | 22.9 to 52.3 | 0.25 to 0.62 | 2.18, 2.94, 4.57 |
| [1 0 1] | 120.4 | -0.28 | 19.9 to 21.6 | -0.02 to 1.06 | 1.74, 1.81, 5.23 |
| [1 0 −1] | 68.3 | 1.74 | 38.1 to 57.6 | 0.40 to 0.48 | 2.83, 3.15, 4.18 |
| [0 1 1] | 136.6 | 4.86 | 21.3 to 32.1 | 0.11 to 0.22 | 1.84, 2.84, 4.67 |
| [1 1 1] | 102.6 | 1.43 | 18.3 to 23.7 | 0.02 to 0.83 | 1.69, 2.01, 5.07 |
| [1 1 −1] | 69.9 | 2.18 | 33.9 to 56.1 | 0.32 to 0.52 | 2.74, 3.13, 4.21 |

Over all directions, given as Cartesian unit vectors, Young's modulus runs from 29.2 GPa along (0.00, 1.00, 0.00) to 142.3 GPa along (-0.52, 0.42, 0.74), and the linear compressibility runs from -0.32 per TPa along (0.83, 0.00, 0.56) to 19.74 per TPa along (0.00, 1.00, 0.00). The shear modulus runs from 14.6 to 69.9 GPa, and Poisson's ratio from -0.41 to 1.12. For some directions of pull it widens sideways, with a negative Poisson's ratio.

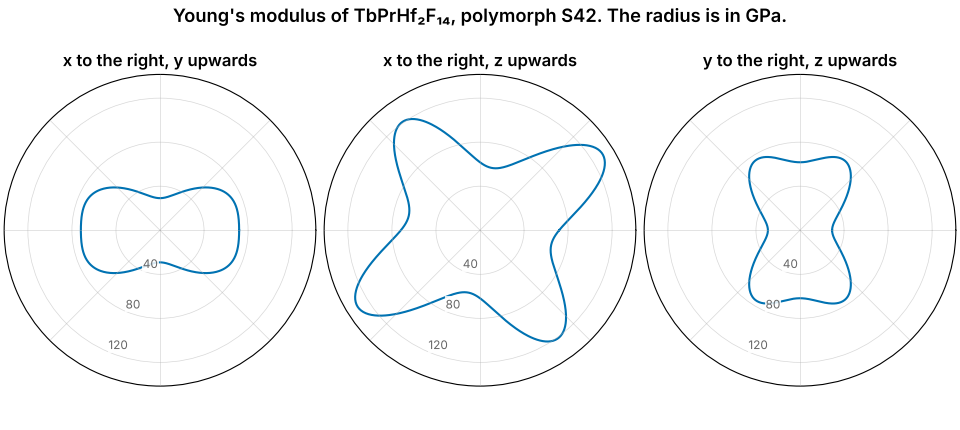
Young's modulus of polymorph S42 along each direction in the three Cartesian planes. An isotropic solid would give three equal circles. Over all directions, in these planes or not, it runs from 29.2 to 142.3 GPa.

### Sound and the Debye temperature

With the standard atomic masses, the cell's 1845.58 u in 459.41 Å³ make a density ρ of 6.671 g/cm³. In a polycrystal the longitudinal speed is √((K + 4G/3)/ρ) = 3.838 km/s and the transverse √(G/ρ) = 2.213 km/s. With these as v_l and v_t, Debye's mean speed is v = [(2/v_t³ + 1/v_l³)/3]^(−1/3) = 2.457 km/s. Averaging the single crystal's own 1/v³ over directions gives 2.306 km/s instead. With 36 atoms in the cell, Debye's wave number is k_D = (6π² N/V)^(1/3) = 1.6680 per Å, and the Debye temperature is ħ k_D v/k_B = 313 K. It governs the lattice's heat capacity at low temperatures, and ignores the optical branches.

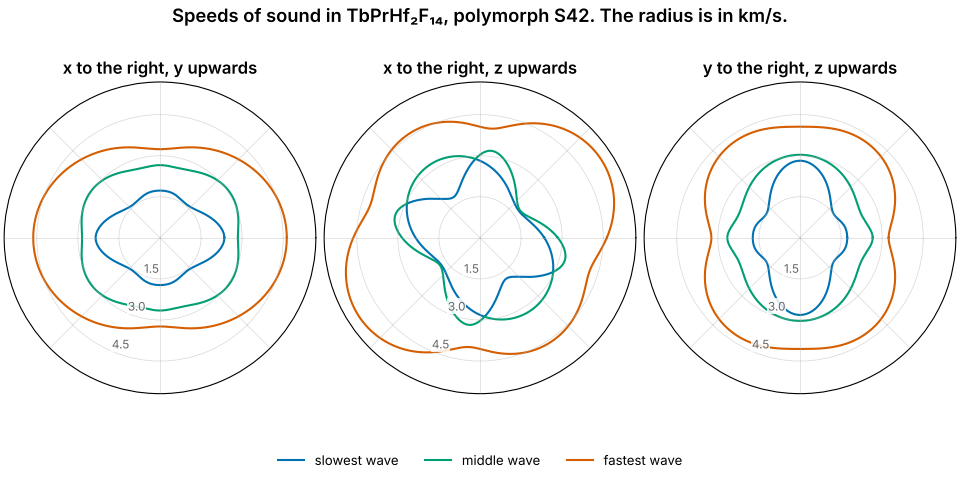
The phase speeds of the three sound waves of polymorph S42 along each direction in the three Cartesian planes. In these planes the slowest falls to 1.51 km/s, and the fastest reaches 5.27 km/s.

For error bars, the working above was repeated on 1,000 tensors. In each, every independent constant was shifted by a Gaussian draw with a standard deviation of 0.67 GPa. The noise in the pressure, 0.42 GPa, was drawn once for all the constants whose indices are both at most 3, and separately for each that has one such index. Half the range that holds the middle 68% of the results gives K = 54.7 ± 0.5 GPa, G = 32.7 ± 0.3 GPa, a Young's modulus of 81.7 ± 0.7 GPa, a Poisson's ratio of 0.251 ± 0.002, a longitudinal speed of 3.84 ± 0.01 km/s, a transverse speed of 2.21 ± 0.01 km/s and a Debye temperature of 313 ± 1 K. These leave out the uncertainty of Hill's mean itself, which the bounds put within ±9.9 GPa for K and ±7.4 GPa for G.

### Films

A film that is held to a substrate has an equal strain e in its plane and no stress on its faces. Its energy per volume is M e², where M is the plane's biaxial modulus, and its strain along the normal is proportional to e. The tensor gives these for the low-index planes:

| plane | biaxial modulus (GPa) | normal strain over e | energy at a misfit of 2% (meV/atom) |
| --- | --- | --- | --- |
| (1 0 0) | 106.5 | -0.45 | 3.4 |
| (0 1 0) | 117.6 | -1.71 | 3.7 |
| (0 0 1) | 71.5 | -0.99 | 2.3 |
| (1 1 0) | 114.6 | -1.50 | 3.7 |
| (1 0 1) | 64.8 | -0.99 | 2.1 |
| (1 0 −1) | 144.9 | -0.43 | 4.6 |
| (0 1 1) | 140.1 | -1.12 | 4.5 |
| (1 1 1) | 123.7 | -0.85 | 3.9 |
| (1 1 −1) | 144.8 | -1.31 | 4.6 |

### How far to trust it

These are the constants of a perfect crystal at 0 K without vibrations. Warming usually softens a crystal, and pores soften a polycrystal much more. No error bar here covers the functional's own error. The cell has no centre of inversion, so a strain may polarise it. These constants are at zero electric field, and the sound speeds leave out the stiffening that such a polarisation would bring.

## Compression and biaxial strain of TbPrHf2F14, polymorph S42

The elastic constants hold for small strains. These calculations go further, to see how the crystal stiffens under pressure, which of its bonds give way, and what it would cost to hold it to a substrate. They also follow its gap.

### The set-up

The settings and the unstrained structure are those of the elastic constants: VASP with plane waves up to 600 eV and r²SCAN+rVV10, in a cell of 36 atoms with a 4×2×2 k-mesh. There is no spin polarisation or spin–orbit coupling. The 4f electrons of Pr are frozen in the core, as in the trivalent ion, so any moment of theirs, its coupling to strain and any change of valence are left out. The 4f electrons of Tb are frozen in the core, as in the trivalent ion, so any moment of theirs, its coupling to strain and any change of valence are left out. Normal stresses first have the finite basis's offset taken off, which the strained cells put at 0.386 GPa, with tension positive, times the unstrained volume over the cell's own. The unstrained cell keeps a stress of -0.016 0.004 -0.012 0.000 -0.005 0.000 GPa, with tension positive and in the order xx, yy, zz, yz, xz, xy. All pressures, stresses and energies here are counted from the unstrained cell's. A gap is the least over the k-mesh and the two k-points at which an earlier k-mesh had its band edges, so an edge that moved elsewhere, or to another k-point that was equivalent before the strain, would be missed. The k-points are in the calculated cell's reciprocal vectors. A relaxation starts from a guess in the open learned potential PET-OMat, as far as that stays near the start, and DFT takes it to forces under 10 meV/Å, or 20 after eight points. One that doesn't get there may end by repeating its best geometry. For each point the listings have VASP's last cycle, its energy in eV and its stress, and then the largest force. The stress is in kbar, in the order xx, yy, zz, xy, yz, zx, and is positive in compression, so a tenth of the mean of the first three is a pressure in GPa. The unstrained cell's last point was:

```
DAV:   5    -0.543152569738E+03   -0.18961E-07   -0.13192E-07  2250   0.249E-03
   1 F= -.54315257E+03 E0= -.54315257E+03  d E =-.119499E-10
  in kB      -3.69507    -3.89659    -3.74048    -0.00000     0.00000     0.04877
```

The levels, in eV, are:

```
on the mesh  k = 0.0000 0.5000 0.5000  highest filled -0.4331  lowest empty 7.1391
at an edge   k = 0.0000 0.3333 0.3333  highest filled -0.4349  lowest empty 7.1564
```

The gap is 7.1391 − (-0.4331) = 7.5722 eV.

### Under pressure

At each pressure the cell and the atoms relax to the least enthalpy, E + PV. The cell keeps its atoms and whatever symmetry it has, so a transition that needs a larger or less symmetric one would not show. Space groups are those found within 0.01 Å.

At a target of 1.50 GPa the points were:

```
point 1
DAV:   9    -0.543110335902E+03   -0.13563E-05   -0.13938E-06  2835   0.693E-03
   1 F= -.54311034E+03 E0= -.54311034E+03  d E =-.471765E-39
  in kB      10.35502     9.55728     9.99857     0.00000    -0.00000     0.28419
  largest force 16.2 meV/Å
point 2
DAV:   9    -0.543100485354E+03   -0.26809E-06   -0.88917E-06  4410   0.187E-02
   1 F= -.54310049E+03 E0= -.54310049E+03  d E =-.184715E-37
  in kB      11.16212    10.71273    11.10385     0.00000    -0.00000     0.07342
  largest force 4.3 meV/Å
```

The last point's cell, positions and forces are:

```
  volume of cell :      447.20
      direct lattice vectors                 reciprocal lattice vectors
    -0.000000000 -4.582126676  0.000000000    -0.050206478 -0.218239274 -0.041780877
    -9.938445663  2.291063338 -0.024548279    -0.100664483  0.000000000  0.018269974
    -1.783090089  2.291063338 -9.824526413     0.000251528 -0.000000000 -0.101831727

 POSITION                                       TOTAL-FORCE (eV/Angst)
 -----------------------------------------------------------------------------------
     -2.62571      0.23405     -5.12159        -0.000050     -0.001182     -0.001384
     -9.79712      2.23400     -3.52795         0.000605      0.001944      0.001341
     -8.99449     -1.46384     -0.90179        -0.000766      0.000542      0.000167
     -6.73301      1.08869     -4.02293         0.000037     -0.000040      0.001179
     -4.98852      1.08869     -5.82614        -0.000037     -0.000040     -0.001179
     -7.61290     -1.25585     -3.26061         0.002491      0.001021      0.000274
     -4.13933      1.13143     -3.26611        -0.000083      0.000221     -0.000411
     -6.88620     -1.21782     -5.78674        -0.001073      0.000345     -0.000392
     -2.02527     -1.93150     -3.70463         0.000382      0.000316     -0.000414
     -9.69627      2.65063     -6.14444        -0.000382      0.000316      0.000414
     -9.90660      0.78693     -8.20360        -0.000997     -0.000267     -0.000795
     -1.81494     -3.79519     -1.64548         0.000997     -0.000267      0.000795
     -9.09583      0.23405     -4.72749         0.000050     -0.001182      0.001384
     -1.92442     -2.34813     -6.32112        -0.000605      0.001944     -0.001341
     -5.89276     -2.58804     -1.44818         0.000883     -0.003698      0.002006
     -5.11166     -0.54144     -9.54459        -0.000842     -0.000531      0.001039
     -4.10863     -1.25585     -6.58846        -0.002491      0.001021     -0.000274
     -3.68261      0.93575     -8.12419         0.000682     -0.000074     -0.001648
     -8.03893      0.93575     -1.72488        -0.000682     -0.000074      0.001648
     -2.72705     -1.46384     -8.94729         0.000766      0.000542     -0.000167
    -10.58109      3.15994     -9.10399        -0.000280      0.000441      0.000398
     -1.14045     -1.42219     -0.74508         0.000280      0.000441     -0.000398
     -7.75462     -0.63463     -8.61778        -0.000909     -0.001315      0.000842
     -3.96692     -0.63463     -1.23130         0.000909     -0.001315     -0.000842
     -4.83533     -1.21782     -4.06234         0.001073      0.000345      0.000392
     -7.58221      1.13143     -6.58297         0.000083      0.000221      0.000411
     -5.82878      1.99408     -8.40089        -0.000883     -0.003698     -0.002006
     -6.60988     -0.54144     -0.30449         0.000842     -0.000531     -0.001039
     -1.71309     -0.16221     -7.30417         0.000189      0.001192     -0.000321
    -10.00844     -0.16221     -2.54490        -0.000189      0.001192      0.000321
     -5.80022     -0.11122     -2.40599         0.000426      0.000306     -0.000209
     -5.92131     -0.11122     -7.44308        -0.000426      0.000306      0.000209
     -8.20022      2.11229     -4.92451        -0.000372      0.001720      0.000877
     -3.52132     -2.46983     -4.92456         0.000372      0.001720     -0.000877
     -4.26106      2.14556     -9.79530        -0.002076     -0.000941      0.000203
     -7.46047     -2.43657     -0.05378         0.002076     -0.000941     -0.000203
 -----------------------------------------------------------------------------------
    total drift:                                0.000047     -0.004992     -0.000187
```

The levels, in eV, are:

```
on the mesh  k = 0.0000 0.5000 0.5000  highest filled -0.1774  lowest empty 7.4159
at an edge   k = 0.0000 0.3333 0.3333  highest filled -0.1789  lowest empty 7.4332
```

The gap is 7.4159 − (-0.1774) = 7.5933 eV.

At a target of 5.00 GPa the points were:

```
point 1
DAV:   9    -0.542778385830E+03   -0.90731E-06   -0.16110E-06  2970   0.675E-03
   1 F= -.54277839E+03 E0= -.54277839E+03  d E =-.120972E-36
  in kB      43.49420    42.20283    42.80477     0.00000     0.00000     0.26471
  largest force 51.9 meV/Å
point 2
DAV:  10    -0.542702573261E+03    0.39810E-06   -0.23788E-06  2700   0.976E-03
   1 F= -.54270257E+03 E0= -.54270257E+03  d E =-.151511E-15
  in kB      46.38805    45.67835    46.31160     0.00000     0.00000     0.03448
  largest force 18.1 meV/Å
point 3
DAV:   9    -0.542666217039E+03    0.10353E-05   -0.34814E-06  3225   0.254E-02
   1 F= -.54266622E+03 E0= -.54266622E+03  d E =-.341084E-39
  in kB      46.29237    47.23715    46.71679    -0.00000    -0.00000    -0.17896
  largest force 25.1 meV/Å
point 4
DAV:   7    -0.542680648281E+03    0.53513E-06   -0.15559E-05  5460   0.210E-02
   1 F= -.54268065E+03 E0= -.54268065E+03  d E =-.370068E-30
  in kB      45.83796    46.05750    46.12060    -0.00000     0.00000     0.00621
  largest force 10.6 meV/Å
point 5
DAV:  11    -0.542695413242E+03    0.30949E-06   -0.16597E-06  2670   0.159E-02
   1 F= -.54269541E+03 E0= -.54269541E+03  d E =-.847860E-29
  in kB      46.25088    45.73297    46.22332     0.00000     0.00000     0.10040
  largest force 21.4 meV/Å
point 6
DAV:   8    -0.542686764156E+03   -0.13347E-05   -0.21667E-06  2985   0.984E-03
   1 F= -.54268676E+03 E0= -.54268676E+03  d E =-.379261E-27
  in kB      46.11220    45.87528    46.07459     0.00000     0.00000     0.04793
  largest force 7.4 meV/Å
```

The last point's cell, positions and forces are:

```
  volume of cell :      426.15
      direct lattice vectors                 reciprocal lattice vectors
     0.000000011 -4.351429418  0.000000009    -0.050091814 -0.229809542 -0.041507369
    -9.939243875  2.175714684 -0.051201395    -0.100706453 -0.000000000  0.018476048
    -1.809405099  2.175714684 -9.862432128     0.000522823 -0.000000000 -0.101490787

 POSITION                                       TOTAL-FORCE (eV/Angst)
 -----------------------------------------------------------------------------------
     -2.70081      0.08635     -5.06483        -0.001776     -0.000786      0.001886
     -9.84103      2.04847     -3.64905        -0.002052      0.000982     -0.005580
     -8.97075     -1.40755     -0.88071        -0.000505     -0.000413      0.000454
     -6.77234      1.04242     -4.10841        -0.000507      0.000312     -0.001376
     -4.97631      1.04242     -5.80523         0.000507      0.000312      0.001376
     -7.68343     -1.20857     -3.26331        -0.001023     -0.000313     -0.000122
     -4.16477      1.13042     -3.21793        -0.001077     -0.000112      0.002686
     -6.82617     -1.09910     -5.80334         0.002073      0.002218     -0.000049
     -2.00288     -1.88527     -3.65095        -0.003110      0.002115      0.006365
     -9.74577      2.46616     -6.26268         0.003110      0.002115     -0.006365
     -9.94209      0.64434     -8.18446        -0.000726     -0.002013      0.002847
     -1.80656      0.64434     -1.72918         0.000726     -0.002013     -0.002847
     -9.04784      0.08635     -4.84880         0.001776     -0.000786     -0.001886
     -1.90762     -2.30296     -6.26459         0.002052      0.000982      0.005580
     -5.93011     -2.32926     -1.47526         0.000061      0.002148     -0.000558
     -5.07330     -0.35641     -9.69509         0.002894      0.000734     -0.001362
     -4.06522     -1.20857     -6.65032         0.001023     -0.000313      0.000122
     -3.73217      0.89575     -8.11794         0.000253     -0.000023      0.002116
     -8.01648      0.89575     -1.79569        -0.000253     -0.000023     -0.002116
     -2.77790     -1.40755     -9.03292         0.000505     -0.000413     -0.000454
    -10.67955      2.91746     -9.20207        -0.001186     -0.003258     -0.001504
     -1.06909     -1.43396     -0.71156         0.001186     -0.003258      0.001504
     -7.68796     -0.51248     -8.68790         0.000771     -0.000809      0.003391
     -4.06069     -0.51248     -1.22573        -0.000771     -0.000809     -0.003391
     -4.92248     -1.09910     -4.11029        -0.002073      0.002218      0.000049
     -7.58388      1.13042     -6.69571         0.001077     -0.000112     -0.002686
     -5.81854      2.02217     -8.43838        -0.000061      0.002148      0.000558
     -6.67534     -0.35641     -0.21855        -0.002894      0.000734      0.001362
     -1.78098     -0.19226     -7.32134        -0.001114     -0.000732     -0.000534
     -9.96767     -0.19226     -2.59230         0.001114     -0.000732      0.000534
     -5.87936     -0.07796     -2.41679        -0.001325     -0.000654      0.002818
     -5.86929     -0.07796     -7.49685         0.001325     -0.000654     -0.002818
     -8.22561      2.06728     -5.03349        -0.001244     -0.001454      0.001431
     -3.52304     -2.28415     -4.88014         0.001244     -0.001454     -0.001431
     -2.48521     -0.21473     -0.03801        -0.001214      0.002055      0.001077
     -9.26344     -0.21473     -9.87563         0.001214      0.002055     -0.001077
 -----------------------------------------------------------------------------------
    total drift:                                0.000323     -0.000386     -0.000183
```

The levels, in eV, are:

```
on the mesh  k = 0.0000 0.0000 0.0000  highest filled 0.3683  lowest empty 7.9084
on the mesh  k = 0.0000 0.5000 0.5000  highest filled 0.3291  lowest empty 7.8847
at an edge   k = 0.0000 0.3333 0.3333  highest filled 0.3423  lowest empty 7.8912
```

The gap is 7.8847 − 0.3683 = 7.5164 eV.

At a target of 10.00 GPa the points were:

```
point 1
DAV:   9    -0.541989814370E+03    0.28558E-06   -0.11623E-06  3060   0.636E-03
   1 F= -.54198981E+03 E0= -.54198981E+03  d E =-.191300E-19
  in kB      91.90425    90.40511    90.63263     0.00000     0.00000     0.38311
  largest force 79.8 meV/Å
point 2
DAV:  10    -0.541844004073E+03    0.10820E-05   -0.15284E-06  2715   0.115E-02
   1 F= -.54184400E+03 E0= -.54184400E+03  d E =-.137220E-52
  in kB      96.47730    95.82425    95.60077     0.00000    -0.00000    -0.46760
  largest force 19.4 meV/Å
point 3
DAV:   9    -0.541810449707E+03    0.59178E-06   -0.12515E-05  4530   0.321E-02
   1 F= -.54181045E+03 E0= -.54181045E+03  d E =-.280304E-51
  in kB      96.10586    96.19975    95.75354    -0.00000    -0.00000    -0.40197
  largest force 16.7 meV/Å
point 4
DAV:   7    -0.541805167644E+03   -0.10473E-05   -0.13020E-06  2700   0.182E-02
   1 F= -.54180517E+03 E0= -.54180517E+03  d E =-.178567E-52
  in kB      95.91448    95.81896    95.80695     0.00000    -0.00000     0.00296
  largest force 3.3 meV/Å
```

The last point's cell, positions and forces are:

```
  volume of cell :      407.12
      direct lattice vectors                 reciprocal lattice vectors
     0.000000011 -4.263434382  0.000000009    -0.050516487 -0.234552690 -0.042878750
    -9.919549717  2.131717166  0.025672517    -0.100764125 -0.000000000  0.018122775
    -1.730547652  2.131717166 -9.621987784    -0.000268850 -0.000000000 -0.103880276

 POSITION                                       TOTAL-FORCE (eV/Angst)
 -----------------------------------------------------------------------------------
     -2.67267      0.08542     -4.83164        -0.000119      0.002776      0.000179
     -9.86359      2.02262     -3.66230         0.001100     -0.000606     -0.003031
     -8.97433     -1.40673     -0.80358         0.000136     -0.000541     -0.000856
     -6.73389      1.03270     -3.98924         0.001014      0.000471      0.000411
     -4.91621      1.03270     -5.60707        -0.001014      0.000471     -0.000411
     -7.69294     -1.19659     -3.13286        -0.000773     -0.000109      0.000879
     -4.17037      1.14816     -3.01854         0.000567     -0.000238      0.000302
     -6.72401     -1.03499     -5.61901        -0.000164     -0.000432      0.000654
     -2.07729     -1.73921     -3.33363        -0.000383     -0.001766     -0.000059
     -9.57281      2.52423     -6.26268         0.000383     -0.001766      0.000059
     -9.89966      0.54593     -7.83199         0.000555      0.000620      0.000414
     -1.75044      0.54593     -1.76433        -0.000555      0.000620     -0.000414
     -8.97742      0.08542     -4.76467         0.000119      0.002776     -0.000179
     -1.78651     -2.24081     -5.93402        -0.001100     -0.000606      0.003031
     -5.94176     -2.26909     -1.35102        -0.000350      0.000543      0.000084
     -4.94389     -0.33592     -9.50867        -0.000638     -0.001145     -0.000016
     -3.95716     -1.19659     -6.46345         0.000773     -0.000109     -0.000879
     -3.64500      0.87149     -7.87340        -0.000020     -0.000320      0.000843
     -8.00510      0.87149     -1.72292         0.000020     -0.000320     -0.000843
     -2.67577     -1.40673     -8.79274        -0.000136     -0.000541      0.000856
    -10.63516      2.78582     -8.92143        -0.000328      0.000736     -0.000289
     -1.01494     -1.47762     -0.67488         0.000328      0.000736      0.000289
     -7.59742     -0.53268     -8.39779        -0.000686      0.000797     -0.000507
     -4.05267     -0.53268     -1.19853         0.000686      0.000797      0.000507
     -4.92609     -1.03499     -3.97731         0.000164     -0.000432     -0.000654
     -7.47973      1.14816     -6.57777        -0.000567     -0.000238     -0.000302
     -5.70834      1.99434     -8.24530         0.000350      0.000543     -0.000084
     -6.70621     -0.33592     -0.08764         0.000638     -0.001145      0.000016
     -1.71806     -0.18731     -7.07731         0.001995      0.000393      0.000900
     -9.93204     -0.18731     -2.51901        -0.001995      0.000393     -0.000900
     -5.89365     -0.07680     -2.28664         0.000125     -0.000148     -0.000149
     -5.75645     -0.07680     -7.30968        -0.000125     -0.000148      0.000149
     -8.16424      2.06369     -4.93813        -0.000504     -0.001599     -0.000491
     -3.48586     -2.19975     -4.65818         0.000504     -0.001599      0.000491
     -2.44409     -0.25892     -0.06944         0.000415      0.000568     -0.000871
     -9.20601     -0.25892     -9.52687        -0.000415      0.000568      0.000871
 -----------------------------------------------------------------------------------
    total drift:                               -0.000024      0.000689     -0.000164
```

The levels, in eV, are:

```
on the mesh  k = 0.0000 0.0000 0.0000  highest filled 0.8894  lowest empty 8.4021
on the mesh  k = 0.0000 0.5000 0.5000  highest filled 0.8293  lowest empty 8.3848
at an edge   k = 0.0000 0.3333 0.3333  highest filled 0.8576  lowest empty 8.3898
```

The gap is 8.3848 − 0.8894 = 7.4954 eV.

Together, the points are:

| pressure (GPa) | volume (Å³/atom) | energy (meV/atom) | a, b, c (Å) | space group | gap (eV) | Hf–F (Å) | Pr–F (Å) | Tb–F (Å) |
| --- | --- | --- | --- | --- | --- | --- | --- | --- |
| 0.000 | 12.761 | 0.00 | 19.8983, 4.6892, 12.7928 | C2 | 7.572 | 2.0568 | 2.4545 | 2.3094 |
| 1.488 | 12.422 | 1.45 | 19.8770, 4.5821, 12.7495 | C2 | 7.593 | 2.0560 | 2.4321 | 2.2996 |
| 5.010 | 11.837 | 12.94 | 19.8788, 4.3514, 12.7418 | C2 | 7.516 | 2.0626 | 2.3966 | 2.2816 |
| 10.012 | 11.309 | 37.43 | 19.8392, 4.2634, 12.6545 | C2 | 7.495 | 2.0550 | 2.3788 | 2.2612 |

By 10.01 GPa the crystal's lengths have changed by -3.95% on average, and its mean bond lengths by -0.09% for Hf–F, -3.09% for Pr–F and -2.08% for Tb–F. The columns of bonds follow the same pairs of atoms at every pressure, those that at rest are within 1.2 times an atom's nearest distance and under 1 Å longer than the sum of the covalent radii, or else under 1.1 times that sum, counting only a cation's distances to anions.

The Birch–Murnaghan equation of third order is P = (3K/2)(x⁷ − x⁵)[1 + (3/4)(K′ − 4)(x² − 1)], with x = (V₀/V)^(1/3). With V₀ held at 12.761 Å³/atom, a fit to 4 points gives K = 46.4 ± 1.7 GPa and K′ = 10.38 ± 0.89, where the error bars are the standard errors of the fit. It returns the pressures 0.000 1.432 5.046 10.002 GPa, and misses none by more than 0.055. A single crystal under pressure has the same stress everywhere, so K should equal Reuss's bound from the elastic tensor, which is 44.8 GPa.

The parabola through the three points nearest to zero pressure gives the gap a slope of +24.9 ± 38.6 meV/GPa. Against the logarithm of the volume the slope, which is the gap's deformation potential, is -1.64 ± 2.11 eV. The error bar is the largest change as further points join the fit.

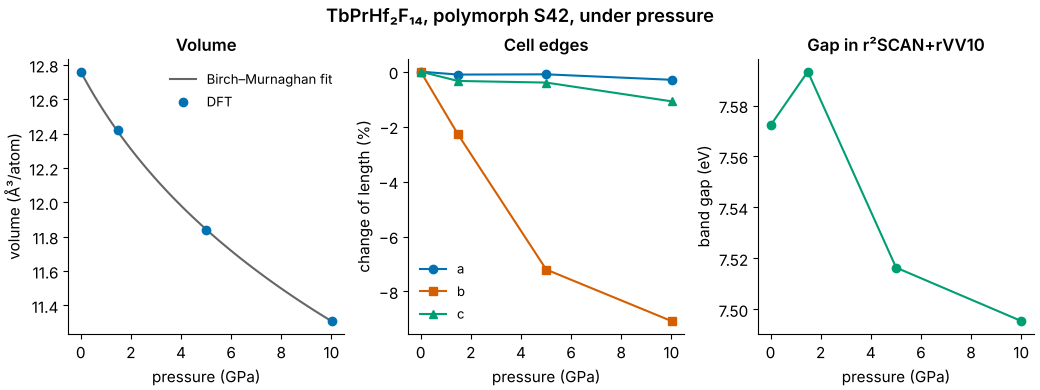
The volume of polymorph S42 against pressure (left), and the change in its cell's edges (middle) and its gap in DFT (right). That is the conventional C2 cell of these runs, whose a, b and c at rest are 19.90, 4.69 and 12.79 Å. At 10.01 GPa the volume is 11.4% smaller than at rest.

### As a strained film

The (0 0 1) planes are the lattice's most widely spaced, with the normal (0.00, 0.00, 1.00), and are the one orientation tried for a film. That plane is stretched or squeezed equally in all directions, as a substrate would hold it, with a positive misfit for a stretch, while the atoms, the thickness and the tilt of the cell's third axis relax. The cell is bulk crystal, with no surface or interface.

At a misfit of -2.0% the points were:

```
point 1
DAV:   9    -0.543066971840E+03   -0.11162E-05   -0.14131E-06  2865   0.656E-03
   1 F= -.54306697E+03 E0= -.54306697E+03  d E =-.659606E-13
  in kB      16.84581     5.96571    -4.31769     0.00000     0.00000     0.54720
  largest force 22.5 meV/Å
point 2
DAV:   7    -0.543067323380E+03   -0.10911E-05   -0.16235E-06  2700   0.931E-03
   1 F= -.54306732E+03 E0= -.54306732E+03  d E =-.385243E-45
  in kB      16.75375     6.07129    -3.68615    -0.00000     0.00000     0.05425
  largest force 1.4 meV/Å
```

The last point's cell, positions and forces are:

```
  volume of cell :      450.85
      direct lattice vectors                 reciprocal lattice vectors
     0.000000000 -4.595383400  0.000000000    -0.050957625 -0.217609699 -0.040498313
    -9.750084046  2.297691700 -0.078000141    -0.102710286  0.000000000  0.018383536
    -1.803589543  2.297691700-10.076799007     0.000795036 -0.000000000 -0.099380162

 POSITION                                       TOTAL-FORCE (eV/Angst)
 -----------------------------------------------------------------------------------
     -2.58496      0.23043     -5.30844        -0.000213      0.000165      0.000088
     -9.65487      2.24155     -3.64069        -0.000151     -0.000332      0.001298
     -8.83118     -1.46866     -0.98739        -0.000317     -0.000126      0.000930
     -6.62342      1.09454     -4.13991         0.000320     -0.000319     -0.000120
     -4.93025      1.09454     -6.01489        -0.000320     -0.000319      0.000120
     -7.48365     -1.25560     -3.38678        -0.000367      0.000221      0.000910
     -4.05282      1.11252     -3.42647         0.000816     -0.000448      0.000275
     -6.79522     -1.23685     -5.96032        -0.000207     -0.000292     -0.000387
     -1.98322     -1.95969     -3.86012         0.000546     -0.000272     -0.000535
     -9.57045      2.63569     -6.29468        -0.000546     -0.000272      0.000535
     -9.74519      0.82480     -8.52332        -0.000148      0.000710      0.000163
     -1.80849     -3.77059     -1.63148         0.000148      0.000710     -0.000163
     -8.96871      0.23043     -4.84636         0.000213      0.000165     -0.000088
     -1.89881     -2.35384     -6.51411         0.000151     -0.000332     -0.001298
     -5.74918     -2.61022     -1.52293        -0.000303      0.000106     -0.001099
     -5.08946     -0.54533     -9.76102         0.000585      0.000005      0.000187
     -4.07003     -1.25560     -6.76802         0.000367      0.000221     -0.000910
     -3.66205      0.93580     -8.35679         0.000390     -0.000119      0.000075
     -7.89163      0.93580     -1.79800        -0.000390     -0.000119     -0.000075
     -2.72250     -1.46866     -9.16741         0.000317     -0.000126     -0.000930
    -10.43269      3.19323     -9.38759         0.000215      0.000653     -0.000435
     -1.12098     -1.40216     -0.76721        -0.000215      0.000653      0.000435
     -7.65630     -0.62153     -8.89206        -0.000610      0.000299     -0.001098
     -3.89737     -0.62153     -1.26274         0.000610      0.000299      0.001098
     -4.75846     -1.23685     -4.19448         0.000207     -0.000292      0.000387
     -7.50086      1.11252     -6.72833        -0.000816     -0.000448     -0.000275
     -5.80449      1.98517     -8.63187         0.000303      0.000106      0.001099
     -6.46421     -0.54533     -0.39378        -0.000585      0.000005     -0.000187
     -1.71053     -0.16260     -7.51302         0.000010      0.000057      0.000670
     -9.84315     -0.16260     -2.64178        -0.000010      0.000057     -0.000670
     -5.68527     -0.10940     -2.51451         0.000012     -0.000214     -0.000271
     -5.86840     -0.10940     -7.64029        -0.000012     -0.000214      0.000271
     -8.08556      2.11071     -5.05690         0.000188     -0.000001     -0.000890
     -3.46812     -2.48467     -5.09789        -0.000188     -0.000001      0.000890
     -4.24905      2.15975    -10.03149        -0.000131     -0.000093     -0.001100
     -7.30462     -2.43563     -0.12331         0.000131     -0.000093      0.001100
 -----------------------------------------------------------------------------------
    total drift:                               -0.000371      0.000068     -0.000073
```

The levels, in eV, are:

```
on the mesh  k = 0.0000 0.5000 0.5000  highest filled -0.2566  lowest empty 7.3366
at an edge   k = 0.0000 0.3333 0.3333  highest filled -0.2591  lowest empty 7.3557
```

The gap is 7.3366 − (-0.2566) = 7.5932 eV.

At a misfit of +2.0% the points were:

```
point 1
DAV:   9    -0.543075087778E+03   -0.14141E-05   -0.14122E-06  2760   0.693E-03
   1 F= -.54307509E+03 E0= -.54307509E+03  d E =-.177428E-46
  in kB     -20.83453   -12.79730    -2.58500    -0.00000     0.00000    -0.30210
  largest force 17.6 meV/Å
point 2
DAV:  10    -0.543075854482E+03   -0.31746E-06   -0.10291E-06  2340   0.871E-03
   1 F= -.54307585E+03 E0= -.54307585E+03  d E =-.958419E-41
  in kB     -20.60046   -12.36164    -3.49165    -0.00000     0.00000     0.01443
  largest force 1.8 meV/Å
```

The last point's cell, positions and forces are:

```
  volume of cell :      469.72
      direct lattice vectors                 reciprocal lattice vectors
    -0.000000000 -4.782950000  0.000000000    -0.049523747 -0.209075989 -0.042817318
   -10.148216985  2.391475000  0.060203043    -0.098434474  0.000000000  0.017700105
    -1.738278042  2.391475000 -9.666975425    -0.000613021 -0.000000000 -0.103334741

 POSITION                                       TOTAL-FORCE (eV/Angst)
 -----------------------------------------------------------------------------------
     -2.62300      0.35363     -5.12502        -0.000034     -0.000402     -0.000556
     -9.93558      2.44692     -3.37863         0.000517      0.000133      0.000488
     -9.18673     -1.50071     -0.83442         0.000432     -0.000188      0.000078
     -6.82968      1.12491     -3.87929        -0.000357      0.000130     -0.000167
     -5.05681      1.12491     -5.72748         0.000357      0.000130      0.000167
     -7.64197     -1.33676     -3.14104         0.000216     -0.000200      0.000423
     -4.18594      1.16779     -3.24462        -0.000050      0.000740     -0.000364
     -7.05845     -1.30953     -5.64660         0.000497     -0.000191      0.000773
     -2.08594     -2.00839     -3.65485        -0.000468     -0.001320     -0.000001
     -9.80055      2.77456     -5.95192         0.000468     -0.001320      0.000001
    -10.02797      0.87869     -8.06037        -0.000581     -0.001435     -0.000873
     -1.85853     -3.90426     -1.54641         0.000581     -0.001435      0.000873
     -9.26349      0.35363     -4.48176         0.000034     -0.000402      0.000556
     -1.95092     -2.33603     -6.22815        -0.000517      0.000133     -0.000488
     -6.01919     -2.89605     -1.32227        -0.000597      0.000083      0.000385
     -5.16602     -0.70134     -9.22415         0.000328      0.000014      0.000697
     -4.24452     -1.33676     -6.46573        -0.000216     -0.000200     -0.000423
     -3.58820      1.01226     -7.98449         0.000563      0.000512     -0.000240
     -8.29829      1.01226     -1.62228        -0.000563      0.000512      0.000240
     -2.69976     -1.50071     -8.77236        -0.000432     -0.000188     -0.000078
    -10.67253      3.36643     -8.84573        -0.001316      0.000118     -0.000523
     -1.21397     -1.41652     -0.76104         0.001316      0.000118      0.000523
     -7.92298     -0.67369     -8.40441        -0.000854      0.000478     -0.000641
     -3.96352     -0.67369     -1.20236         0.000854      0.000478      0.000641
     -4.82804     -1.30953     -3.96017        -0.000497     -0.000191     -0.000773
     -7.70055      1.16779     -6.36215         0.000050      0.000740      0.000364
     -5.86731      1.88690     -8.28451         0.000597      0.000083     -0.000385
     -6.72047     -0.70134     -0.38262        -0.000328      0.000014     -0.000697
     -1.61750     -0.15550     -7.21378        -0.000826      0.001425     -0.000690
    -10.26899     -0.15550     -2.39299         0.000826      0.001425      0.000690
     -5.80838     -0.12429     -2.36743        -0.001571      0.000193     -0.000946
     -6.07812     -0.12429     -7.23934         0.001571      0.000193      0.000946
     -8.31909      2.18906     -4.71325         0.000849      0.000062      0.000030
     -3.56741     -2.59389     -4.89352        -0.000849      0.000062     -0.000030
     -4.24710      2.26054     -9.56037        -0.000143     -0.000153      0.000234
     -7.63939     -2.52241     -0.04641         0.000143     -0.000153     -0.000234
 -----------------------------------------------------------------------------------
    total drift:                                0.000209     -0.002738      0.000360
```

The levels, in eV, are:

```
on the mesh  k = 0.0000 0.5000 0.5000  highest filled -0.6244  lowest empty 6.9391
at an edge   k = 0.0000 0.3333 0.3333  highest filled -0.6237  lowest empty 6.9531
```

The gap is 6.9391 − (-0.6237) = 7.5628 eV.

The stress that the unstrained cell keeps does work on any strain, which would favour one sign. So the strain energy is the energy less V₀ σ₀:ε, where ε is the whole strain of the relaxed cell. Together, the points are:

| misfit (%) | energy (meV/atom) | strain energy (meV/atom) | from the elastic tensor (meV/atom) | mean tension in the plane (GPa) | strain along the normal (%) | space group | gap (eV) |
| --- | --- | --- | --- | --- | --- | --- | --- |
| -2.0 | 2.37 | 2.37 | 2.28 | -1.528 | 2.18 | C2 | 7.593 |
| 0.0 | 0.00 | 0.00 | 0.00 | 0.000 | 0.00 | C2 | 7.572 |
| 2.0 | 2.13 | 2.13 | 2.28 | 1.277 | -1.73 | C2 | 7.563 |

The elastic tensor gives this plane a biaxial modulus M of 71.5 GPa, an energy of M e² per volume, and a strain along the normal of -0.99 e. The strain energies depart from that as the response stops being linear.

A strain can split a band edge or change which band it is, so the gap's slope is given for each side, from the unstrained point and the nearest other. For each 1% by which the misfit rises it is -11 meV when squeezed and -5 meV when stretched.

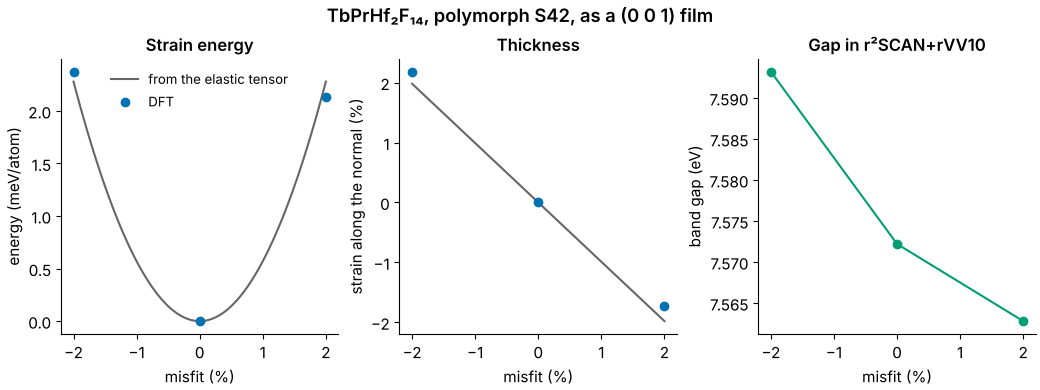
The strain energy of polymorph S42 when its (0 0 1) plane is stretched or squeezed equally in all directions (left), and its strain along the normal (middle) and its gap in DFT (right). The grey lines are what the elastic tensor predicts.

### How far to trust it

The error bars are those of the fits, and leave out the functional's error and the effect of temperature. These runs follow this polymorph alone, in its own cell and symmetry, so they would miss most transitions. These gaps are those of r²SCAN+rVV10, which are usually too small, so their changes mean more than their sizes.

## Ideal strength of TbPrHf2F14, polymorph S42

The ideal strength is the highest stress that a perfect crystal bears before it gives way. A real one fails at its flaws far sooner, but the ideal strength sets the limit, and shows which bonds go first and whether shear or tension is the easier way to fail.

The settings and the unstrained structure are those of the elastic constants: VASP with plane waves up to 600 eV and r²SCAN+rVV10, in a cell of 36 atoms with a 4×2×2 k-mesh. There is no spin polarisation or spin–orbit coupling. The 4f electrons of Pr are frozen in the core, as in the trivalent ion, so any moment of theirs, its coupling to strain and any change of valence are left out. The 4f electrons of Tb are frozen in the core, as in the trivalent ion, so any moment of theirs, its coupling to strain and any change of valence are left out. A load is applied in steps, each to the last one's relaxed cell. One strain is imposed, and the other five and the atoms relax until those stresses match the unstrained cell's, to forces under 10 meV/Å, or 20 after eight points. A relaxation starts from a guess in the open learned potential PET-OMat, where that stays near the start. That guess could break a bond too soon, so where the stress falls by over 3% straight after its highest, the step is done again without it. A load ends once its stress has fallen by about 2% from its highest, or after twelve steps, or at a step that doesn't settle. So only the first peak is found, which may be a slip or a change of structure rather than a fracture. The first pull is across the most widely spaced planes. The shear slides the most widely spaced planes along their shortest repeat, in one sense only. The cell keeps whatever symmetry the load leaves it, so a weaker way of failing that breaks that symmetry, or needs a larger cell, would be missed. The numbers of k-points and of points in the Fourier grids stay as they were, so along a stretch the k-mesh gets finer and the grids coarser.

For each point the listings have VASP's last cycle, its energy in eV and its stress, and then the largest force. The stress is in kbar, in the order xx, yy, zz, xy, yz, zx, and is positive in compression. In the tables it is multiplied by −0.1 and resolved on the load. It is the true stress, and the strain is the engineering one. Normal stresses first have the finite basis's offset taken off, which is 0.386 GPa, with tension positive, times the unstrained volume over the cell's own. The unstrained cell keeps a stress of -0.016 0.004 -0.012 0.000 -0.005 0.000 GPa, with tension positive and in the order xx, yy, zz, yz, xz, xy. Indices are the conventional cell's, and Cartesian directions refer to the frame that has x along a and y along b. The unstrained cell's last point was:

```
DAV:   5    -0.543152569738E+03   -0.18961E-07   -0.13192E-07  2250   0.249E-03
   1 F= -.54315257E+03 E0= -.54315257E+03  d E =-.119499E-10
  in kB      -3.69507    -3.89659    -3.74048    -0.00000     0.00000     0.04877
```

Gaps are followed on the k-mesh alone, whose points are in the calculated cell's reciprocal vectors, so the true one may be smaller.

The levels, in eV, are:

```
on the mesh  k = 0.0000 0.5000 0.5000  highest filled -0.4331  lowest empty 7.1391
```

The gap is 7.1391 − (-0.4331) = 7.5722 eV.

### The pull across (0 0 1)

In Cartesian axes the pull is along (0.00, 0.00, 1.00). Each step adds a strain of 4% to the last cell. Step 6, where the stress falls, started without a guess.

Step 1:

```
point 1
DAV:   9    -0.543012592007E+03   -0.15828E-05   -0.14602E-06  2955   0.662E-03
   1 F= -.54301259E+03 E0= -.54301259E+03  d E =-.976764E-27
  in kB      -3.90223    -4.66668   -30.03987     0.00000    -0.00000     0.48797
  largest force 25.9 meV/Å
point 2
DAV:   9    -0.543013364669E+03   -0.36791E-07   -0.15103E-06  2400   0.105E-02
   1 F= -.54301336E+03 E0= -.54301336E+03  d E =-.396209E-21
  in kB      -3.66711    -3.95092   -29.06689     0.00000    -0.00000     0.07586
  largest force 2.4 meV/Å
```

The last point's cell, positions and forces are:

```
  volume of cell :      459.38
      direct lattice vectors                 reciprocal lattice vectors
     0.000000000 -4.578546207 -0.000000000    -0.050693007 -0.218409939 -0.039757920
    -9.797391190  2.289273103 -0.084028148    -0.102223503 -0.000000000  0.018132627
    -1.819306014  2.289273103-10.256419648     0.000837490  0.000000000 -0.097648467

 POSITION                                       TOTAL-FORCE (eV/Angst)
 -----------------------------------------------------------------------------------
     -2.61153      0.21573     -5.45353        -0.001696      0.000324     -0.000158
     -9.69702      2.23898     -3.68861         0.000726     -0.000395      0.002288
     -8.87210     -1.45482     -1.01511        -0.000576     -0.000076      0.000923
     -6.65662      1.08411     -4.21142         0.000297     -0.000233      0.000219
     -4.96007      1.08411     -6.12902        -0.000297     -0.000233     -0.000219
     -7.50511     -1.25877     -3.45102         0.000646      0.000279      0.001106
     -4.06786      1.09075     -3.53545         0.000904     -0.000492      0.000482
     -6.84666     -1.24462     -6.06118        -0.000430      0.000066     -0.000421
     -1.97841     -2.00163     -3.97568        -0.000401      0.000063     -0.000397
     -9.63829      2.57691     -6.36477         0.000401      0.000063      0.000397
     -9.79254      0.84191     -8.72918        -0.001394      0.000922     -0.000358
     -1.82415     -3.73663     -1.61127         0.001394      0.000922      0.000358
     -9.00517      0.21573     -4.88692         0.001696      0.000324      0.000158
     -1.91968     -2.33956     -6.65184        -0.000726     -0.000395     -0.002288
     -5.78144     -2.60405     -1.57421        -0.000517     -0.000945      0.000592
     -5.11579     -0.53335     -9.89157         0.001167     -0.000748      0.001374
     -4.11159     -1.25877     -6.88942        -0.000646      0.000279     -0.001106
     -3.67342      0.94009     -8.50706        -0.000126     -0.000029     -0.000308
     -7.94328      0.94009     -1.83339         0.000126     -0.000029      0.000308
     -2.74460     -1.45482     -9.32534         0.000576     -0.000076     -0.000923
    -10.47796      3.19498     -9.56745         0.000108      0.000776     -0.000574
     -1.13874     -1.38356     -0.77300        -0.000108      0.000776      0.000574
     -7.68990     -0.57625     -9.09211        -0.000698     -0.000115     -0.000080
     -3.92680     -0.57625     -1.24834         0.000698     -0.000115      0.000080
     -4.77004     -1.24462     -4.27927         0.000430      0.000066      0.000421
     -7.54884      1.09075     -6.80499        -0.000904     -0.000492     -0.000482
     -5.83525      1.97450     -8.76623         0.000517     -0.000945     -0.000592
     -6.50090     -0.53335     -0.44888        -0.001167     -0.000748     -0.001374
     -1.70769     -0.15367     -7.66853         0.000112      0.000660      0.000325
     -9.90900     -0.15367     -2.67192        -0.000112      0.000660     -0.000325
     -5.69684     -0.11503     -2.58178        -0.000879      0.000111     -0.000415
     -5.91985     -0.11503     -7.75867         0.000879      0.000111      0.000415
     -8.13008      2.09805     -5.12397        -0.000784      0.000857     -0.000809
     -3.48662     -2.48050     -5.21648         0.000784      0.000857      0.000809
     -4.28023      2.15659    -10.18518        -0.001439     -0.001025     -0.001324
     -7.33647     -2.42195     -0.15527         0.001439     -0.001025      0.001324
 -----------------------------------------------------------------------------------
    total drift:                                0.000066     -0.003074     -0.000342
```

The levels, in eV, are:

```
on the mesh  k = 0.0000 0.5000 0.5000  highest filled -0.3737  lowest empty 7.1485
```

The gap is 7.1485 − (-0.3737) = 7.5222 eV.

Step 2:

```
point 1
DAV:   9    -0.542712364225E+03   -0.14341E-05   -0.18631E-06  3135   0.647E-03
   1 F= -.54271236E+03 E0= -.54271236E+03  d E =-.516634E-44
  in kB      -4.29557    -4.09513   -48.41551    -0.00000     0.00000    -0.30282
  largest force 59.6 meV/Å
point 2
DAV:   9    -0.542715389065E+03    0.20602E-06   -0.14649E-06  2700   0.125E-02
   1 F= -.54271539E+03 E0= -.54271539E+03  d E =-.161671E-38
  in kB      -3.68636    -3.91656   -47.17766    -0.00000     0.00000     0.09567
  largest force 5.9 meV/Å
```

The last point's cell, positions and forces are:

```
  volume of cell :      458.38
      direct lattice vectors                 reciprocal lattice vectors
    -0.000000000 -4.438200555  0.000000000    -0.050788498 -0.225316542 -0.037663794
    -9.699261878  2.219100278 -0.196184561    -0.103476517  0.000000000  0.018583730
    -1.919347566  2.219100278-10.687165980     0.001899521 -0.000000000 -0.093911318

 POSITION                                       TOTAL-FORCE (eV/Angst)
 -----------------------------------------------------------------------------------
     -2.66741     -0.29759     -5.54318        -0.000626     -0.000595      0.003900
     -9.53797      1.88160     -4.00496         0.001274     -0.005064     -0.002641
     -8.63618     -1.42441     -1.06566         0.001711     -0.002397      0.002009
     -6.79782      1.09300     -4.52747         0.000174      0.000593     -0.000238
     -4.82079      1.09300     -6.35588        -0.000174      0.000593      0.000238
     -7.49117     -1.18367     -3.62405        -0.003188      0.000772      0.002916
     -4.15749      1.18768     -3.69908        -0.000646      0.001342      0.000297
     -6.70289     -1.07827     -6.42846         0.001357      0.000705     -0.000093
     -1.88519     -2.32684     -4.18290         0.001681     -0.001294      0.000761
     -9.73342      2.11136     -6.70045        -0.001681     -0.001294     -0.000761
     -9.84920      0.69276     -9.15296        -0.003257     -0.002005      0.002089
     -1.76941     -3.74544     -1.73039         0.003257     -0.002005     -0.002089
     -8.95120     -0.29759     -5.34018         0.000626     -0.000595     -0.003900
     -2.08064     -2.55660     -6.87839        -0.001274     -0.005064      0.002641
     -5.88381     -2.19689     -1.68703        -0.001839      0.001128      0.000495
     -5.16935     -0.03036    -10.53672        -0.002587     -0.000386     -0.001487
     -4.12744     -1.18367     -7.25930         0.003188      0.000772     -0.002916
     -3.72742      0.88436     -8.86506         0.000770      0.000416      0.001870
     -7.89119      0.88436     -2.01829        -0.000770      0.000416     -0.001870
     -2.98243     -1.42441     -9.81769        -0.001711     -0.002397     -0.002009
    -10.62974      2.99427     -9.99867         0.000593     -0.000634     -0.001954
     -0.98887     -1.44393     -0.88468        -0.000593     -0.000634      0.001954
     -7.59355     -0.23525     -9.56128        -0.002797      0.002817      0.000375
     -4.02506     -0.23525     -1.32207         0.002797      0.002817     -0.000375
     -4.91572     -1.07827     -4.45489        -0.001357      0.000705      0.000093
     -7.46112      1.18768     -7.18427         0.000646      0.001342     -0.000297
     -5.73480      2.24131     -9.19632         0.001839      0.001128     -0.000495
     -6.44926     -0.03036     -0.34663         0.002587     -0.000386      0.001487
     -1.90374     -0.35025     -7.94368         0.002000      0.003019     -0.000820
     -9.71487     -0.35025     -2.93967        -0.002000      0.003019      0.000820
     -5.80487      0.05371     -2.69548         0.001031     -0.000888      0.000821
     -5.81374      0.05371     -8.18787        -0.001031     -0.000888     -0.000821
     -8.09490      2.23554     -5.54480        -0.000518      0.001212      0.000692
     -3.52371     -2.20266     -5.33855         0.000518      0.001212     -0.000692
     -2.42727     -0.31959     -0.08525        -0.002600      0.001258     -0.000763
     -9.19133     -0.31959    -10.79810         0.002600      0.001258      0.000763
 -----------------------------------------------------------------------------------
    total drift:                                0.000131     -0.000778     -0.000339
```

The levels, in eV, are:

```
on the mesh  k = 0.0000 0.0000 0.5000  highest filled -0.3060  lowest empty 7.4439
on the mesh  k = 0.5000 0.5000 0.0000  highest filled -0.3114  lowest empty 7.3596
```

The gap is 7.3596 − (-0.3060) = 7.6656 eV.

Step 3:

```
point 1
DAV:   8    -0.542078245701E+03    0.15676E-05   -0.80297E-06  4350   0.265E-02
   1 F= -.54207825E+03 E0= -.54207825E+03  d E =-.355939E-11
  in kB      -4.51589    -5.02602   -74.85662    -0.00000     0.00000     0.56985
  largest force 33.7 meV/Å
point 2
DAV:   8    -0.542079743332E+03   -0.89964E-07   -0.85607E-06  4380   0.221E-02
   1 F= -.54207974E+03 E0= -.54207974E+03  d E =-.666715E-11
  in kB      -3.76182    -4.01395   -73.57669    -0.00000     0.00000     0.11933
  largest force 7.4 meV/Å
```

The last point's cell, positions and forces are:

```
  volume of cell :      455.50
      direct lattice vectors                 reciprocal lattice vectors
    -0.000000011 -4.296781341 -0.000000008    -0.051418881 -0.232732345 -0.036156346
    -9.572784480  2.148390696 -0.215125169    -0.104867068  0.000000000  0.017988773
    -1.906975159  2.148390696-11.116872239     0.002029307  0.000000000 -0.090301464

 POSITION                                       TOTAL-FORCE (eV/Angst)
 -----------------------------------------------------------------------------------
     -2.69875     -0.21320     -5.79828         0.001377      0.000673     -0.001098
     -9.46734      1.85564     -4.18092        -0.000520     -0.000271      0.000017
     -8.57317     -1.37378     -1.11857         0.000084     -0.000382      0.001148
     -6.66938      1.05171     -4.71631         0.000029      0.000346      0.000081
     -4.81038      1.05171     -6.61569        -0.000029      0.000346     -0.000081
     -7.42191     -1.15630     -3.73810        -0.000581     -0.000196      0.000573
     -4.04771      1.10912     -3.86215        -0.000143     -0.001876     -0.001050
     -6.62160     -1.08740     -6.66088         0.000514      0.000564     -0.000607
     -1.82029     -2.23182     -4.40884         0.000710      0.000086      0.001611
     -9.65947      2.06496     -6.92316        -0.000710      0.000086     -0.001611
     -9.69523      0.70574     -9.55054         0.000054      0.001713      0.000941
     -1.78453     -3.59104     -1.78146        -0.000054      0.001713     -0.000941
     -8.78101     -0.21320     -5.53372        -0.001377      0.000673      0.001098
     -2.01242     -2.44114     -7.15108         0.000520     -0.000271     -0.000017
     -5.75820     -2.15497     -1.76795         0.000948      0.001256     -0.000431
     -5.06061     -0.10942    -10.96336         0.000454      0.000578      0.007380
     -4.05785     -1.15630     -7.59390         0.000581     -0.000196     -0.000573
     -3.72198      0.86215     -9.21002         0.001480      0.000113     -0.000113
     -7.75778      0.86215     -2.12197        -0.001480      0.000113      0.000113
     -2.90659     -1.37378    -10.21343        -0.000084     -0.000382     -0.001148
    -10.50811      2.93612    -10.44319         0.001218     -0.000817     -0.001529
     -0.97165     -1.36066     -0.88881        -0.001218     -0.000817      0.001529
     -7.47730     -0.23311    -10.00189        -0.000509     -0.000338      0.000167
     -4.00246     -0.23311     -1.33010         0.000509     -0.000338     -0.000167
     -4.85816     -1.08740     -4.67112        -0.000514      0.000564      0.000607
     -7.43205      1.10912     -7.46984         0.000143     -0.001876      0.001050
     -5.72156      2.14182     -9.56405        -0.000948      0.001256      0.000431
     -6.41915     -0.10942     -0.36864        -0.000454      0.000578     -0.007380
     -1.86893     -0.30451     -8.29881         0.000071     -0.000632      0.002228
     -9.61083     -0.30451     -3.03319        -0.000071     -0.000632     -0.002228
     -5.70602      0.02201     -2.84102         0.002760      0.000639     -0.000568
     -5.77374      0.02201     -8.49098        -0.002760      0.000639      0.000568
     -8.02047      2.10276     -5.75934         0.001926     -0.000619     -0.001290
     -3.45929     -2.19402     -5.57266        -0.001926     -0.000619      0.001290
     -2.41524     -0.25130     -0.07144         0.000181     -0.000836     -0.002240
     -9.06452     -0.25130    -11.26056        -0.000181     -0.000836      0.002240
 -----------------------------------------------------------------------------------
    total drift:                               -0.000133     -0.003046     -0.000384
```

The levels, in eV, are:

```
on the mesh  k = 0.0000 0.0000 0.0000  highest filled -0.0841  lowest empty 7.3980
on the mesh  k = 0.0000 0.5000 0.5000  highest filled -0.1090  lowest empty 7.3835
```

The gap is 7.3835 − (-0.0841) = 7.4676 eV.

Step 4:

```
point 1
DAV:  10    -0.541163822418E+03    0.16020E-05   -0.11744E-06  2715   0.767E-03
   1 F= -.54116382E+03 E0= -.54116382E+03  d E =-.349362E-27
  in kB      -3.08268    -3.19124   -92.68238    -0.00000     0.00000     0.51861
  largest force 42.3 meV/Å
point 2
DAV:  12    -0.541168626188E+03    0.72997E-06   -0.28237E-06  2820   0.131E-02
   1 F= -.54116863E+03 E0= -.54116863E+03  d E =-.369288E-19
  in kB      -3.37773    -3.67188   -90.23630    -0.00000     0.00000     0.14443
  largest force 18.0 meV/Å
point 3
DAV:  14    -0.541166050689E+03   -0.21120E-06   -0.74732E-07  2685   0.831E-03
   1 F= -.54116605E+03 E0= -.54116605E+03  d E =-.513277E-14
  in kB      -3.26208    -3.75533   -86.85654    -0.00000     0.00000    -0.13936
  largest force 60.6 meV/Å
point 4
DAV:  11    -0.541169558734E+03   -0.32570E-06   -0.19393E-06  2715   0.129E-02
   1 F= -.54116956E+03 E0= -.54116956E+03  d E =-.261560E-13
  in kB      -3.78870    -3.94701   -89.46396    -0.00000     0.00000     0.10096
  largest force 5.1 meV/Å
```

The last point's cell, positions and forces are:

```
  volume of cell :      460.00
      direct lattice vectors                 reciprocal lattice vectors
    -0.000000011 -4.229447559 -0.000000007    -0.052013378 -0.236437498 -0.034602286
    -9.444221962  2.114723805 -0.253570390    -0.106358207  0.000000000  0.017630273
    -1.917481516  2.114723805-11.567597446     0.002331451  0.000000000 -0.086834844

 POSITION                                       TOTAL-FORCE (eV/Angst)
 -----------------------------------------------------------------------------------
     -2.76375     -0.26260     -6.03386        -0.002399     -0.002403     -0.000264
     -9.29618      1.81260     -4.40796         0.000771     -0.000682     -0.001958
     -8.49444     -1.30614     -1.15397        -0.000930      0.000913     -0.001194
     -6.59937      1.07834     -4.91394        -0.000520      0.001238     -0.000649
     -4.76233      1.07834     -6.90723         0.000520      0.001238      0.000649
     -7.31455     -1.08157     -3.72575        -0.000394      0.001508      0.003125
     -3.94059      1.02013     -3.98607         0.001091      0.000477     -0.003961
     -6.55254     -1.13863     -7.00417         0.001252      0.000228      0.000235
     -1.73664     -2.25853     -4.62459        -0.000822     -0.000731     -0.001495
     -9.62507      1.97092     -7.19658         0.000822     -0.000731      0.001495
     -9.59647      0.72954     -9.97455        -0.000587      0.001145      0.002542
     -1.76523     -3.49991     -1.84661         0.000587      0.001145     -0.002542
     -8.59795     -0.26260     -5.78731         0.002399     -0.002403      0.000264
     -2.06553     -2.41685     -7.41321        -0.000771     -0.000682      0.001958
     -5.64646     -2.11127     -1.81048         0.001564     -0.000721     -0.002525
     -5.00164     -0.11101    -11.43010         0.000261      0.000350      0.002862
     -4.04716     -1.08157     -8.09542         0.000394      0.001508     -0.003125
     -3.70186      0.90048     -9.65051        -0.000532      0.003807     -0.003139
     -7.65985      0.90048     -2.17066         0.000532      0.003807      0.003139
     -2.86726     -1.30614    -10.66720         0.000930      0.000913      0.001194
    -10.42381      2.92657    -10.88395        -0.000164     -0.000316      0.001141
     -0.93789     -1.30288     -0.93722         0.000164     -0.000316     -0.001141
     -7.40811     -0.20711    -10.47251        -0.000161      0.000230      0.001881
     -3.95359     -0.20711     -1.34866         0.000161      0.000230     -0.001881
     -4.80916     -1.13863     -4.81700        -0.001252      0.000228     -0.000235
     -7.42112      1.02013     -7.83510        -0.001091      0.000477      0.003961
     -5.71525      2.11818    -10.01069        -0.001564     -0.000721      0.002525
     -6.36006     -0.11101     -0.39106        -0.000261      0.000350     -0.002862
     -1.90109     -0.29469     -8.66748        -0.003779     -0.000708     -0.002345
     -9.46062     -0.29469     -3.15369         0.003779     -0.000708      0.002345
     -5.62265      0.03680     -2.91188        -0.002676     -0.000931      0.004196
     -5.73906      0.03680     -8.90929         0.002676     -0.000931     -0.004196
     -7.94429      1.97140     -6.09316        -0.003146      0.000150     -0.002195
     -3.41741     -2.25804     -5.72801         0.003146      0.000150      0.002195
     -2.36530     -0.19882     -0.08550        -0.001545     -0.003554      0.003219
     -8.99640     -0.19882    -11.73567         0.001545     -0.003554     -0.003219
 -----------------------------------------------------------------------------------
    total drift:                                0.000747     -0.000870     -0.001950
```

The levels, in eV, are:

```
on the mesh  k = 0.0000 0.0000 0.0000  highest filled -0.0321  lowest empty 7.2287
on the mesh  k = 0.0000 0.5000 0.5000  highest filled -0.0628  lowest empty 7.2213
```

The gap is 7.2213 − (-0.0321) = 7.2534 eV.

Step 5:

```
point 1
DAV:  14    -0.540096934878E+03    0.12484E-05   -0.14657E-07  2565   0.309E-03
   1 F= -.54009693E+03 E0= -.54009693E+03  d E =-.792266E-58
  in kB      -3.17657    -2.24558  -104.37072    -0.00000    -0.00000     0.51964
  largest force 38.2 meV/Å
point 2
DAV:  12    -0.540099813673E+03    0.51485E-06   -0.12291E-06  2535   0.897E-03
   1 F= -.54009981E+03 E0= -.54009981E+03  d E =-.298232E-15
  in kB      -3.49632    -3.91192  -104.50347     0.00000    -0.00000     0.10085
  largest force 26.2 meV/Å
point 3
DAV:  11    -0.540100337966E+03   -0.18812E-07   -0.48006E-07  2445   0.599E-03
   1 F= -.54010034E+03 E0= -.54010034E+03  d E =-.343189E-15
  in kB      -3.68186    -4.17035  -103.95104     0.00000    -0.00000     0.02369
  largest force 14.5 meV/Å
point 4
DAV:   9    -0.540100543030E+03   -0.78510E-06   -0.44195E-07  2250   0.708E-03
   1 F= -.54010054E+03 E0= -.54010054E+03  d E =-.749232E-15
  in kB      -3.65601    -3.84088  -103.82895     0.00000    -0.00000     0.11179
  largest force 6.2 meV/Å
```

The last point's cell, positions and forces are:

```
  volume of cell :      467.20
      direct lattice vectors                 reciprocal lattice vectors
     0.000000011 -4.183892389  0.000000007    -0.052511909 -0.239011884 -0.032997044
    -9.325070510  2.091946169 -0.312838204    -0.107825365 -0.000000000  0.017514264
    -1.955753388  2.091946169-12.040461782     0.002801545 -0.000000000 -0.083508353

 POSITION                                       TOTAL-FORCE (eV/Angst)
 -----------------------------------------------------------------------------------
     -2.81702     -0.32056     -6.28259        -0.000508      0.000141      0.002185
     -9.15621      1.78492     -4.64802         0.001080     -0.000357      0.000029
     -8.40726     -1.25736     -1.22933        -0.000481      0.000704     -0.001060
     -6.57046      1.10201     -5.17297         0.000110      0.001162      0.000283
     -4.71037      1.10201     -7.18033        -0.000110      0.001162     -0.000283
     -7.19919     -1.04451     -3.76605         0.000070      0.001298     -0.000993
     -3.85748      0.93137     -4.12210         0.000181      0.000093     -0.001012
     -6.52350     -1.19840     -7.39256         0.000197      0.000368      0.000777
     -1.67950     -2.28084     -4.83909         0.000896     -0.000623     -0.002006
     -9.60133      1.90305     -7.51421        -0.000896     -0.000623      0.002006
     -9.54524      0.75656    -10.44349        -0.000322     -0.000553     -0.000683
     -1.73558     -3.42733     -1.90981         0.000322     -0.000553      0.000683
     -8.46380     -0.32057     -6.07071         0.000508      0.000141     -0.002185
     -2.12462     -2.39898     -7.70528        -0.001080     -0.000357     -0.000029
     -5.55676     -2.06360     -1.86206        -0.000276      0.000065     -0.002555
     -4.97810     -0.08149    -11.92619         0.000085     -0.001874     -0.000998
     -4.08163     -1.04451     -8.58725        -0.000070      0.001298      0.000993
     -3.71370      0.92179    -10.09031        -0.002260      0.000590     -0.005729
     -7.56712      0.92179     -2.26299         0.002260      0.000590      0.005729
     -2.87356     -1.25736    -11.12397         0.000481      0.000704      0.001060
    -10.38091      2.92637    -11.36415        -0.000173     -0.000479      0.000857
     -0.89991     -1.25752     -0.98915         0.000173     -0.000479     -0.000857
     -7.37851     -0.16649    -10.98236        -0.000585     -0.000119     -0.000120
     -3.90232     -0.16649     -1.37094         0.000585     -0.000119      0.000120
     -4.75733     -1.19840     -4.96074        -0.000197      0.000368     -0.000777
     -7.42334      0.93137     -8.23120        -0.000181      0.000093      0.001012
     -5.72406      2.12029    -10.49124         0.000276      0.000065      0.002555
     -6.30273     -0.08149     -0.42711        -0.000085     -0.001874      0.000998
     -1.95430     -0.27978     -9.03133        -0.001553      0.000659     -0.001408
     -9.32653     -0.27978     -3.32197         0.001553      0.000659      0.001408
     -5.53330      0.05413     -2.97091        -0.000941      0.000642      0.000135
     -5.74752      0.05413     -9.38239         0.000941      0.000642     -0.000135
     -7.88887      1.86107     -6.45149        -0.000300      0.000206     -0.000472
     -3.39196     -2.32282     -5.90181         0.000300      0.000206      0.000472
     -2.30566     -0.15592     -0.10988         0.000880     -0.001924      0.003337
     -8.97516     -0.15592    -12.24342        -0.000880     -0.001924     -0.003337
 -----------------------------------------------------------------------------------
    total drift:                                0.000880      0.000302     -0.004064
```

The levels, in eV, are:

```
on the mesh  k = 0.0000 0.0000 0.0000  highest filled -0.0785  lowest empty 6.9032
```

The gap is 6.9032 − (-0.0785) = 6.9817 eV.

Step 6:

```
point 1
DAV:  10    -0.538581312505E+03   -0.12822E-05   -0.71300E-07  2805   0.697E-03
   1 F= -.53858131E+03 E0= -.53858131E+03  d E =-.249358E-27
  in kB     -48.16725   -38.55056  -159.01995    -0.00000    -0.00000     0.63949
  largest force 643.3 meV/Å
point 2
DAV:  14    -0.538850767608E+03   -0.16518E-05   -0.14684E-06  2850   0.857E-03
   1 F= -.53885077E+03 E0= -.53885077E+03  d E =-.201710E-62
  in kB      -2.26253    -3.52237  -113.85625     0.00000    -0.00000     2.33552
  largest force 154.5 meV/Å
point 3
DAV:  12    -0.538892403216E+03   -0.33561E-06   -0.81504E-06  4260   0.342E-02
   1 F= -.53889240E+03 E0= -.53889240E+03  d E =-.250309E-11
  in kB      -1.39621    -2.80092  -105.25937    -0.00000    -0.00000    -0.88871
  largest force 148.2 meV/Å
point 4
DAV:  14    -0.538895263762E+03    0.12010E-05   -0.67263E-06  3630   0.144E-02
   1 F= -.53889526E+03 E0= -.53889526E+03  d E =-.393236E-12
  in kB      -2.04963    -1.84745   -94.29733    -0.00000    -0.00000    -3.39827
  largest force 214.2 meV/Å
point 5
DAV:  13    -0.538915099279E+03   -0.63746E-06   -0.77739E-07  2700   0.884E-03
   1 F= -.53891510E+03 E0= -.53891510E+03  d E =-.189839E-11
  in kB      -4.53036    -4.55476   -99.93494    -0.00000    -0.00000    -2.68001
  largest force 210.7 meV/Å
point 6
DAV:  15    -0.538893898076E+03    0.10427E-05   -0.46451E-07  2385   0.439E-03
   1 F= -.53889390E+03 E0= -.53889390E+03  d E =-.604468E-23
  in kB      -2.06249    -3.75260   -88.29627     0.00000    -0.00000    -0.02924
  largest force 560.4 meV/Å
point 7
DAV:  12    -0.538928183441E+03    0.56547E-06   -0.65973E-07  2700   0.773E-03
   1 F= -.53892818E+03 E0= -.53892818E+03  d E =-.116471E-63
  in kB      -3.56326    -3.63633   -97.12418     0.00000    -0.00000     0.38066
  largest force 75.4 meV/Å
point 8
DAV:  11    -0.538931143218E+03   -0.11125E-05   -0.65933E-07  2625   0.117E-02
   1 F= -.53893114E+03 E0= -.53893114E+03  d E =-.729822E-14
  in kB      -2.58258    -3.13909   -94.18996     0.00000    -0.00000    -0.18204
  largest force 71.5 meV/Å
point 9
DAV:  11    -0.538932241505E+03   -0.66539E-06   -0.33586E-07  2520   0.472E-03
   1 F= -.53893224E+03 E0= -.53893224E+03  d E =-.165133E-61
  in kB      -4.58830    -3.76908   -93.47565    -0.00000    -0.00000    -0.78497
  largest force 69.9 meV/Å
point 10
DAV:   9    -0.538932912503E+03   -0.80035E-06   -0.15405E-06  2700   0.124E-02
   1 F= -.53893291E+03 E0= -.53893291E+03  d E =-.116002E-65
  in kB      -3.62081    -3.58477   -93.69102    -0.00000    -0.00000    -0.74979
  largest force 42.4 meV/Å
point 11
DAV:  12    -0.538934695845E+03    0.39369E-06   -0.19616E-07  2355   0.493E-03
   1 F= -.53893470E+03 E0= -.53893470E+03  d E =-.890943E-12
  in kB      -2.69139    -3.47209   -93.47165     0.00000    -0.00000    -0.08969
  largest force 35.0 meV/Å
point 12
DAV:  10    -0.538935200735E+03   -0.53481E-06   -0.58809E-07  2430   0.622E-03
   1 F= -.53893520E+03 E0= -.53893520E+03  d E =-.202612E-11
  in kB      -3.37186    -3.50218   -92.56986    -0.00000    -0.00000    -0.39395
  largest force 27.1 meV/Å
point 13
DAV:   8    -0.538935710037E+03   -0.15449E-05   -0.74251E-06  4200   0.185E-02
   1 F= -.53893571E+03 E0= -.53893571E+03  d E =-.419022E-64
  in kB      -3.85277    -3.69830   -92.19119     0.00000    -0.00000    -0.56966
  largest force 34.8 meV/Å
point 14
DAV:  14    -0.538917592821E+03   -0.15550E-05   -0.34424E-07  2610   0.538E-03
   1 F= -.53891759E+03 E0= -.53891759E+03  d E =-.176375E-59
  in kB      -5.66204    -3.60781   -87.66724    -0.00000    -0.00000    -0.73781
  largest force 217.8 meV/Å
point 15
DAV:  14    -0.538936775190E+03   -0.23823E-06   -0.93468E-07  2580   0.575E-03
   1 F= -.53893678E+03 E0= -.53893678E+03  d E =-.147021E-63
  in kB      -3.81669    -3.97648   -91.84574    -0.00000    -0.00000    -0.93493
  largest force 29.9 meV/Å
point 16
DAV:  11    -0.538937111744E+03   -0.11995E-05   -0.54797E-06  3825   0.102E-02
   1 F= -.53893711E+03 E0= -.53893711E+03  d E =-.994783E-11
  in kB      -3.98841    -4.67596   -90.30538    -0.00000    -0.00000    -1.19448
  largest force 88.6 meV/Å
point 17
DAV:  14    -0.538935576735E+03   -0.65198E-06   -0.32625E-07  2385   0.290E-03
   1 F= -.53893558E+03 E0= -.53893558E+03  d E =-.591622E-12
  in kB      -4.96481    -5.11338   -88.15310    -0.00000    -0.00000    -1.06576
  largest force 74.5 meV/Å
point 18
DAV:  11    -0.538940390235E+03   -0.34177E-06   -0.17235E-06  2700   0.939E-03
   1 F= -.53894039E+03 E0= -.53894039E+03  d E =-.290726E-11
  in kB      -3.19528    -3.69698   -88.20930    -0.00000    -0.00000    -0.98149
  largest force 30.2 meV/Å
```

The last point's cell, positions and forces are:

```
  volume of cell :      483.52
      direct lattice vectors                 reciprocal lattice vectors
    -0.000000000 -4.185112485 -0.000000000    -0.051913862 -0.238942204 -0.030303093
    -9.292222734  2.092556242 -0.580958358    -0.108856245 -0.000000000  0.019823233
    -2.290230352  2.092556242-12.576448953     0.005028522  0.000000000 -0.080429418

 POSITION                                       TOTAL-FORCE (eV/Angst)
 -----------------------------------------------------------------------------------
     -2.92685     -0.36407     -6.49288         0.000326      0.008028      0.026342
     -9.26124      1.78860     -5.19213        -0.000368      0.005289     -0.014580
     -8.31043     -1.31829     -1.47559         0.001349     -0.001568      0.005282
     -6.82522      1.13312     -5.83840         0.010082     -0.007667      0.007188
     -4.75723      1.13312     -7.31900        -0.010082     -0.007667     -0.007188
     -7.17370     -1.11721     -4.14848         0.002434     -0.003520     -0.004098
     -4.01150      0.91197     -4.26106         0.004253      0.003440      0.004661
     -6.74620     -1.21081     -8.04020         0.002420      0.000506     -0.016181
     -1.78207     -2.32155     -4.96364         0.014447     -0.000314      0.003616
     -9.80038      1.86356     -8.19377        -0.014447     -0.000314     -0.003616
     -9.84765      0.85493    -11.05356         0.005175     -0.013727     -0.017981
     -1.73481     -3.33019     -2.10385        -0.005175     -0.013727      0.017981
     -8.65560     -0.36407     -6.66452        -0.000326      0.008028     -0.026342
     -2.32121     -2.39651     -7.96528         0.000368      0.005289      0.014580
     -5.65080     -2.07184     -1.92281         0.002861     -0.009173      0.018477
     -5.19259      0.02050    -12.56463        -0.000476      0.002948     -0.005836
     -4.40876     -1.11721     -9.00893        -0.002434     -0.003520      0.004098
     -4.00443      0.87459    -10.36279         0.010784     -0.000717     -0.000773
     -7.57803      0.87459     -2.79462        -0.010784     -0.000717      0.000773
     -3.27203     -1.31829    -11.68181        -0.001349     -0.001568     -0.005282
    -10.73646      2.99695    -11.95713         0.002269     -0.001119      0.009810
     -0.84600     -1.18816     -1.20028        -0.002269     -0.001119     -0.009810
     -7.66890     -0.12835    -11.63582        -0.007293     -0.001251     -0.005320
     -3.91355     -0.12835     -1.52158         0.007293     -0.001251      0.005320
     -4.83626     -1.21081     -5.11721        -0.002420      0.000506      0.016181
     -7.57095      0.91197     -8.89635        -0.004253      0.003440     -0.004661
     -5.93165      2.11327    -11.23460        -0.002861     -0.009173     -0.018477
     -6.38986      0.02050     -0.59278         0.000476      0.002948      0.005836
     -2.31608     -0.27635     -9.27463        -0.002055      0.007225     -0.000018
     -9.26637     -0.27635     -3.88278         0.002055      0.007225      0.000018
     -5.61097     -0.05393     -3.07778        -0.005604      0.008168     -0.006960
     -5.97148     -0.05393    -10.07963         0.005604      0.008168      0.006960
     -8.08788      1.84216     -7.11320        -0.004692     -0.001862     -0.016881
     -3.49458     -2.34295     -6.04420         0.004692     -0.001862      0.016881
     -2.25060     -0.07073     -0.34784        -0.007595      0.005313     -0.028734
     -9.33185     -0.07073    -12.80956         0.007595      0.005313      0.028734
 -----------------------------------------------------------------------------------
    total drift:                                0.000332      0.003444     -0.000553
```

The levels, in eV, are:

```
on the mesh  k = 0.0000 0.5000 0.5000  highest filled -0.3125  lowest empty 6.6641
on the mesh  k = 0.0000 0.0000 0.0000  highest filled -0.3325  lowest empty 6.6348
```

The gap is 6.6348 − (-0.3125) = 6.9473 eV.

The table follows the longest of each kind of bond that the unstrained crystal has, which are the contacts within 1.2 times an atom's nearest distance and under 1 Å longer than the sum of the covalent radii, or else under 1.1 times that sum, counting only a cation's distances to anions. Together, the steps are:

| strain (%) | stress (GPa) | energy (meV/atom) | volume (Å³/atom) | space group | gap on the mesh (eV) | longest Hf–F (Å) | longest Pr–F (Å) | longest Tb–F (Å) |
| --- | --- | --- | --- | --- | --- | --- | --- | --- |
| 0.00 | -0.012 | 0.00 | 12.761 | C2 | 7.572 | 2.143 | 2.811 | 2.651 |
| 4.00 | 2.521 | 3.87 | 12.761 | C2 | 7.522 | 2.164 | 2.758 | 2.592 |
| 8.17 | 4.331 | 12.14 | 12.733 | C2 | 7.666 | 2.682 | 2.520 | 2.437 |
| 12.50 | 6.969 | 29.80 | 12.653 | C2 | 7.468 | 2.448 | 2.636 | 2.577 |
| 17.00 | 8.561 | 55.08 | 12.778 | C2 | 7.253 | 2.718 | 2.771 | 2.631 |
| 21.70 | 10.004 | 84.78 | 12.978 | C2 | 6.982 | 3.053 | 2.881 | 2.661 |
| 26.65 | 8.454 | 117.00 | 13.431 | C2 | 6.947 | 3.336 | 2.849 | 3.241 |

In the relaxed steps the other five stresses stay within 0.113 GPa of the unstrained cell's. The first step's rise in stress over its strain is 63.3 GPa, where the elastic tensor, calculated separately, gives 61.8 for a very small one. The work of a step is the mean of stress times volume at its two ends, times its logarithmic strain, summed over the components. Up to step 5 that comes to 85.6 meV per atom, against a rise in energy of 84.8.

The highest stress is 10.00 GPa, at step 5, so the peak lies at a strain between 17.0 and 26.6%. If the curve bends downwards, no step rises by more than the one before it, so the peak is at most 2 × 10.004 − 8.561 = 11.45 GPa. The strength is then 10.00 to 11.45 GPa. At step 6 the bond that has stretched most in proportion, which need not be the longest, is Hf–F, from 2.14 Å at rest to 3.34. By the last relaxed step a new bond has formed, Tb–F, from 2.82 Å at rest to 2.33, so the structure is rearranging and not only stretching. A contact that was no bond at rest counts as a new one once it comes from beyond 1.25 to within 1.15 times its atom's nearest distance at rest, or from beyond 1.5 to within 1.2, if it is then under 1 Å longer than the sum of the covalent radii.

### The shear on (0 0 1) along [0 −1 0]

In Cartesian axes the plane's normal is (0.00, 0.00, 1.00), and the side that it faces slides along (0.00, -1.00, 0.00). Each step adds a strain of 5.3% to the last cell. Step 3, where the stress falls, started without a guess.

Step 1:

```
point 1
DAV:   9    -0.542999480029E+03   -0.14845E-05   -0.14769E-06  3360   0.709E-03
   1 F= -.54299948E+03 E0= -.54299948E+03  d E =-.117918E-10
  in kB      -3.77610    -3.80991    -3.17972    -0.10024    19.87937    -0.21762
  largest force 25.7 meV/Å
point 2
DAV:   7    -0.543000001238E+03   -0.55704E-06   -0.13578E-05  6645   0.291E-02
   1 F= -.54300000E+03 E0= -.54300000E+03  d E =-.266730E-65
  in kB      -3.75525    -3.87531    -3.75994    -0.02222    19.63860     0.00547
  largest force 4.5 meV/Å
```

The last point's cell, positions and forces are:

```
  volume of cell :      460.50
      direct lattice vectors                 reciprocal lattice vectors
     0.079891275 -4.701615417  0.000066546    -0.054056830 -0.213612156 -0.053134966
    -9.970770462  2.520402252  0.011286133    -0.100705474 -0.001710966  0.017823022
    -1.795079313  2.907786031 -9.863601853    -0.000115594 -0.000003399 -0.101362808

 POSITION                                       TOTAL-FORCE (eV/Angst)
 -----------------------------------------------------------------------------------
     -2.56369      0.72496     -5.20106         0.000943      0.001224      0.000486
     -9.78488      2.62586     -3.46793        -0.000710      0.000395      0.000435
     -8.98851     -1.27364     -0.89491        -0.000803      0.000136      0.000519
     -6.70374      1.44354     -3.98655         0.000148      0.000394     -0.000318
     -4.98348      1.51885     -5.86087         0.000792      0.000004     -0.000044
     -7.49144     -0.99198     -3.24519        -0.000425     -0.000654     -0.000095
     -4.11654      1.52027     -3.33190         0.001099     -0.000201     -0.000567
     -6.88414     -0.92645     -5.80536        -0.000011     -0.000922      0.001617
     -1.96249     -1.65071     -3.71499        -0.001310     -0.000509      0.001015
     -9.70151      3.10216     -6.03113         0.003991      0.001370     -0.001687
     -9.84175      1.62526     -8.28321        -0.000161     -0.000374     -0.001017
     -1.82772      0.83044     -1.57672         0.000969     -0.000824      0.000183
     -9.08153      0.60588     -4.61784        -0.000269     -0.000253      0.000675
     -1.85076     -1.89983     -6.37323         0.000959      0.000900      0.000205
     -5.82197     -2.53161     -1.38789        -0.000349      0.000035      0.000094
     -5.12346     -0.13541     -9.49362         0.000756     -0.000367      0.000883
     -4.09488     -0.86591     -6.60015        -0.000530      0.000584     -0.001124
     -3.65748      1.45730     -8.16596        -0.000001      0.000395      0.000030
     -8.11639      1.21021     -1.69471        -0.001326      0.000570     -0.000148
     -2.68435     -0.98630     -8.95378         0.000527     -0.000243      0.000232
    -10.60847      4.05918     -9.07979        -0.000371      0.000260     -0.001145
     -1.18417     -1.44954     -0.75097         0.000714     -0.000420      0.001408
     -7.79214     -0.01052     -8.67134        -0.001596      0.000287     -0.000930
     -3.94444     -0.58194     -1.26716         0.000385     -0.000031      0.000741
     -4.73389     -0.89872     -4.08569        -0.000853     -0.001063     -0.000475
     -7.60333      1.48765     -6.51157        -0.000765     -0.000573      0.000140
     -5.87278      2.42118     -8.43460         0.000070     -0.001221      0.000019
     -6.57741     -0.41052     -0.41650         0.000000      0.000509     -0.001185
     -1.65389      0.34917     -7.37014         0.000046      0.001101      0.000976
    -10.05310      0.06904     -2.50214        -0.001288     -0.000692     -0.001274
     -5.70962      0.19662     -2.43270        -0.000220     -0.000043     -0.000757
     -5.95144      0.29319     -7.42425         0.000676      0.000393      0.000788
     -8.19973      2.47104     -4.84989         0.000270      0.001169     -0.001185
     -3.43660     -2.13520     -4.98812         0.000373     -0.000688      0.000780
     -4.29074      2.72219     -9.78512        -0.000594      0.000230     -0.000099
     -7.43142     -2.26198     -0.08349        -0.001136     -0.000881      0.000825
 -----------------------------------------------------------------------------------
    total drift:                               -0.003764      0.000973      0.010565
```

The levels, in eV, are:

```
on the mesh  k = 0.0000 0.5000 0.5000  highest filled -0.4242  lowest empty 7.1189
```

The gap is 7.1189 − (-0.4242) = 7.5431 eV.

Step 2:

```
point 1
DAV:   9    -0.542566112436E+03   -0.14017E-05   -0.13205E-06  3360   0.954E-03
   1 F= -.54256611E+03 E0= -.54256611E+03  d E =-.263241E-51
  in kB      -3.81157    -3.03143    -3.19699    -0.37148    36.21996    -0.11859
  largest force 34.0 meV/Å
point 2
DAV:   8    -0.542567087609E+03    0.27902E-06   -0.32208E-06  3580   0.110E-02
   1 F= -.54256709E+03 E0= -.54256709E+03  d E =-.838328E-25
  in kB      -3.87642    -3.90418    -3.82835    -0.07991    35.51325    -0.00471
  largest force 5.2 meV/Å
```

The last point's cell, positions and forces are:

```
  volume of cell :      463.16
      direct lattice vectors                 reciprocal lattice vectors
     0.153958648 -4.725610276 -0.000591609    -0.058097759 -0.213497562 -0.064876498
    -9.995460144  2.689028236  0.101930093    -0.100758090 -0.003284761  0.016769726
    -1.756941756  3.478830293 -9.874876476    -0.001036561 -0.000021115 -0.101090103

 POSITION                                       TOTAL-FORCE (eV/Angst)
 -----------------------------------------------------------------------------------
     -2.48277      1.16100     -5.26875         0.000862      0.002280     -0.000446
     -9.75851      2.96030     -3.36051         0.000004     -0.000920      0.001627
     -8.97640     -1.01390     -0.81299        -0.000948      0.000418     -0.000064
     -6.65244      1.71485     -3.92195         0.000335      0.000002      0.000017
     -4.97175      1.88929     -5.85297         0.000696      0.000470     -0.000429
     -7.33290     -0.74221     -3.16840         0.001376     -0.000729      0.001063
     -4.05394      1.87200     -3.36754         0.000886      0.000441     -0.001591
     -6.83581     -0.64743     -5.75723         0.000176     -0.001407      0.001631
     -1.88855     -1.32204     -3.72479         0.001598      0.002749     -0.003025
     -9.67241      3.46764     -5.87075        -0.003148     -0.003736      0.001678
     -9.66757      2.47273     -8.28824         0.000839     -0.000325     -0.001082
     -1.84417      0.83284     -1.49601         0.000948     -0.001962      0.000011
     -9.05674      0.90972     -4.45152        -0.000616      0.001724     -0.000309
     -1.73558     -1.41847     -6.39784         0.000666      0.000285     -0.000876
     -5.76797     -2.37311     -1.33207         0.000097      0.001138      0.001498
     -5.07250      0.34317     -9.40676         0.000003     -0.000342      0.002183
     -4.06156     -0.48484     -6.60516         0.000567     -0.000012     -0.001229
     -3.57028      1.98736     -8.13208         0.000358      0.000283      0.000133
     -8.21481      1.48113     -1.63604        -0.002056     -0.000358     -0.000115
     -2.57973     -0.45165     -8.92784         0.001055     -0.000158      0.000318
    -10.60802      4.91856     -9.00051        -0.002846      0.002481     -0.001065
     -1.22783     -1.47291     -0.70645         0.000137      0.000083      0.000365
     -7.77232      0.62982     -8.69054        -0.002239      0.001545     -0.002325
     -3.92653     -0.53257     -1.23236         0.000186     -0.000765      0.001588
     -4.61882     -0.55984     -4.10555         0.000262      0.000314     -0.000250
     -7.63466      1.77153     -6.39623        -0.001177      0.000057      0.000414
     -5.86147      2.86986     -8.38307        -0.000691     -0.003122     -0.001728
     -6.53382     -0.21035     -0.47756         0.001822     -0.000612     -0.000552
     -1.50637      0.89861     -7.42013        -0.000359      0.001122      0.001528
    -10.12841      0.30494     -2.40276        -0.001209     -0.000421     -0.000560
     -5.56876      0.47135     -2.41827         0.000950     -0.000453      0.000300
     -5.97660      0.64874     -7.35905         0.000680     -0.000405      0.000020
     -8.17634      2.76192     -4.71822         0.000272     -0.000241     -0.000474
     -3.33150     -1.75963     -5.05000         0.000501     -0.000173     -0.000891
     -4.26684      3.25392     -9.70375        -0.000049      0.002101      0.001963
     -7.39260     -2.03334     -0.07996         0.000061     -0.001351      0.000676
 -----------------------------------------------------------------------------------
    total drift:                                0.000356     -0.000597      0.007803
```

The levels, in eV, are:

```
on the mesh  k = 0.0000 0.0000 0.0000  highest filled -0.3463  lowest empty 7.1605
on the mesh  k = 0.0000 0.5000 0.5000  highest filled -0.3470  lowest empty 7.1029
```

The gap is 7.1029 − (-0.3463) = 7.4492 eV.

Step 3:

```
point 1
DAV:   9    -0.541634790531E+03   -0.13166E-05   -0.13654E-06  3360   0.101E-02
   1 F= -.54163479E+03 E0= -.54163479E+03  d E =-.736137E-48
  in kB      -0.58885    -2.84292     4.60091    -5.09740    85.23034    -4.05968
  largest force 625.9 meV/Å
point 2
DAV:  11    -0.541835360136E+03    0.14351E-05   -0.25684E-06  3370   0.142E-02
   1 F= -.54183536E+03 E0= -.54183536E+03  d E =-.222566E-28
  in kB      -2.22917    -2.90376     1.28311    -3.76191    68.43691    -3.05601
  largest force 393.7 meV/Å
point 3
DAV:  11    -0.541935388023E+03    0.16320E-05   -0.25470E-06  3300   0.186E-02
   1 F= -.54193539E+03 E0= -.54193539E+03  d E =-.337851E-26
  in kB      -5.21076    -3.83904    -2.20676    -2.71165    52.73300    -2.01208
  largest force 231.9 meV/Å
point 4
DAV:  12    -0.541964755030E+03   -0.15693E-05   -0.93039E-06  4660   0.177E-02
   1 F= -.54196476E+03 E0= -.54196476E+03  d E =-.773899E-52
  in kB      -2.42175    -2.35386    -5.46749     1.11134    36.93273    -2.06041
  largest force 215.8 meV/Å
point 5
DAV:  10    -0.541975004205E+03   -0.91931E-06   -0.49555E-06  3830   0.213E-02
   1 F= -.54197500E+03 E0= -.54197500E+03  d E =-.190221E-39
  in kB      -5.75752    -4.07067    -4.11516    -0.42737    32.05695     0.58903
  largest force 160.1 meV/Å
point 6
DAV:  13    -0.541975479186E+03   -0.41400E-07   -0.30391E-06  3020   0.232E-02
   1 F= -.54197548E+03 E0= -.54197548E+03  d E =-.325443E-49
  in kB      -4.47847    -3.25424    -4.71588    -0.74136    35.83393     0.01016
  largest force 176.4 meV/Å
point 7
DAV:  10    -0.541979157552E+03   -0.60967E-06   -0.29296E-06  3370   0.145E-02
   1 F= -.54197916E+03 E0= -.54197916E+03  d E =-.422670E-45
  in kB      -2.64910    -4.33481    -3.62734    -0.26086    38.17386    -0.57565
  largest force 128.2 meV/Å
point 8
DAV:   9    -0.541983290750E+03    0.16640E-05   -0.76851E-06  4550   0.231E-02
   1 F= -.54198329E+03 E0= -.54198329E+03  d E =-.921087E-45
  in kB      -2.73031    -1.63759    -2.86011    -0.16619    35.54240    -0.44001
  largest force 109.1 meV/Å
point 9
DAV:  11    -0.541984109349E+03    0.68369E-06   -0.91942E-07  2930   0.142E-02
   1 F= -.54198411E+03 E0= -.54198411E+03  d E =-.186141E-40
  in kB      -4.89220    -4.41027    -4.83843    -0.30399    32.76723     0.12038
  largest force 118.2 meV/Å
point 10
DAV:   8    -0.541986030621E+03    0.17364E-05   -0.79268E-06  4920   0.192E-02
   1 F= -.54198603E+03 E0= -.54198603E+03  d E =-.349350E-39
  in kB      -3.94470    -4.09352    -4.00870    -0.38190    34.05089    -0.05966
  largest force 55.3 meV/Å
point 11
DAV:   9    -0.541985981272E+03    0.75042E-06   -0.14989E-06  3020   0.114E-02
   1 F= -.54198598E+03 E0= -.54198598E+03  d E =-.135218E-43
  in kB      -2.82611    -2.76718    -2.92903    -0.23789    34.76642    -0.16207
  largest force 40.4 meV/Å
point 12
DAV:   8    -0.541987266875E+03   -0.10823E-05   -0.33946E-06  3490   0.120E-02
   1 F= -.54198727E+03 E0= -.54198727E+03  d E =-.113213E-40
  in kB      -4.04413    -3.83897    -4.14518    -0.23509    33.42526    -0.16489
  largest force 16.3 meV/Å
```

The last point's cell, positions and forces are:

```
  volume of cell :      466.06
      direct lattice vectors                 reciprocal lattice vectors
     0.180810343 -4.779085048 -0.002933439    -0.060771155 -0.211496873 -0.077216449
    -9.969115596  2.771057295  0.255965144    -0.100988215 -0.003829987  0.015040829
    -1.620395130  4.060278277 -9.845866878    -0.002607307 -0.000036556 -0.101151435

 POSITION                                       TOTAL-FORCE (eV/Angst)
 -----------------------------------------------------------------------------------
     -2.33769      1.51523     -5.39331         0.000254     -0.001213     -0.008225
     -9.69150      3.23521     -3.17112         0.000113     -0.006198      0.000584
     -8.93331     -0.76703     -0.62028         0.001262      0.002179      0.002080
     -6.56521      1.82251     -3.84805        -0.000152     -0.002508      0.000683
     -4.92702      2.15622     -5.89695        -0.001979     -0.003368     -0.007336
     -7.15204     -0.63703     -3.05114         0.000294     -0.000807      0.000960
     -3.91264      2.02640     -3.44124         0.000641      0.000997     -0.004226
     -6.78346     -0.60134     -5.64561        -0.000542     -0.002604      0.001871
     -1.86907     -1.07079     -3.71059        -0.003905     -0.002008     -0.003844
     -9.57036      3.71038     -5.65754        -0.005333     -0.000386     -0.003833
     -9.24410      3.35689     -8.21914         0.002492      0.002735     -0.000817
     -1.88975      0.97261     -1.34336        -0.001775     -0.002813      0.002191
     -9.05691      1.10374     -4.19096         0.001279     -0.000372     -0.001683
     -1.58512     -1.02641     -6.35150        -0.002134     -0.008507      0.005673
     -5.72852     -2.29833     -1.30909        -0.000836      0.004398      0.000190
     -4.91801      0.88905     -9.17615        -0.000140     -0.002512      0.012154
     -4.02691     -0.20704     -6.52690         0.001080      0.004820     -0.001364
     -3.34534      2.60107     -8.05786        -0.002391      0.005206     -0.005449
     -8.30280      1.71734     -1.48704        -0.002677      0.001252      0.000677
     -2.39879      0.15436     -8.78656         0.004274      0.005200      0.003026
    -10.40484      5.85664     -8.77188         0.002131      0.004375     -0.001363
     -1.19509     -1.34576     -0.63892         0.001874      0.002536     -0.000924
     -7.60531      1.26707     -8.67685         0.006419      0.000730      0.006003
     -3.85043     -0.51075     -1.14452         0.004442      0.000243      0.005057
     -4.53117     -0.44857     -4.07052         0.000163     -0.002040      0.000170
     -7.70888      1.84259     -6.19758        -0.003157      0.000773      0.000051
     -5.77650      3.46037     -8.29572        -0.003289     -0.008943     -0.010950
     -6.41842     -0.06331     -0.51948         0.000577      0.004316     -0.001087
     -1.19383      1.55411     -7.47755        -0.002806     -0.001831      0.005817
    -10.20689      0.45945     -2.21187        -0.000771      0.009072      0.007564
     -5.36601      0.64143     -2.38585         0.005577     -0.010895     -0.010482
     -6.02661      0.77516     -7.19549        -0.005839      0.011585      0.001057
     -8.12939      2.91047     -4.50412        -0.001602      0.002446     -0.001510
     -3.22337     -1.53357     -5.13170         0.001003     -0.004261      0.015733
     -4.12243      3.88176     -9.51890         0.010431      0.003563     -0.009618
     -7.30646     -1.83654     -0.04653        -0.004976     -0.005163      0.001167
 -----------------------------------------------------------------------------------
    total drift:                                0.007481      0.002069      0.003126
```

The levels, in eV, are:

```
on the mesh  k = 0.0000 0.0000 0.5000  highest filled -0.2896  lowest empty 7.2199
on the mesh  k = 0.0000 0.5000 0.0000  highest filled -0.3094  lowest empty 7.1241
```

The gap is 7.1241 − (-0.2896) = 7.4137 eV.

The table follows the longest of each kind of bond that the unstrained crystal has, which are the contacts within 1.2 times an atom's nearest distance and under 1 Å longer than the sum of the covalent radii, or else under 1.1 times that sum, counting only a cation's distances to anions. Together, the steps are:

| strain (%) | stress (GPa) | energy (meV/atom) | volume (Å³/atom) | space group | gap on the mesh (eV) | longest Hf–F (Å) | longest Pr–F (Å) | longest Tb–F (Å) |
| --- | --- | --- | --- | --- | --- | --- | --- | --- |
| 0.00 | 0.000 | 0.00 | 12.761 | C2 | 7.572 | 2.143 | 2.811 | 2.651 |
| 5.35 | 1.964 | 4.24 | 12.792 | P1 | 7.543 | 2.155 | 2.871 | 2.714 |
| 10.74 | 3.551 | 16.26 | 12.865 | P1 | 7.449 | 2.139 | 3.082 | 2.938 |
| 16.27 | 3.343 | 32.37 | 12.946 | P1 | 7.414 | 2.143 | 3.469 | 3.357 |

In the relaxed steps the other five stresses stay within 0.046 GPa of the unstrained cell's. The first step's rise in stress over its strain is 36.7 GPa, where the elastic tensor, calculated separately, gives 37.7 for a very small one. The work of a step is the mean of stress times volume at its two ends, times its logarithmic strain, summed over the components. Up to step 2 that comes to 16.0 meV per atom, against a rise in energy of 16.3.

The highest stress is 3.55 GPa, at step 2, so the peak lies at a strain between 5.3 and 16.3%. If the curve bends downwards, no step rises by more than the one before it, so the peak is at most 2 × 3.551 − 1.964 = 5.14 GPa. The strength is then 3.55 to 5.14 GPa. At step 3 the bond that has stretched most in proportion, which need not be the longest, is Tb–F, from 2.30 Å at rest to 2.91. By the last relaxed step a new bond has formed, Tb–F, from 2.82 Å at rest to 2.41, so the structure is rearranging and not only stretching. A contact that was no bond at rest counts as a new one once it comes from beyond 1.25 to within 1.15 times its atom's nearest distance at rest, or from beyond 1.5 to within 1.2, if it is then under 1 Å longer than the sum of the covalent radii.

### All the loads

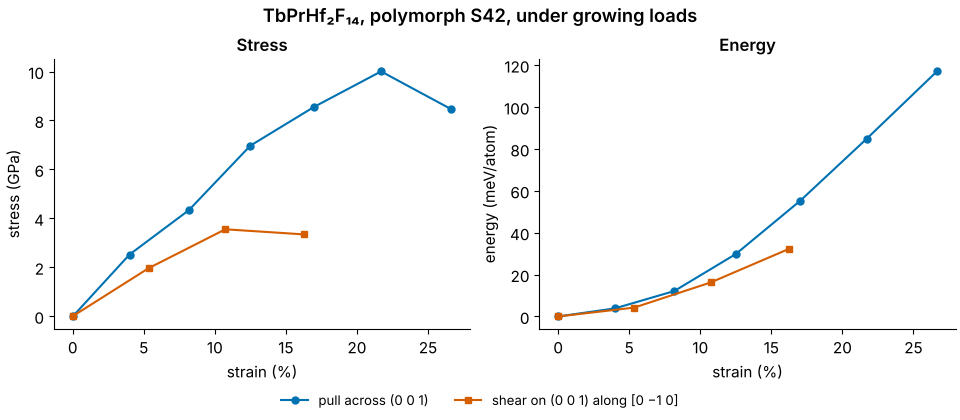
The stress (left) and the energy (right) of polymorph S42 along each load, with the other strains and the atoms relaxed at every step. A curve's peak, which lies near its highest point, is its ideal strength.

In the pull across (0 0 1), step 6 stopped short of the limits, with a force of 30 meV/Å. These strengths are for a perfect crystal at 0 K, with its symmetry kept, and along these loads alone. The weakest direction may be another, and vibrations and flaws would lower them all. Their ranges come from the steps' size alone, and leave out the k-mesh and the functional's error.

## Vibrations at the zone centre, in DFT: polymorph S42 of TbPrHf2F14

### The relaxed cell

Frequencies are curvatures of the energy at its minimum, and a low one moves a lot with a small error in the structure. So the cell and the atoms were relaxed again with the settings that give the forces: r²SCAN+rVV10 in our DFT code, with projector-augmented waves up to 500 eV and a mesh of 5×3×3 k-points through Γ. All the runs here are without spin polarisation or spin–orbit coupling. Our DFT code's steps follow, between which the energy can also shift slightly as the basis follows the cell. The aim was forces under 0.004 eV/Å and stresses under 0.01 GPa.

| Step | Energy above the lowest (meV/atom) | Largest force component (eV/Å) | Pressure (GPa) |
| --- | --- | --- | --- |
| 1 | 0.431 | 0.0842 | 0.244 |
| 2 | 0.279 | 0.0730 | 0.046 |
| 3 | 0.223 | 0.0535 | -0.068 |
| 4 | 0.129 | 0.0459 | -0.137 |
| 5 | 0.069 | 0.0540 | -0.010 |
| 6 | 0.015 | 0.0302 | -0.011 |
| 7 | 0.004 | 0.0144 | -0.006 |
| 8 | 0.002 | 0.0085 | -0.002 |
| 9 | 0.000 | 0.0032 | 0.000 |
| 10 | 0.071 | 0.0032 | 0.006 |

The volume went from 12.801 to 12.724 Å³ per atom. The total energy at rest is -3179.6928 eV per atom, which compares only with runs of the same build and settings. The space group is C2 and the point group 2. The gap on this mesh is 7.62 eV. The primitive cell that it returned, averaged over that symmetry, has these vectors, as rows in Å. They fix the Cartesian axes x, y and z of every tensor below:

```
 0.0000  -4.6637   0.0000
-9.9529   2.3319  -0.0259
-1.7869   2.3319  -9.8727
```

The conventional cell, to whose axes a, b and c the modes' labels refer, is:

```
19.9058   0.0000   0.0517
 0.0000   4.6637   0.0000
-8.1660   0.0000   9.8469
```

| Atom | Fractional coordinates in the primitive cell |
| --- | --- |
| F1 | 0.28834 0.16914 0.52470 |
| F2 | 0.14459 0.92057 0.35416 |
| F3 | 0.80977 0.88844 0.09102 |
| F4 | 0.26633 0.60426 0.40627 |
| F5 | 0.25580 0.39574 0.59373 |
| F6 | 0.78967 0.70348 0.33095 |
| F7 | 0.10155 0.35626 0.33514 |
| F8 | 0.85807 0.58975 0.58887 |
| F9 | 0.68189 0.13546 0.37979 |
| F10 | 0.16663 0.86454 0.62021 |
| F11 | 0.66282 0.84626 0.83661 |
| F12 | 0.97995 0.15374 0.16339 |
| F13 | 0.59450 0.83086 0.47530 |
| F14 | 0.86985 0.07943 0.64584 |
| F15 | 0.93262 0.56582 0.14478 |
| F16 | 0.78235 0.34308 0.96554 |
| F17 | 0.75524 0.29652 0.66905 |
| F18 | 0.32165 0.22084 0.82792 |
| F19 | 0.27289 0.77916 0.17208 |
| F20 | 0.83030 0.11156 0.90898 |
| F21 | 0.21421 0.89713 0.92251 |
| F22 | 0.39456 0.10287 0.07749 |
| F23 | 0.88682 0.62471 0.87528 |
| F24 | 0.38682 0.37529 0.12472 |
| F25 | 0.67945 0.41025 0.41113 |
| F26 | 0.41015 0.64374 0.66486 |
| F27 | 0.22202 0.43418 0.85522 |
| F28 | 0.47374 0.65692 0.03446 |
| Pr1 | 0.42607 0.03785 0.74453 |
| Pr2 | 0.64369 0.96215 0.25547 |
| Tb1 | 0.41426 0.53788 0.24487 |
| Tb2 | 0.63151 0.46212 0.75513 |
| Hf1 | 0.15676 0.73547 0.49721 |
| Hf2 | 0.92409 0.26453 0.50279 |
| Hf3 | 0.15216 0.25044 0.99473 |
| Hf4 | 0.90698 0.74956 0.00527 |

The PAW data sets of Pr and Tb are trivalent ones, with the 4f shell in the core. That fixes the shell's number of electrons, and leaves it with no bands and no magnetic moment in this calculation. So transitions from or to 4f levels are in none of the results, and nor is any coupling of those transitions to the vibrations.

### Displaced cells and force constants

Each atom that symmetry doesn't relate to an earlier one was moved by 0.015 Å, in as many directions as its site's symmetry needs, and in both senses unless symmetry turns one into the other. That takes 108 cells, where there would be 216 without symmetry. Our DFT code returned these energies in eV (at zero smearing) and forces along x, y and z in eV/Å, with the shifts in Å:

```
at rest; energy -114468.941884
F1 0.00069 0.00002 -0.00056
F2 -0.00114 -0.00027 0.00067
F3 0.00028 -0.00031 0.00078
F4 -0.00025 0.00022 -0.00064
F5 0.00026 0.00022 0.00064
F6 -0.00040 -0.00022 0.00001
F7 -0.00014 -0.00018 0.00000
F8 0.00009 0.00016 0.00012
F9 0.00109 -0.00016 0.00088
F10 -0.00109 -0.00016 -0.00088
F11 -0.00004 -0.00012 -0.00016
F12 0.00004 -0.00013 0.00016
F13 -0.00070 0.00002 0.00056
F14 0.00114 -0.00027 -0.00067
F15 0.00014 0.00000 0.00019
F16 0.00080 0.00007 -0.00031
F17 0.00039 -0.00022 -0.00001
F18 0.00052 0.00087 -0.00054
F19 -0.00052 0.00087 0.00054
F20 -0.00028 -0.00032 -0.00079
F21 -0.00017 -0.00023 0.00001
F22 0.00017 -0.00023 -0.00001
F23 -0.00091 -0.00038 -0.00038
F24 0.00092 -0.00037 0.00038
F25 -0.00009 0.00016 -0.00012
F26 0.00014 -0.00017 0.00000
F27 -0.00014 -0.00001 -0.00018
F28 -0.00080 0.00007 0.00031
Pr1 -0.00049 0.00047 0.00092
Pr2 0.00048 0.00046 -0.00092
Tb1 -0.00040 0.00029 -0.00205
Tb2 0.00040 0.00029 0.00206
Hf1 0.00325 -0.00004 -0.00108
Hf2 -0.00324 -0.00003 0.00108
Hf3 -0.00107 -0.00020 0.00119
Hf4 0.00107 -0.00019 -0.00119

F1 moved by 0.00000 -0.01500 0.00000; energy -114468.940873
F1 -0.03065 0.13334 0.00053
F2 -0.00006 -0.00012 0.00110
F3 0.00044 -0.00020 0.00030
F4 0.00192 -0.00058 0.00000
F5 0.01198 0.00265 0.00678
F6 0.00102 0.00016 0.00035
F7 0.00781 0.00216 -0.01101
F8 0.00095 0.00038 0.00044
F9 -0.00225 -0.02218 0.00099
F10 0.00284 0.00057 0.00047
F11 0.00143 -0.00170 -0.00110
F12 -0.00044 -0.00008 -0.00002
F13 -0.00010 -0.00002 0.00079
F14 -0.01239 -0.04311 0.01985
F15 0.00150 -0.00059 -0.00142
F16 0.00033 0.00026 -0.00046
F17 -0.01351 -0.01378 -0.00569
F18 -0.00121 0.00174 -0.00057
F19 0.00021 0.00061 -0.00014
F20 -0.00204 -0.00213 -0.00222
F21 0.00337 0.00367 -0.00380
F22 -0.00023 -0.00019 -0.00029
F23 -0.00007 -0.00038 -0.00026
F24 -0.00044 -0.00036 -0.00119
F25 0.00948 -0.01337 -0.01063
F26 0.00109 -0.00036 0.00020
F27 -0.00058 -0.00027 -0.00012
F28 0.00011 0.00077 -0.00094
Pr1 -0.00130 -0.00277 0.00376
Pr2 0.00101 0.00049 -0.00033
Tb1 -0.00488 0.00000 0.00276
Tb2 0.00067 -0.00232 -0.00083
Hf1 -0.00328 0.00070 -0.00309
Hf2 0.02816 -0.04216 -0.00014
Hf3 0.00208 0.00027 0.00357
Hf4 -0.00294 -0.00111 0.00236

F1 moved by 0.00000 0.01500 0.00000; energy -114468.940830
F1 0.03588 -0.14203 -0.00180
F2 -0.00225 -0.00040 0.00022
F3 0.00012 -0.00044 0.00129
F4 -0.00248 0.00105 -0.00131
F5 -0.01149 -0.00243 -0.00561
F6 -0.00186 -0.00061 -0.00035
F7 -0.00807 -0.00273 0.01112
F8 -0.00081 -0.00006 -0.00021
F9 0.00485 0.02169 0.00138
F10 -0.00518 -0.00087 -0.00227
F11 -0.00161 0.00153 0.00084
F12 0.00052 -0.00018 0.00034
F13 -0.00131 0.00005 0.00032
F14 0.01530 0.04323 -0.02225
F15 -0.00124 0.00060 0.00182
F16 0.00128 -0.00013 -0.00017
F17 0.01396 0.01339 0.00517
F18 0.00230 -0.00004 -0.00046
F19 -0.00126 0.00114 0.00124
F20 0.00157 0.00156 0.00068
F21 -0.00373 -0.00416 0.00385
F22 0.00057 -0.00027 0.00028
F23 -0.00178 -0.00037 -0.00051
F24 0.00232 -0.00038 0.00199
F25 -0.01021 0.01405 0.01086
F26 -0.00083 0.00003 -0.00019
F27 0.00031 0.00026 -0.00026
F28 -0.00172 -0.00065 0.00160
Pr1 0.00035 0.00342 -0.00207
Pr2 -0.00010 0.00049 -0.00151
Tb1 0.00418 0.00050 -0.00699
Tb2 0.00017 0.00284 0.00499
Hf1 0.00998 -0.00079 0.00100
Hf2 -0.03857 0.05063 0.00305
Hf3 -0.00431 -0.00066 -0.00125
Hf4 0.00516 0.00072 -0.00485

F1 moved by -0.01460 0.00342 -0.00004; energy -114468.941087
F1 0.09371 -0.06546 -0.02773
F2 -0.00440 0.00011 -0.00070
F3 -0.00033 -0.00023 0.00120
F4 -0.00493 0.00185 -0.00166
F5 -0.02675 0.00668 -0.01112
F6 -0.00344 -0.00096 -0.00064
F7 -0.01182 0.00412 0.01930
F8 -0.00370 -0.00112 0.00094
F9 0.01095 0.00638 0.00086
F10 -0.01291 0.00033 -0.00217
F11 -0.00357 0.00234 0.00259
F12 0.00156 0.00023 -0.00049
F13 -0.00277 -0.00057 -0.00002
F14 0.01261 -0.00016 -0.00134
F15 -0.00246 0.00088 0.00290
F16 0.00195 -0.00048 -0.00107
F17 -0.00125 -0.00278 -0.01125
F18 0.00487 0.00008 -0.00152
F19 -0.00209 0.00120 0.00138
F20 0.00525 0.00356 0.00246
F21 -0.00471 -0.00447 0.00473
F22 0.00155 -0.00075 -0.00046
F23 -0.00376 -0.00043 -0.00131
F24 0.00305 -0.00035 0.00263
F25 -0.01281 0.00386 0.01049
F26 -0.00351 0.00110 0.00092
F27 0.00044 0.00008 -0.00189
F28 -0.00253 -0.00104 0.00230
Pr1 -0.01443 0.00335 0.00992
Pr2 0.00127 0.00124 0.00234
Tb1 0.00868 0.00058 -0.01091
Tb2 0.00771 0.00268 0.01078
Hf1 0.02142 -0.00169 0.00197
Hf2 -0.05304 0.04028 0.00298
Hf3 -0.00891 -0.00090 0.00085
Hf4 0.00911 0.00048 -0.00727

F1 moved by 0.01460 -0.00342 0.00004; energy -114468.941121
F1 -0.09027 0.06205 0.02653
F2 0.00215 -0.00065 0.00208
F3 0.00088 -0.00040 0.00037
F4 0.00444 -0.00141 0.00040
F5 0.02631 -0.00592 0.01199
F6 0.00264 0.00053 0.00067
F7 0.01139 -0.00435 -0.01886
F8 0.00389 0.00146 -0.00071
F9 -0.00881 -0.00679 0.00091
F10 0.01094 -0.00064 0.00033
F11 0.00344 -0.00256 -0.00289
F12 -0.00150 -0.00048 0.00080
F13 0.00137 0.00059 0.00116
F14 -0.01046 -0.00074 0.00012
F15 0.00275 -0.00087 -0.00252
F16 -0.00034 0.00061 0.00044
F17 0.00214 0.00234 0.01120
F18 -0.00382 0.00165 0.00046
F19 0.00105 0.00053 -0.00029
F20 -0.00583 -0.00422 -0.00404
F21 0.00438 0.00401 -0.00469
F22 -0.00122 0.00029 0.00043
F23 0.00192 -0.00032 0.00055
F24 -0.00120 -0.00039 -0.00187
F25 0.01255 -0.00357 -0.01069
F26 0.00379 -0.00145 -0.00093
F27 -0.00071 -0.00009 0.00151
F28 0.00094 0.00118 -0.00167
Pr1 0.01362 -0.00247 -0.00868
Pr2 -0.00023 -0.00032 -0.00419
Tb1 -0.00950 0.00001 0.00680
Tb2 -0.00697 -0.00204 -0.00660
Hf1 -0.01498 0.00163 -0.00419
Hf2 0.04545 -0.03687 -0.00033
Hf3 0.00675 0.00051 0.00153
Hf4 -0.00696 -0.00088 0.00487

F1 moved by -0.00260 0.00340 -0.01438; energy -114468.941084
F1 -0.00422 -0.03547 0.10444
F2 -0.00495 0.00010 0.00096
F3 -0.00102 0.00081 -0.00181
F4 0.00084 -0.00031 0.00053
F5 -0.00963 0.00496 0.00346
F6 -0.00040 -0.00007 0.00031
F7 0.01520 -0.00710 -0.01027
F8 -0.00069 -0.00044 0.00152
F9 -0.00184 0.00513 -0.00395
F10 0.00253 -0.00012 0.00385
F11 0.00596 -0.00472 -0.00420
F12 0.00046 0.00100 -0.00449
F13 -0.00171 -0.00030 0.00187
F14 0.00797 0.02541 -0.00341
F15 0.00206 -0.00063 -0.00219
F16 0.00048 -0.00029 -0.00171
F17 -0.00654 -0.00909 0.00128
F18 -0.00357 0.00290 -0.00509
F19 -0.00131 -0.00013 -0.00166
F20 -0.00462 -0.00335 -0.00518
F21 0.00403 0.00412 -0.00536
F22 0.00055 -0.00094 -0.00292
F23 -0.00032 -0.00051 -0.00083
F24 -0.00032 -0.00054 -0.00249
F25 0.00110 0.00462 0.00125
F26 -0.00056 0.00044 0.00151
F27 -0.00050 0.00019 -0.00111
F28 0.00031 0.00098 -0.00163
Pr1 0.01429 -0.00668 -0.05120
Pr2 0.00857 0.00081 0.00704
Tb1 -0.00672 -0.00123 0.00274
Tb2 0.00387 0.00102 0.00214
Hf1 0.00512 0.00067 -0.00796
Hf2 -0.02352 0.02024 -0.03716
Hf3 0.00275 -0.00078 0.01364
Hf4 -0.00367 -0.00071 0.00808

F1 moved by 0.00260 -0.00340 0.01438; energy -114468.941079
F1 0.00413 0.03612 -0.10345
F2 0.00272 -0.00064 0.00038
F3 0.00157 -0.00143 0.00336
F4 -0.00132 0.00075 -0.00181
F5 0.01010 -0.00449 -0.00205
F6 -0.00038 -0.00037 -0.00029
F7 -0.01568 0.00692 0.01029
F8 0.00089 0.00077 -0.00129
F9 0.00400 -0.00574 0.00572
F10 -0.00469 -0.00019 -0.00557
F11 -0.00592 0.00436 0.00383
F12 -0.00039 -0.00125 0.00481
F13 0.00032 0.00034 -0.00076
F14 -0.00548 -0.02539 0.00212
F15 -0.00175 0.00062 0.00254
F16 0.00111 0.00043 0.00110
F17 0.00726 0.00848 -0.00118
F18 0.00452 -0.00114 0.00397
F19 0.00028 0.00185 0.00271
F20 0.00402 0.00268 0.00358
F21 -0.00433 -0.00451 0.00532
F22 -0.00022 0.00048 0.00289
F23 -0.00147 -0.00024 0.00009
F24 0.00214 -0.00020 0.00323
F25 -0.00119 -0.00439 -0.00166
F26 0.00086 -0.00079 -0.00150
F27 0.00020 -0.00020 0.00076
F28 -0.00189 -0.00083 0.00224
Pr1 -0.01374 0.00683 0.05023
Pr2 -0.00762 0.00009 -0.00884
Tb1 0.00586 0.00182 -0.00674
Tb2 -0.00313 -0.00045 0.00186
Hf1 0.00130 -0.00074 0.00581
Hf2 0.01703 -0.02028 0.03994
Hf3 -0.00481 0.00038 -0.01125
Hf4 0.00570 0.00033 -0.01037

F2 moved by 0.00000 -0.01500 0.00000; energy -114468.941085
F1 0.00113 0.00015 -0.00022
F2 0.00082 0.10663 0.03745
F3 -0.00048 0.00004 -0.00111
F4 0.00161 -0.00016 -0.00005
F5 0.00064 0.00024 0.00061
F6 -0.02061 -0.00488 -0.00099
F7 -0.00022 -0.00045 0.00042
F8 0.00324 0.00352 -0.00170
F9 -0.00122 -0.00423 0.00108
F10 -0.00247 0.00212 0.00211
F11 -0.00025 -0.00004 -0.00040
F12 0.00089 0.00015 -0.00158
F13 0.00950 -0.04351 -0.01808
F14 0.00096 -0.00048 -0.00083
F15 0.00036 0.00012 -0.00002
F16 0.00129 -0.00033 -0.00090
F17 0.00066 -0.00015 -0.00013
F18 0.00057 0.00106 -0.00120
F19 0.00152 -0.00164 0.00527
F20 -0.00049 -0.00049 -0.00130
F21 -0.00050 -0.00028 0.00008
F22 0.00413 -0.00232 -0.00456
F23 -0.00109 -0.00035 -0.00077
F24 0.00131 -0.00029 0.00052
F25 -0.00032 0.00029 0.00024
F26 0.00032 -0.00013 0.00078
F27 0.00035 0.00018 -0.00079
F28 -0.00066 -0.00021 0.00023
Pr1 0.00016 0.00013 0.00189
Pr2 0.00442 -0.03644 -0.01835
Tb1 -0.00014 0.00220 -0.00230
Tb2 -0.00101 -0.00017 0.00415
Hf1 0.00010 -0.01975 -0.00252
Hf2 -0.00340 0.00061 0.00097
Hf3 -0.00305 0.00054 0.00317
Hf4 0.00192 -0.00169 -0.00117

F2 moved by 0.00000 0.01500 0.00000; energy -114468.941072
F1 0.00029 -0.00012 -0.00091
F2 -0.00326 -0.10823 -0.03759
F3 0.00119 -0.00081 0.00281
F4 -0.00221 0.00069 -0.00134
F5 -0.00017 0.00019 0.00065
F6 0.01997 0.00419 0.00094
F7 -0.00008 0.00009 -0.00043
F8 -0.00314 -0.00332 0.00200
F9 0.00313 0.00390 0.00054
F10 0.00037 -0.00252 -0.00358
F11 0.00017 -0.00019 0.00013
F12 -0.00097 -0.00053 0.00199
F13 -0.01024 0.04283 0.01811
F14 0.00134 -0.00006 -0.00052
F15 -0.00005 -0.00012 0.00037
F16 0.00027 0.00050 0.00032
F17 0.00011 -0.00028 0.00010
F18 0.00046 0.00065 0.00019
F19 -0.00235 0.00346 -0.00411
F20 -0.00004 -0.00011 -0.00023
F21 0.00018 -0.00018 -0.00002
F22 -0.00403 0.00200 0.00481
F23 -0.00071 -0.00040 0.00006
F24 0.00048 -0.00045 0.00022
F25 0.00010 0.00004 -0.00050
F26 -0.00010 -0.00002 -0.00056
F27 -0.00068 -0.00020 0.00047
F28 -0.00091 0.00035 0.00040
Pr1 -0.00126 0.00079 -0.00020
Pr2 -0.00393 0.03965 0.01855
Tb1 -0.00058 -0.00162 -0.00169
Tb2 0.00194 0.00074 -0.00018
Hf1 0.00651 0.01947 0.00018
Hf2 -0.00296 -0.00064 0.00130
Hf3 0.00108 -0.00099 -0.00098
Hf4 0.00008 0.00130 -0.00133

F2 moved by -0.01460 0.00342 -0.00004; energy -114468.941059
F1 -0.00244 0.00105 -0.00376
F2 0.10816 -0.02270 -0.04963
F3 0.00564 -0.00304 0.00295
F4 -0.00593 0.00326 -0.00400
F5 -0.00403 -0.00132 -0.00068
F6 -0.02739 -0.01955 -0.00801
F7 -0.00377 -0.00130 0.00096
F8 -0.00731 -0.00795 0.00549
F9 -0.00725 -0.00349 -0.00370
F10 0.00962 -0.00154 0.00157
F11 0.00145 -0.00040 0.00007
F12 -0.00711 0.00061 0.01097
F13 0.00530 0.02315 0.00679
F14 0.00155 -0.00003 -0.00202
F15 -0.00024 0.00003 -0.00086
F16 -0.00138 0.00144 0.00234
F17 -0.00184 0.00036 -0.00085
F18 0.00002 0.00012 0.00113
F19 0.00093 0.00435 -0.00545
F20 0.00045 0.00020 0.00088
F21 0.00155 0.00035 -0.00041
F22 -0.00290 0.00069 0.00464
F23 -0.00009 -0.00029 0.00132
F24 -0.00290 -0.00033 -0.00067
F25 -0.00420 0.00162 0.00110
F26 -0.00377 0.00870 0.01130
F27 -0.00280 -0.00078 0.00241
F28 -0.00046 0.00064 -0.00036
Pr1 -0.00513 0.00031 0.00243
Pr2 -0.02303 0.00848 0.00256
Tb1 0.01064 0.00106 0.00347
Tb2 0.00967 0.00033 -0.00535
Hf1 -0.05604 0.00476 0.02686
Hf2 0.01188 -0.00048 0.00697
Hf3 0.00767 0.00081 -0.01008
Hf4 -0.00454 0.00088 -0.00040

F2 moved by 0.01460 -0.00342 0.00004; energy -114468.941009
F1 0.00380 -0.00101 0.00259
F2 -0.11448 0.02210 0.05459
F3 -0.00519 0.00242 -0.00151
F4 0.00548 -0.00285 0.00274
F5 0.00456 0.00177 0.00195
F6 0.02729 0.01976 0.00820
F7 0.00350 0.00095 -0.00095
F8 0.00759 0.00842 -0.00529
F9 0.00942 0.00314 0.00548
F10 -0.01189 0.00122 -0.00318
F11 -0.00154 0.00015 -0.00040
F12 0.00711 -0.00079 -0.01048
F13 -0.00696 -0.02338 -0.00574
F14 0.00075 -0.00050 0.00067
F15 0.00051 -0.00003 0.00125
F16 0.00299 -0.00131 -0.00298
F17 0.00265 -0.00079 0.00082
F18 0.00103 0.00162 -0.00222
F19 -0.00194 -0.00267 0.00664
F20 -0.00099 -0.00083 -0.00247
F21 -0.00188 -0.00079 0.00042
F22 0.00332 -0.00120 -0.00475
F23 -0.00177 -0.00046 -0.00212
F24 0.00475 -0.00042 0.00144
F25 0.00402 -0.00129 -0.00133
F26 0.00411 -0.00923 -0.01147
F27 0.00253 0.00078 -0.00280
F28 -0.00116 -0.00051 0.00100
Pr1 0.00409 0.00062 -0.00055
Pr2 0.02387 -0.00757 -0.00424
Tb1 -0.01143 -0.00048 -0.00766
Tb2 -0.00893 0.00025 0.00954
Hf1 0.06627 -0.00501 -0.03299
Hf2 -0.01840 0.00038 -0.00480
Hf3 -0.00990 -0.00116 0.01248
Hf4 0.00683 -0.00130 -0.00190

F2 moved by -0.00260 0.00340 -0.01438; energy -114468.941316
F1 -0.00122 0.00060 -0.00057
F2 -0.02556 0.01203 0.08605
F3 -0.00759 -0.00099 -0.01045
F4 0.00448 -0.00389 0.00612
F5 0.00156 0.00076 0.00095
F6 -0.00538 -0.00229 0.00985
F7 -0.00001 -0.00059 0.00155
F8 0.00524 0.00595 -0.00373
F9 0.00448 0.00016 0.00565
F10 -0.00349 0.00149 -0.02768
F11 0.00039 -0.00160 -0.00464
F12 0.00716 -0.00013 -0.00599
F13 0.00255 -0.00788 0.00642
F14 -0.00012 -0.00004 -0.00072
F15 -0.00107 -0.00014 0.00085
F16 0.00224 -0.00102 -0.00264
F17 0.00075 -0.00038 -0.00030
F18 0.00003 0.00199 -0.00307
F19 -0.00990 0.00406 -0.00639
F20 -0.00108 -0.00145 -0.00364
F21 0.00039 0.00079 -0.00350
F22 0.00337 -0.00080 -0.00417
F23 -0.00321 -0.00013 -0.00384
F24 0.00239 -0.00028 0.00070
F25 -0.00008 0.00057 0.00118
F26 0.00279 -0.00537 -0.00790
F27 0.00160 0.00069 -0.00259
F28 -0.00237 0.00021 -0.00032
Pr1 0.00647 0.00205 0.01119
Pr2 0.00078 -0.00556 -0.02054
Tb1 0.00095 0.00045 -0.00805
Tb2 -0.00478 0.00049 0.00929
Hf1 0.01961 0.00300 -0.03920
Hf2 -0.00391 -0.00155 -0.00357
Hf3 -0.00792 -0.00023 0.01153
Hf4 0.01048 -0.00098 0.01215

F2 moved by 0.00260 -0.00340 0.01438; energy -114468.941335
F1 0.00259 -0.00056 -0.00054
F2 0.02171 -0.01194 -0.08355
F3 0.00826 0.00048 0.01226
F4 -0.00497 0.00430 -0.00735
F5 -0.00104 -0.00031 0.00033
F6 0.00428 0.00174 -0.00992
F7 -0.00026 0.00024 -0.00155
F8 -0.00507 -0.00561 0.00396
F9 -0.00225 -0.00044 -0.00386
F10 0.00135 -0.00172 0.02499
F11 -0.00047 0.00135 0.00433
F12 -0.00713 -0.00009 0.00629
F13 -0.00397 0.00811 -0.00508
F14 0.00239 -0.00050 -0.00060
F15 0.00138 0.00014 -0.00050
F16 -0.00065 0.00116 0.00202
F17 0.00003 -0.00006 0.00028
F18 0.00100 -0.00026 0.00199
F19 0.00905 -0.00247 0.00760
F20 0.00052 0.00081 0.00205
F21 -0.00073 -0.00124 0.00352
F22 -0.00302 0.00031 0.00411
F23 0.00140 -0.00063 0.00309
F24 -0.00055 -0.00046 0.00005
F25 -0.00011 -0.00024 -0.00142
F26 -0.00252 0.00506 0.00792
F27 -0.00188 -0.00070 0.00222
F28 0.00080 -0.00008 0.00094
Pr1 -0.00735 -0.00109 -0.00935
Pr2 0.00010 0.00593 0.01891
Tb1 -0.00173 0.00016 0.00400
Tb2 0.00557 0.00008 -0.00521
Hf1 -0.01147 -0.00338 0.03606
Hf2 -0.00261 0.00147 0.00568
Hf3 0.00580 -0.00017 -0.00913
Hf4 -0.00844 0.00060 -0.01453

F3 moved by 0.00000 -0.01500 0.00000; energy -114468.941016
F1 0.00080 0.00014 0.00061
F2 -0.00383 0.00016 0.00051
F3 -0.08193 0.11620 -0.05913
F4 -0.00102 0.00055 -0.00144
F5 0.00159 0.00130 0.00188
F6 -0.00348 0.00080 0.00129
F7 0.00110 0.00032 -0.00066
F8 -0.00067 -0.00052 0.00172
F9 0.01033 -0.00015 0.00615
F10 -0.00067 -0.00025 0.00088
F11 -0.00330 0.00463 0.00402
F12 0.00361 0.00274 -0.00271
F13 -0.00425 -0.00182 0.00476
F14 0.00066 -0.00046 0.00063
F15 0.00324 -0.00081 -0.00488
F16 0.00233 -0.00076 -0.00125
F17 0.00099 -0.00078 0.00067
F18 0.00047 0.00138 -0.00141
F19 0.00214 -0.04166 -0.01258
F20 0.00003 0.00150 -0.00249
F21 -0.00478 -0.01630 0.00723
F22 0.00200 -0.00522 -0.00364
F23 0.01555 -0.00349 0.01534
F24 0.00256 -0.00018 0.00052
F25 0.00080 -0.00031 -0.00074
F26 -0.00047 0.00065 0.00218
F27 0.00141 0.00006 -0.00095
F28 -0.00812 0.00210 -0.00333
Pr1 0.00356 0.00131 -0.00153
Pr2 0.01683 -0.01785 0.02553
Tb1 -0.00158 0.00202 0.00183
Tb2 -0.00497 -0.00106 -0.00178
Hf1 0.00758 0.00078 -0.00616
Hf2 -0.00801 -0.00126 -0.00273
Hf3 -0.00597 -0.00044 0.00649
Hf4 0.05544 -0.04333 0.02517

F3 moved by 0.00000 0.01500 0.00000; energy -114468.941009
F1 0.00058 -0.00010 -0.00174
F2 0.00157 -0.00069 0.00086
F3 0.07985 -0.11623 0.06090
F4 0.00052 -0.00010 0.00015
F5 -0.00109 -0.00086 -0.00062
F6 0.00264 -0.00127 -0.00116
F7 -0.00138 -0.00068 0.00067
F8 0.00085 0.00085 -0.00149
F9 -0.00830 -0.00015 -0.00445
F10 -0.00151 -0.00007 -0.00266
F11 0.00316 -0.00486 -0.00451
F12 -0.00352 -0.00303 0.00307
F13 0.00290 0.00188 -0.00370
F14 0.00163 -0.00008 -0.00199
F15 -0.00294 0.00082 0.00526
F16 -0.00073 0.00090 0.00063
F17 -0.00020 0.00035 -0.00070
F18 0.00056 0.00036 0.00034
F19 -0.00241 0.04300 0.01311
F20 -0.00047 -0.00213 0.00083
F21 0.00452 0.01575 -0.00686
F22 -0.00179 0.00481 0.00367
F23 -0.01732 0.00261 -0.01601
F24 -0.00072 -0.00056 0.00025
F25 -0.00101 0.00065 0.00050
F26 0.00075 -0.00099 -0.00219
F27 -0.00170 -0.00007 0.00058
F28 0.00643 -0.00205 0.00395
Pr1 -0.00455 -0.00031 0.00341
Pr2 -0.01668 0.01944 -0.02874
Tb1 0.00078 -0.00139 -0.00598
Tb2 0.00577 0.00163 0.00590
Hf1 -0.00112 -0.00090 0.00399
Hf2 0.00158 0.00120 0.00494
Hf3 0.00380 -0.00001 -0.00416
Hf4 -0.05049 0.04227 -0.02605

F3 moved by -0.01460 0.00342 -0.00004; energy -114468.940402
F1 0.00010 0.00014 -0.00202
F2 0.00476 -0.00117 -0.00847
F3 0.17677 -0.10307 0.08158
F4 0.00157 -0.00072 0.00152
F5 -0.00203 -0.00137 -0.00086
F6 0.00299 -0.00012 0.00802
F7 -0.00349 -0.00149 0.00165
F8 0.00101 0.00121 -0.00160
F9 -0.00935 -0.00071 -0.00546
F10 -0.00061 -0.00009 -0.00370
F11 0.00717 -0.00537 -0.01523
F12 -0.01455 -0.00320 0.00272
F13 0.00530 0.00220 -0.00618
F14 0.00193 -0.00001 -0.00197
F15 -0.00584 0.00240 0.00812
F16 -0.00378 0.00242 0.00208
F17 -0.00107 0.00047 0.00002
F18 0.00005 -0.00058 0.00239
F19 0.00761 0.02417 0.01598
F20 -0.01067 -0.00098 0.01276
F21 0.01342 0.01038 -0.00594
F22 -0.00708 0.00324 0.00547
F23 -0.02747 0.00076 -0.02374
F24 -0.00648 -0.00100 -0.00154
F25 -0.00270 0.00166 0.00194
F26 0.00069 -0.00152 -0.00354
F27 -0.00480 -0.00055 0.00196
F28 -0.02219 -0.01218 -0.00006
Pr1 -0.01122 -0.00063 0.00177
Pr2 -0.02158 0.01468 -0.01590
Tb1 0.00843 0.00054 -0.01556
Tb2 0.01237 0.00229 0.00710
Hf1 -0.00898 -0.00230 0.00641
Hf2 0.00537 0.00125 0.00466
Hf3 0.02190 0.00242 -0.01112
Hf4 -0.10757 0.06683 -0.04326

F3 moved by 0.01460 -0.00342 0.00004; energy -114468.940369
F1 0.00129 -0.00011 0.00088
F2 -0.00698 0.00067 0.00990
F3 -0.18389 0.10788 -0.08478
F4 -0.00210 0.00117 -0.00279
F5 0.00256 0.00183 0.00216
F6 -0.00388 -0.00030 -0.00791
F7 0.00322 0.00114 -0.00165
F8 -0.00085 -0.00090 0.00188
F9 0.01153 0.00039 0.00725
F10 -0.00157 -0.00023 0.00194
F11 -0.00746 0.00522 0.01489
F12 0.01428 0.00291 -0.00246
F13 -0.00664 -0.00216 0.00725
F14 0.00036 -0.00053 0.00062
F15 0.00617 -0.00243 -0.00787
F16 0.00541 -0.00229 -0.00270
F17 0.00187 -0.00091 -0.00003
F18 0.00102 0.00231 -0.00345
F19 -0.00889 -0.02287 -0.01505
F20 0.00997 0.00033 -0.01401
F21 -0.01398 -0.01090 0.00589
F22 0.00742 -0.00365 -0.00548
F23 0.02620 -0.00152 0.02342
F24 0.00832 0.00025 0.00230
F25 0.00250 -0.00132 -0.00218
F26 -0.00043 0.00120 0.00359
F27 0.00454 0.00053 -0.00233
F28 0.02110 0.01270 0.00077
Pr1 0.01018 0.00159 0.00020
Pr2 0.02176 -0.01272 0.01253
Tb1 -0.00905 0.00006 0.01156
Tb2 -0.01168 -0.00174 -0.00311
Hf1 0.01549 0.00217 -0.00876
Hf2 -0.01187 -0.00132 -0.00249
Hf3 -0.02419 -0.00278 0.01343
Hf4 0.11829 -0.07367 0.04660

F3 moved by -0.00260 0.00340 -0.01438; energy -114468.940535
F1 0.00087 -0.00045 -0.00380
F2 0.00222 -0.00243 -0.01320
F3 0.11395 -0.09811 0.14306
F4 0.00195 -0.00059 0.00021
F5 -0.00149 -0.00144 -0.00165
F6 0.01011 -0.00024 -0.00951
F7 -0.00190 -0.00082 0.00066
F8 0.00223 0.00202 -0.00402
F9 -0.01336 -0.00089 -0.00816
F10 -0.00406 0.00011 -0.00714
F11 -0.00342 -0.00356 -0.02703
F12 -0.01038 -0.00437 0.00702
F13 0.00396 0.00216 -0.00669
F14 0.00291 0.00033 -0.00441
F15 -0.00482 0.00171 0.01030
F16 -0.00123 0.00127 0.00156
F17 0.00012 0.00079 -0.00186
F18 0.00179 0.00004 0.00123
F19 0.01261 0.01368 0.01512
F20 0.01062 0.00083 -0.00252
F21 0.00541 0.01121 -0.00899
F22 -0.00501 0.00446 0.00850
F23 -0.02047 0.00067 -0.01967
F24 -0.00165 -0.00078 0.00134
F25 -0.00079 0.00066 0.00040
F26 0.00126 -0.00234 -0.00554
F27 -0.00259 -0.00014 0.00076
F28 -0.01158 -0.00815 0.00756
Pr1 -0.01128 0.00253 0.01455
Pr2 -0.02306 0.03547 -0.04715
Tb1 -0.00282 -0.00132 -0.01431
Tb2 0.00725 0.00176 0.00959
Hf1 -0.00595 0.00039 0.01835
Hf2 0.00309 0.00203 0.01002
Hf3 0.00536 -0.00133 -0.01413
Hf4 -0.05982 0.04484 -0.05047

F3 moved by 0.00260 -0.00340 0.01438; energy -114468.940563
F1 0.00051 0.00049 0.00265
F2 -0.00446 0.00182 0.01425
F3 -0.11645 0.09769 -0.14047
F4 -0.00243 0.00102 -0.00145
F5 0.00198 0.00186 0.00290
F6 -0.01066 -0.00020 0.00942
F7 0.00160 0.00044 -0.00063
F8 -0.00203 -0.00167 0.00423
F9 0.01526 0.00055 0.00977
F10 0.00186 -0.00043 0.00533
F11 0.00360 0.00336 0.02750
F12 0.01038 0.00404 -0.00657
F13 -0.00528 -0.00209 0.00773
F14 -0.00063 -0.00086 0.00303
F15 0.00512 -0.00168 -0.01002
F16 0.00284 -0.00114 -0.00219
F17 0.00067 -0.00122 0.00181
F18 -0.00075 0.00170 -0.00233
F19 -0.01371 -0.01156 -0.01381
F20 -0.01122 -0.00144 0.00093
F21 -0.00579 -0.01195 0.00907
F22 0.00537 -0.00484 -0.00841
F23 0.01861 -0.00143 0.01900
F24 0.00349 0.00004 -0.00056
F25 0.00058 -0.00031 -0.00062
F26 -0.00095 0.00199 0.00551
F27 0.00231 0.00014 -0.00115
F28 0.00979 0.00827 -0.00707
Pr1 0.01037 -0.00158 -0.01248
Pr2 0.02163 -0.03150 0.04189
Tb1 0.00217 0.00191 0.01004
Tb2 -0.00649 -0.00119 -0.00541
Hf1 0.01226 -0.00049 -0.02048
Hf2 -0.00944 -0.00207 -0.00777
Hf3 -0.00767 0.00091 0.01645
Hf4 0.06757 -0.04861 0.04989

F4 moved by 0.00000 -0.01500 0.00000; energy -114468.940942
F1 0.00218 -0.00079 -0.00158
F2 0.00191 -0.00070 -0.00425
F3 -0.00062 0.00001 0.00019
F4 -0.07964 0.12529 -0.06742
F5 -0.00010 0.00258 -0.00090
F6 -0.00223 -0.04972 -0.01144
F7 0.00376 0.00344 -0.00295
F8 -0.00475 -0.01176 0.00550
F9 0.00276 0.00007 0.00089
F10 0.01765 -0.00395 0.01498
F11 -0.00070 0.00066 0.00214
F12 0.00129 0.00034 -0.00032
F13 -0.00770 0.00260 -0.00368
F14 0.00272 -0.00024 -0.00152
F15 -0.00213 0.00132 0.00024
F16 0.00082 0.00026 0.00091
F17 0.00004 0.00035 -0.00097
F18 0.00114 0.00025 0.00018
F19 -0.00401 0.00266 0.00246
F20 0.00111 0.00077 0.00043
F21 -0.00108 -0.00090 0.00166
F22 0.00110 -0.00068 -0.00049
F23 -0.00036 -0.00047 0.00157
F24 0.01081 -0.00079 0.00630
F25 0.00221 -0.00715 -0.00414
F26 -0.00302 0.00452 0.00471
F27 -0.00069 -0.00034 0.00127
F28 -0.00458 -0.00211 0.00523
Pr1 -0.00597 -0.00076 -0.00286
Pr2 -0.00031 0.00152 0.00301
Tb1 0.01525 -0.01961 0.02445
Tb2 0.00458 0.00086 -0.00080
Hf1 0.05652 -0.04656 0.02995
Hf2 -0.00747 -0.00036 0.00731
Hf3 -0.00581 -0.00130 -0.00315
Hf4 0.00532 0.00069 -0.00693

F4 moved by 0.00000 0.01500 0.00000; energy -114468.940945
F1 -0.00080 0.00083 0.00045
F2 -0.00420 0.00014 0.00560
F3 0.00117 -0.00064 0.00139
F4 0.08204 -0.12556 0.06601
F5 0.00047 -0.00213 0.00229
F6 0.00063 0.04955 0.01208
F7 -0.00410 -0.00375 0.00291
F8 0.00488 0.01214 -0.00551
F9 -0.00059 -0.00039 0.00086
F10 -0.01996 0.00377 -0.01688
F11 0.00062 -0.00091 -0.00246
F12 -0.00121 -0.00059 0.00063
F13 0.00641 -0.00248 0.00483
F14 -0.00044 -0.00029 0.00018
F15 0.00241 -0.00132 0.00009
F16 0.00078 -0.00012 -0.00153
F17 0.00074 -0.00078 0.00094
F18 -0.00011 0.00147 -0.00124
F19 0.00303 -0.00088 -0.00153
F20 -0.00165 -0.00139 -0.00200
F21 0.00075 0.00045 -0.00165
F22 -0.00076 0.00021 0.00046
F23 -0.00147 -0.00028 -0.00232
F24 -0.00883 0.00002 -0.00547
F25 -0.00222 0.00741 0.00384
F26 0.00336 -0.00490 -0.00456
F27 0.00040 0.00032 -0.00162
F28 0.00293 0.00222 -0.00454
Pr1 0.00501 0.00171 0.00471
Pr2 0.00127 -0.00065 -0.00481
Tb1 -0.01519 0.01949 -0.02705
Tb2 -0.00378 -0.00035 0.00487
Hf1 -0.05309 0.04744 -0.03395
Hf2 0.00104 0.00037 -0.00511
Hf3 0.00362 0.00089 0.00548
Hf4 -0.00316 -0.00103 0.00457

F4 moved by -0.01460 0.00342 -0.00004; energy -114468.940346
F1 -0.00385 0.00235 0.00203
F2 -0.00715 0.00170 0.00806
F3 0.00215 -0.00114 0.00266
F4 0.18628 -0.10999 0.08763
F5 -0.01000 -0.00002 0.01706
F6 0.00940 0.02355 0.01512
F7 -0.02091 -0.00377 0.00082
F8 0.01277 0.00934 -0.00569
F9 -0.00619 -0.00097 -0.00090
F10 -0.02920 0.00168 -0.02287
F11 0.00050 -0.00128 -0.00362
F12 -0.00336 -0.00133 0.00135
F13 -0.02322 -0.01219 -0.00153
F14 -0.00344 -0.00067 0.00170
F15 0.00507 -0.00250 -0.00868
F16 0.00045 0.00009 -0.00182
F17 0.00068 -0.00173 0.00310
F18 -0.00099 0.00157 -0.00034
F19 0.00284 0.00049 0.00994
F20 -0.00259 -0.00187 -0.00217
F21 0.00080 0.00067 -0.00140
F22 -0.00251 0.00122 0.00186
F23 -0.00053 -0.00033 -0.00318
F24 -0.00961 -0.00053 -0.00657
F25 -0.00727 0.00429 0.00494
F26 0.00720 -0.00563 -0.01401
F27 0.00088 0.00044 -0.00176
F28 0.00527 0.00260 -0.00702
Pr1 0.01151 0.00211 0.00533
Pr2 0.00978 0.00119 -0.01364
Tb1 -0.02266 0.01292 -0.01403
Tb2 -0.01085 -0.00090 0.00346
Hf1 -0.10628 0.07646 -0.05428
Hf2 0.01862 0.00372 -0.01353
Hf3 0.00713 0.00084 0.00554
Hf4 -0.01074 -0.00239 0.00643

F4 moved by 0.01460 -0.00342 0.00004; energy -114468.940374
F1 0.00521 -0.00230 -0.00316
F2 0.00483 -0.00222 -0.00661
F3 -0.00158 0.00050 -0.00111
F4 -0.18047 0.10510 -0.08418
F5 0.01066 0.00049 -0.01618
F6 -0.00994 -0.02354 -0.01498
F7 0.02129 0.00348 -0.00067
F8 -0.01239 -0.00894 0.00597
F9 0.00836 0.00065 0.00267
F10 0.02647 -0.00199 0.02073
F11 -0.00056 0.00101 0.00326
F12 0.00344 0.00108 -0.00102
F13 0.02129 0.01185 0.00251
F14 0.00570 0.00013 -0.00304
F15 -0.00483 0.00249 0.00897
F16 0.00114 0.00005 0.00120
F17 0.00008 0.00130 -0.00313
F18 0.00200 0.00017 -0.00074
F19 -0.00377 0.00122 -0.00895
F20 0.00202 0.00123 0.00058
F21 -0.00112 -0.00110 0.00137
F22 0.00285 -0.00169 -0.00189
F23 -0.00130 -0.00042 0.00241
F24 0.01144 -0.00021 0.00730
F25 0.00710 -0.00405 -0.00520
F26 -0.00673 0.00519 0.01403
F27 -0.00117 -0.00045 0.00140
F28 -0.00693 -0.00248 0.00771
Pr1 -0.01239 -0.00115 -0.00337
Pr2 -0.00899 -0.00029 0.01170
Tb1 0.02267 -0.01348 0.01159
Tb2 0.01169 0.00146 0.00055
Hf1 0.10524 -0.07012 0.04628
Hf2 -0.02494 -0.00383 0.01578
Hf3 -0.00925 -0.00124 -0.00317
Hf4 0.01287 0.00207 -0.00862

F4 moved by -0.00260 0.00340 -0.01438; energy -114468.940440
F1 -0.00127 0.00122 0.00157
F2 -0.00596 0.00076 0.01039
F3 0.00270 -0.00127 0.00151
F4 0.11813 -0.10626 0.15502
F5 0.01455 0.00126 -0.00392
F6 0.01354 0.01669 0.01535
F7 -0.01403 -0.00500 0.00688
F8 0.00635 0.00955 -0.00805
F9 -0.00127 -0.00061 0.00200
F10 -0.02386 0.00167 -0.02140
F11 0.00122 -0.00220 -0.00590
F12 -0.00187 -0.00074 0.00047
F13 -0.01326 -0.00853 0.00703
F14 -0.00127 -0.00033 0.00046
F15 0.00247 -0.00372 -0.01309
F16 0.00103 -0.00051 -0.00367
F17 0.00219 -0.00119 0.00186
F18 0.00023 0.00199 -0.00259
F19 0.01233 0.00034 -0.01309
F20 -0.00213 -0.00198 -0.00302
F21 0.00230 0.00157 -0.00439
F22 -0.00079 0.00032 0.00037
F23 -0.00406 -0.00025 -0.00688
F24 -0.01466 -0.00055 -0.00969
F25 -0.00527 0.00588 0.00881
F26 -0.00201 -0.00394 -0.02560
F27 0.00167 0.00099 -0.00424
F28 0.00421 0.00277 -0.00785
Pr1 0.00652 0.00188 0.00849
Pr2 -0.00173 -0.00063 -0.01311
Tb1 -0.02115 0.03302 -0.04790
Tb2 -0.01010 0.00237 0.01598
Hf1 -0.06443 0.05425 -0.05525
Hf2 0.00188 -0.00095 -0.01677
Hf3 0.00562 0.00152 0.01111
Hf4 -0.00783 0.00061 0.01912

F4 moved by 0.00260 -0.00340 0.01438; energy -114468.940414
F1 0.00264 -0.00117 -0.00269
F2 0.00369 -0.00133 -0.00897
F3 -0.00217 0.00066 0.00001
F4 -0.11566 0.10655 -0.15787
F5 -0.01390 -0.00084 0.00518
F6 -0.01429 -0.01756 -0.01559
F7 0.01386 0.00474 -0.00705
F8 -0.00612 -0.00900 0.00823
F9 0.00344 0.00029 -0.00025
F10 0.02164 -0.00199 0.01946
F11 -0.00133 0.00196 0.00561
F12 0.00197 0.00051 -0.00019
F13 0.01203 0.00857 -0.00575
F14 0.00354 -0.00021 -0.00178
F15 -0.00219 0.00383 0.01375
F16 0.00057 0.00065 0.00307
F17 -0.00141 0.00074 -0.00185
F18 0.00080 -0.00027 0.00156
F19 -0.01371 0.00140 0.01439
F20 0.00160 0.00137 0.00147
F21 -0.00266 -0.00204 0.00444
F22 0.00115 -0.00080 -0.00042
F23 0.00225 -0.00051 0.00616
F24 0.01683 -0.00018 0.01064
F25 0.00504 -0.00565 -0.00919
F26 0.00208 0.00354 0.02489
F27 -0.00194 -0.00101 0.00391
F28 -0.00590 -0.00267 0.00858
Pr1 -0.00744 -0.00094 -0.00670
Pr2 0.00256 0.00153 0.01144
Tb1 0.02311 -0.03605 0.04808
Tb2 0.01080 -0.00180 -0.01210
Hf1 0.06502 -0.05033 0.05092
Hf2 -0.00813 0.00092 0.01897
Hf3 -0.00791 -0.00195 -0.00883
Hf4 0.01015 -0.00097 -0.02152

F6 moved by 0.00000 -0.01500 0.00000; energy -114468.941066
F1 0.00001 0.00041 -0.00019
F2 -0.02251 -0.00473 0.00135
F3 0.00063 0.00074 0.00089
F4 0.01266 -0.04958 0.00293
F5 0.00169 0.00079 0.00125
F6 0.03162 0.10942 0.03191
F7 -0.00256 -0.00294 0.00388
F8 0.00291 0.00470 -0.00175
F9 0.00122 -0.00049 0.00196
F10 -0.00777 0.00218 -0.00478
F11 0.00041 -0.00073 -0.00194
F12 -0.00015 0.00030 0.00015
F13 0.00499 -0.01356 0.01180
F14 0.00053 -0.00021 -0.00041
F15 0.00297 -0.00338 0.00182
F16 0.00105 -0.00021 -0.00146
F17 0.00098 -0.00055 0.00047
F18 0.00047 0.00126 -0.00126
F19 0.00082 -0.01429 -0.00515
F20 -0.00085 -0.00088 -0.00160
F21 0.00050 0.00031 -0.00138
F22 0.00030 -0.00078 -0.00081
F23 -0.00212 -0.00030 -0.00227
F24 -0.00399 0.00119 -0.00338
F25 -0.00108 0.00220 0.00245
F26 0.00682 -0.00596 -0.00769
F27 0.00057 0.00036 -0.00161
F28 -0.00010 0.00104 -0.00262
Pr1 0.00179 0.00103 0.00381
Pr2 -0.00590 -0.00126 -0.00409
Tb1 -0.01137 -0.00956 -0.01474
Tb2 -0.00323 0.00095 0.00617
Hf1 -0.01009 -0.01699 -0.01900
Hf2 -0.00260 -0.00046 -0.00299
Hf3 0.00057 0.00073 0.00480
Hf4 0.00085 -0.00076 0.00347

F6 moved by 0.00000 0.01500 0.00000; energy -114468.941062
F1 0.00137 -0.00037 -0.00093
F2 0.01998 0.00434 0.00000
F3 -0.00003 -0.00134 0.00056
F4 -0.01244 0.04969 -0.00482
F5 -0.00116 -0.00034 0.00002
F6 -0.03263 -0.10924 -0.03005
F7 0.00229 0.00261 -0.00388
F8 -0.00275 -0.00434 0.00216
F9 0.00096 0.00018 -0.00019
F10 0.00547 -0.00244 0.00296
F11 -0.00049 0.00047 0.00161
F12 0.00023 -0.00056 0.00016
F13 -0.00657 0.01361 -0.01086
F14 0.00174 -0.00033 -0.00093
F15 -0.00265 0.00341 -0.00144
F16 0.00055 0.00035 0.00084
F17 -0.00020 0.00012 -0.00049
F18 0.00057 0.00047 0.00018
F19 -0.00194 0.01622 0.00662
F20 0.00031 0.00025 0.00002
F21 -0.00083 -0.00076 0.00140
F22 0.00004 0.00031 0.00078
F23 0.00029 -0.00045 0.00150
F24 0.00590 -0.00195 0.00419
F25 0.00082 -0.00187 -0.00267
F26 -0.00647 0.00553 0.00764
F27 -0.00085 -0.00037 0.00124
F28 -0.00151 -0.00092 0.00323
Pr1 -0.00274 -0.00008 -0.00194
Pr2 0.00665 0.00235 0.00232
Tb1 0.01153 0.01067 0.01104
Tb2 0.00403 -0.00034 -0.00206
Hf1 0.01585 0.01562 0.01482
Hf2 -0.00388 0.00035 0.00513
Hf3 -0.00274 -0.00113 -0.00243
Hf4 0.00129 0.00027 -0.00576

F6 moved by -0.01460 0.00342 -0.00004; energy -114468.941192
F1 -0.00186 0.00133 0.00016
F2 -0.02863 -0.01936 -0.00333
F3 0.00297 -0.00355 0.01010
F4 0.00611 0.01001 0.01056
F5 0.00013 0.00043 0.00220
F6 0.09648 0.00586 0.01526
F7 -0.00579 -0.00349 0.00509
F8 0.00501 0.00189 0.00568
F9 -0.00640 -0.00076 -0.00296
F10 -0.00158 -0.00037 -0.00306
F11 0.00077 -0.00067 -0.00131
F12 -0.00402 -0.00229 0.00308
F13 -0.00689 0.01673 -0.01152
F14 -0.00090 -0.00055 0.00008
F15 0.00200 0.00139 -0.00952
F16 -0.00034 0.00068 -0.00056
F17 0.00005 -0.00071 0.00163
F18 -0.00023 0.00084 0.00008
F19 0.00697 0.00530 0.00523
F20 -0.00147 -0.00076 -0.00050
F21 0.00114 0.00038 -0.00025
F22 -0.00369 0.00273 0.00489
F23 -0.00018 -0.00059 -0.00148
F24 -0.00687 0.00072 -0.00474
F25 -0.01300 0.00379 0.00699
F26 0.00576 -0.00347 -0.00616
F27 -0.00056 0.00000 -0.00044
F28 0.00261 0.00143 -0.00451
Pr1 0.00266 0.00065 0.00158
Pr2 0.00926 -0.00323 -0.01293
Tb1 -0.02395 -0.00874 -0.00864
Tb2 -0.00178 0.00146 0.00158
Hf1 -0.03873 -0.00398 -0.00037
Hf2 0.01090 -0.00220 -0.00563
Hf3 0.00866 -0.00004 0.00035
Hf4 -0.01462 -0.00088 0.00338

F6 moved by 0.01460 -0.00342 0.00004; energy -114468.941184
F1 0.00326 -0.00130 -0.00130
F2 0.02564 0.01810 0.00450
F3 -0.00235 0.00288 -0.00847
F4 -0.00685 -0.00978 -0.01197
F5 0.00033 0.00000 -0.00095
F6 -0.09712 -0.00698 -0.01586
F7 0.00554 0.00316 -0.00515
F8 -0.00497 -0.00158 -0.00525
F9 0.00853 0.00044 0.00467
F10 -0.00046 0.00000 0.00136
F11 -0.00084 0.00043 0.00102
F12 0.00408 0.00201 -0.00274
F13 0.00542 -0.01624 0.01223
F14 0.00320 0.00001 -0.00144
F15 -0.00174 -0.00141 0.01008
F16 0.00192 -0.00053 -0.00003
F17 0.00071 0.00029 -0.00167
F18 0.00126 0.00088 -0.00113
F19 -0.00796 -0.00354 -0.00422
F20 0.00094 0.00014 -0.00106
F21 -0.00147 -0.00083 0.00027
F22 0.00399 -0.00314 -0.00482
F23 -0.00164 -0.00017 0.00075
F24 0.00874 -0.00147 0.00553
F25 0.01314 -0.00348 -0.00739
F26 -0.00556 0.00319 0.00624
F27 0.00025 -0.00002 0.00011
F28 -0.00424 -0.00131 0.00517
Pr1 -0.00370 0.00028 0.00025
Pr2 -0.00914 0.00447 0.01125
Tb1 0.02467 0.01041 0.00548
Tb2 0.00269 -0.00087 0.00240
Hf1 0.04503 0.00366 -0.00198
Hf2 -0.01736 0.00219 0.00794
Hf3 -0.01078 -0.00038 0.00191
Hf4 0.01683 0.00049 -0.00573

F6 moved by -0.00260 0.00340 -0.01438; energy -114468.941171
F1 -0.00021 0.00052 -0.00001
F2 -0.01015 -0.00363 0.01108
F3 0.00870 0.00010 -0.00814
F4 0.01071 0.00002 0.01135
F5 0.00282 0.00108 0.00195
F6 0.03323 0.01099 0.09615
F7 -0.00490 -0.00430 0.00679
F8 0.01155 0.00338 -0.02473
F9 0.00038 -0.00056 0.00216
F10 -0.00922 0.00171 -0.00685
F11 0.00121 -0.00183 -0.00526
F12 -0.00055 -0.00039 0.00063
F13 -0.01535 0.01085 -0.00147
F14 0.00004 -0.00022 -0.00074
F15 -0.00373 0.00485 -0.00709
F16 0.00104 -0.00039 -0.00265
F17 0.00196 -0.00070 0.00064
F18 0.00079 0.00152 -0.00181
F19 0.00425 -0.00133 -0.00323
F20 -0.00021 -0.00095 -0.00230
F21 0.00211 0.00149 -0.00367
F22 0.00021 0.00005 0.00035
F23 -0.00485 -0.00008 -0.00630
F24 -0.00413 0.00031 -0.00323
F25 -0.00149 0.00220 0.00516
F26 0.00809 -0.00548 -0.01099
F27 0.00105 0.00081 -0.00318
F28 -0.00138 0.00014 -0.00556
Pr1 0.00210 0.00118 0.00819
Pr2 -0.00641 0.00266 -0.01958
Tb1 -0.00370 -0.00183 -0.02466
Tb2 -0.00662 -0.00094 0.01375
Hf1 -0.01544 -0.01626 -0.03967
Hf2 -0.00195 -0.00005 -0.00642
Hf3 0.00044 0.00037 0.00650
Hf4 -0.00043 -0.00528 0.02285

F6 moved by 0.00260 -0.00340 0.01438; energy -114468.941181
F1 0.00159 -0.00047 -0.00110
F2 0.00808 0.00321 -0.00958
F3 -0.00841 -0.00072 0.00992
F4 -0.01122 0.00059 -0.01243
F5 -0.00230 -0.00062 -0.00064
F6 -0.03334 -0.01005 -0.09379
F7 0.00466 0.00398 -0.00684
F8 -0.01105 -0.00305 0.02425
F9 0.00181 0.00024 -0.00037
F10 0.00701 -0.00202 0.00507
F11 -0.00130 0.00158 0.00495
F12 0.00064 0.00015 -0.00034
F13 0.01353 -0.01048 0.00253
F14 0.00223 -0.00032 -0.00059
F15 0.00421 -0.00506 0.00759
F16 0.00057 0.00052 0.00201
F17 -0.00116 0.00026 -0.00064
F18 0.00024 0.00021 0.00073
F19 -0.00536 0.00296 0.00424
F20 -0.00036 0.00031 0.00072
F21 -0.00246 -0.00195 0.00369
F22 0.00014 -0.00054 -0.00042
F23 0.00302 -0.00067 0.00553
F24 0.00594 -0.00103 0.00396
F25 0.00121 -0.00186 -0.00537
F26 -0.00774 0.00512 0.01091
F27 -0.00131 -0.00081 0.00280
F28 -0.00016 0.00004 0.00628
Pr1 -0.00304 -0.00024 -0.00635
Pr2 0.00721 -0.00169 0.01786
Tb1 0.00342 0.00272 0.02090
Tb2 0.00734 0.00148 -0.00962
Hf1 0.02084 0.01400 0.03498
Hf2 -0.00450 -0.00006 0.00851
Hf3 -0.00261 -0.00075 -0.00406
Hf4 0.00263 0.00499 -0.02531

F7 moved by 0.00000 -0.01500 0.00000; energy -114468.940959
F1 0.00562 0.00250 -0.00815
F2 -0.00236 -0.00054 0.00039
F3 -0.00096 0.00018 0.00047
F4 -0.00306 0.00383 -0.00434
F5 0.00473 0.00493 0.00270
F6 -0.00447 -0.00301 -0.00425
F7 0.04013 0.12341 -0.06845
F8 0.00115 0.00062 -0.00060
F9 -0.01591 -0.00679 -0.00044
F10 -0.00277 0.00012 -0.00171
F11 -0.00164 0.00042 0.00189
F12 0.00145 0.00097 0.00021
F13 -0.00196 -0.00017 0.00019
F14 -0.00802 -0.00031 0.00643
F15 0.00194 0.00119 -0.00132
F16 0.00117 0.00018 0.00097
F17 0.00516 -0.00596 0.00604
F18 0.00126 0.00022 0.00136
F19 -0.00303 0.00159 0.00093
F20 0.00092 0.00051 0.00106
F21 -0.00182 -0.00106 0.00180
F22 0.00060 -0.00056 -0.00020
F23 0.00007 -0.00031 0.00102
F24 0.00663 -0.00594 0.01164
F25 0.01389 -0.06226 -0.00431
F26 0.00073 -0.00051 -0.00054
F27 0.00018 -0.00005 0.00147
F28 -0.00308 -0.00199 0.00673
Pr1 0.00268 0.00142 -0.00406
Pr2 0.00668 -0.00080 0.00331
Tb1 -0.02167 -0.01558 0.01380
Tb2 -0.00417 0.00057 -0.00196
Hf1 0.00656 -0.00007 0.00364
Hf2 -0.02453 -0.03707 0.04644
Hf3 -0.00768 -0.00118 -0.00590
Hf4 0.00557 0.00150 -0.00626

F7 moved by 0.00000 0.01500 0.00000; energy -114468.940951
F1 -0.00427 -0.00239 0.00711
F2 0.00008 0.00000 0.00095
F3 0.00151 -0.00081 0.00110
F4 0.00268 -0.00336 0.00308
F5 -0.00417 -0.00449 -0.00126
F6 0.00364 0.00254 0.00423
F7 -0.03962 -0.12436 0.07101
F8 -0.00097 -0.00029 0.00082
F9 0.01836 0.00651 0.00216
F10 0.00058 -0.00044 -0.00005
F11 0.00155 -0.00066 -0.00220
F12 -0.00141 -0.00120 0.00007
F13 0.00057 0.00021 0.00093
F14 0.01041 -0.00019 -0.00782
F15 -0.00160 -0.00120 0.00166
F16 0.00043 -0.00004 -0.00159
F17 -0.00434 0.00553 -0.00602
F18 -0.00023 0.00151 -0.00242
F19 0.00196 0.00016 0.00016
F20 -0.00147 -0.00113 -0.00263
F21 0.00147 0.00060 -0.00177
F22 -0.00027 0.00010 0.00018
F23 -0.00188 -0.00045 -0.00177
F24 -0.00471 0.00511 -0.01061
F25 -0.01482 0.06302 0.00316
F26 -0.00044 0.00016 0.00054
F27 -0.00046 0.00004 -0.00182
F28 0.00147 0.00208 -0.00601
Pr1 -0.00363 -0.00049 0.00587
Pr2 -0.00567 0.00174 -0.00515
Tb1 0.01949 0.01537 -0.01720
Tb2 0.00493 -0.00002 0.00604
Hf1 -0.00008 0.00004 -0.00579
Hf2 0.01887 0.03792 -0.04706
Hf3 0.00549 0.00074 0.00827
Hf4 -0.00343 -0.00186 0.00386

F7 moved by -0.01460 0.00342 -0.00004; energy -114468.941200
F1 -0.01016 0.00710 0.02019
F2 -0.00451 -0.00028 0.00151
F3 -0.00251 0.00078 -0.00008
F4 -0.02011 0.00322 -0.00952
F5 0.00551 0.00225 -0.00376
F6 -0.00568 -0.00194 -0.00331
F7 0.09660 0.01078 -0.03276
F8 0.00087 0.00081 -0.00163
F9 -0.01322 -0.00982 0.00259
F10 -0.00506 0.00016 -0.00265
F11 -0.00247 0.00128 0.00253
F12 -0.00364 0.00096 -0.00514
F13 -0.00385 -0.00088 0.00076
F14 -0.00071 -0.00046 0.00119
F15 -0.00866 0.00332 0.01197
F16 0.00204 -0.00037 -0.00054
F17 0.00646 -0.00537 0.00687
F18 0.00133 0.00062 0.00012
F19 -0.00430 0.00081 0.00095
F20 -0.00014 0.00009 -0.00031
F21 -0.00307 -0.00206 0.00250
F22 -0.00036 -0.00011 -0.00044
F23 0.00026 -0.00035 0.00143
F24 0.00765 0.00071 0.00077
F25 0.01004 0.01049 -0.01283
F26 0.00070 -0.00067 -0.00148
F27 0.00132 0.00020 -0.00046
F28 -0.00333 -0.00126 0.00678
Pr1 0.00574 0.00039 -0.00654
Pr2 0.01404 0.00033 0.00197
Tb1 -0.03588 -0.01967 0.00969
Tb2 -0.00582 0.00095 0.00235
Hf1 0.01556 -0.00249 0.00658
Hf2 -0.03866 0.00141 0.00658
Hf3 -0.00621 -0.00182 0.00363
Hf4 0.01023 0.00088 -0.00951

F7 moved by 0.01460 -0.00342 0.00004; energy -114468.941203
F1 0.01169 -0.00719 -0.02179
F2 0.00223 -0.00026 -0.00017
F3 0.00305 -0.00141 0.00165
F4 0.01894 -0.00277 0.00798
F5 -0.00489 -0.00179 0.00514
F6 0.00485 0.00150 0.00330
F7 -0.09544 -0.01000 0.03186
F8 -0.00065 -0.00046 0.00184
F9 0.01554 0.00979 -0.00096
F10 0.00284 -0.00048 0.00086
F11 0.00236 -0.00152 -0.00281
F12 0.00382 -0.00123 0.00560
F13 0.00243 0.00091 0.00034
F14 0.00283 -0.00007 -0.00241
F15 0.00878 -0.00325 -0.01130
F16 -0.00044 0.00051 -0.00008
F17 -0.00564 0.00492 -0.00687
F18 -0.00030 0.00111 -0.00117
F19 0.00325 0.00092 0.00014
F20 -0.00041 -0.00072 -0.00125
F21 0.00271 0.00159 -0.00246
F22 0.00067 -0.00034 0.00043
F23 -0.00205 -0.00040 -0.00216
F24 -0.00579 -0.00143 -0.00003
F25 -0.00997 -0.00995 0.01248
F26 -0.00039 0.00032 0.00146
F27 -0.00160 -0.00022 0.00011
F28 0.00170 0.00139 -0.00607
Pr1 -0.00665 0.00056 0.00833
Pr2 -0.01303 0.00059 -0.00381
Tb1 0.03383 0.01890 -0.01284
Tb2 0.00652 -0.00039 0.00169
Hf1 -0.00901 0.00237 -0.00862
Hf2 0.03215 -0.00170 -0.00415
Hf3 0.00411 0.00143 -0.00130
Hf4 -0.00803 -0.00125 0.00703

F7 moved by -0.00260 0.00340 -0.01438; energy -114468.940599
F1 0.01425 -0.00984 -0.01112
F2 -0.00048 0.00019 0.00234
F3 0.00149 -0.00085 0.00091
F4 -0.00305 -0.00274 0.00483
F5 -0.01252 -0.00480 -0.02276
F6 0.00530 0.00369 0.00681
F7 -0.03991 -0.09069 0.16600
F8 -0.00217 -0.00062 0.00130
F9 0.01284 0.00248 0.01254
F10 0.00158 -0.00057 0.00032
F11 0.00301 -0.00203 -0.00465
F12 -0.00616 0.00002 -0.00320
F13 -0.00006 -0.00029 0.00205
F14 0.01405 -0.00096 -0.01160
F15 0.01224 -0.00414 -0.00942
F16 0.00041 -0.00035 -0.00500
F17 -0.00726 0.00733 -0.01124
F18 -0.00095 0.00263 -0.00593
F19 0.00279 0.00064 0.00056
F20 -0.00348 -0.00249 -0.00554
F21 0.00310 0.00207 -0.00385
F22 -0.00116 0.00031 -0.00056
F23 -0.00322 -0.00052 -0.00416
F24 -0.00641 0.00757 -0.01572
F25 -0.01527 0.02938 0.01346
F26 -0.00145 0.00033 0.00062
F27 0.00006 0.00059 -0.00505
F28 0.00184 0.00131 -0.00509
Pr1 -0.00766 0.00006 0.01412
Pr2 -0.00223 0.00228 -0.00815
Tb1 -0.00248 0.00174 -0.02404
Tb2 0.01013 0.00210 0.01578
Hf1 0.00232 -0.00055 -0.00950
Hf2 0.02852 0.05859 -0.10811
Hf3 0.01095 -0.00036 0.02190
Hf4 -0.00897 -0.00149 0.01114

F7 moved by 0.00260 -0.00340 0.01438; energy -114468.940638
F1 -0.01268 0.00972 0.01002
F2 -0.00180 -0.00073 -0.00099
F3 -0.00093 0.00022 0.00064
F4 0.00271 0.00314 -0.00601
F5 0.01268 0.00512 0.02332
F6 -0.00611 -0.00417 -0.00683
F7 0.03646 0.08531 -0.15845
F8 0.00233 0.00093 -0.00102
F9 -0.01071 -0.00288 -0.01056
F10 -0.00371 0.00024 -0.00205
F11 -0.00306 0.00178 0.00430
F12 0.00635 -0.00027 0.00352
F13 -0.00132 0.00033 -0.00092
F14 -0.01149 0.00037 0.01003
F15 -0.01204 0.00421 0.00975
F16 0.00119 0.00048 0.00436
F17 0.00793 -0.00767 0.01110
F18 0.00198 -0.00089 0.00483
F19 -0.00381 0.00110 0.00050
F20 0.00293 0.00186 0.00394
F21 -0.00341 -0.00250 0.00384
F22 0.00151 -0.00079 0.00051
F23 0.00137 -0.00024 0.00337
F24 0.00828 -0.00867 0.01681
F25 0.01492 -0.02840 -0.01334
F26 0.00171 -0.00066 -0.00057
F27 -0.00035 -0.00060 0.00467
F28 -0.00340 -0.00115 0.00563
Pr1 0.00660 0.00086 -0.01222
Pr2 0.00320 -0.00135 0.00636
Tb1 0.00103 -0.00162 0.02048
Tb2 -0.00921 -0.00149 -0.01165
Hf1 0.00403 0.00054 0.00719
Hf2 -0.03111 -0.05321 0.10230
Hf3 -0.01315 -0.00005 -0.01945
Hf4 0.01104 0.00109 -0.01342

F8 moved by 0.00000 -0.01500 0.00000; energy -114468.940749
F1 -0.00059 0.00024 -0.00091
F2 -0.00885 0.00319 0.00899
F3 0.00120 -0.00100 0.00238
F4 0.00635 -0.01176 0.00514
F5 -0.00224 -0.00702 -0.00319
F6 0.00248 0.00432 0.00384
F7 0.00063 0.00028 -0.00084
F8 0.08594 0.15159 -0.06834
F9 -0.00139 -0.00045 -0.00032
F10 -0.00842 0.00107 -0.00686
F11 0.00004 -0.00046 -0.00062
F12 -0.00197 -0.00095 0.00259
F13 -0.00129 -0.01369 -0.00080
F14 -0.00038 -0.00014 -0.00084
F15 0.00075 0.00005 0.00122
F16 -0.00232 0.00395 0.00554
F17 -0.00384 0.00181 -0.00183
F18 -0.00290 0.00004 0.00011
F19 0.00028 0.00141 0.00235
F20 -0.00169 -0.00080 -0.00092
F21 -0.00023 -0.00021 0.00019
F22 -0.00195 0.00094 0.00222
F23 0.00440 -0.00073 0.00390
F24 0.00206 -0.00041 0.00188
F25 -0.00019 0.00116 -0.00179
F26 0.00401 -0.06301 -0.01651
F27 -0.00024 -0.00383 0.00106
F28 -0.00030 0.00003 0.00112
Pr1 0.00585 0.00103 0.00366
Pr2 0.00475 -0.00009 -0.00729
Tb1 -0.00567 0.00127 -0.00387
Tb2 -0.01662 -0.01116 0.02458
Hf1 -0.05998 -0.05525 0.04865
Hf2 0.00155 -0.00068 0.00625
Hf3 0.00427 -0.00146 -0.00521
Hf4 -0.00350 0.00069 -0.00553

F8 moved by 0.00000 0.01500 0.00000; energy -114468.940767
F1 0.00197 -0.00020 -0.00021
F2 0.00640 -0.00365 -0.00746
F3 -0.00063 0.00037 -0.00081
F4 -0.00680 0.01214 -0.00619
F5 0.00290 0.00754 0.00448
F6 -0.00318 -0.00472 -0.00397
F7 -0.00090 -0.00063 0.00084
F8 -0.08186 -0.14871 0.06776
F9 0.00354 0.00013 0.00208
F10 0.00625 -0.00131 0.00503
F11 -0.00012 0.00021 0.00030
F12 0.00204 0.00070 -0.00227
F13 -0.00009 0.01372 0.00190
F14 0.00266 -0.00039 -0.00050
F15 -0.00046 -0.00005 -0.00084
F16 0.00396 -0.00389 -0.00626
F17 0.00457 -0.00226 0.00184
F18 0.00395 0.00170 -0.00117
F19 -0.00131 0.00033 -0.00126
F20 0.00115 0.00017 -0.00065
F21 -0.00010 -0.00024 -0.00017
F22 0.00228 -0.00140 -0.00224
F23 -0.00623 -0.00008 -0.00463
F24 -0.00022 -0.00033 -0.00113
F25 -0.00008 -0.00083 0.00148
F26 -0.00442 0.06227 0.01572
F27 -0.00007 0.00382 -0.00138
F28 -0.00130 0.00011 -0.00049
Pr1 -0.00682 -0.00009 -0.00183
Pr2 -0.00380 0.00100 0.00545
Tb1 0.00486 -0.00064 -0.00021
Tb2 0.01817 0.01239 -0.02175
Hf1 0.06247 0.05231 -0.04806
Hf2 -0.00796 0.00054 -0.00409
Hf3 -0.00640 0.00108 0.00757
Hf4 0.00560 -0.00108 0.00313

F8 moved by -0.01460 0.00342 -0.00004; energy -114468.941266
F1 -0.00260 0.00083 -0.00043
F2 -0.00611 0.00205 0.00596
F3 0.00083 -0.00090 0.00227
F4 0.00972 -0.00173 0.00118
F5 -0.00579 -0.00031 -0.00199
F6 0.00462 0.00150 0.01013
F7 0.00068 0.00074 -0.00202
F8 0.09600 0.04828 -0.04989
F9 -0.00409 -0.00057 -0.00147
F10 -0.01614 -0.00407 -0.00618
F11 -0.00048 -0.00035 -0.00116
F12 -0.00252 -0.00142 0.00276
F13 -0.01110 -0.00636 0.00623
F14 -0.00266 -0.00010 0.00009
F15 0.00159 -0.00028 0.00009
F16 -0.00143 0.00215 0.00356
F17 -0.01175 0.00025 0.00118
F18 -0.00259 0.00076 0.00049
F19 0.00070 0.00127 0.00206
F20 -0.00234 -0.00109 -0.00082
F21 -0.00076 -0.00039 0.00013
F22 -0.00261 0.00146 0.00265
F23 0.00389 0.00031 0.00008
F24 0.00173 -0.00049 0.00146
F25 -0.00645 0.00001 -0.00848
F26 0.01256 0.00031 -0.01072
F27 -0.00167 -0.00342 0.00475
F28 0.00025 0.00039 0.00031
Pr1 0.01234 0.00194 0.00352
Pr2 0.00801 0.00042 -0.01077
Tb1 -0.00946 0.00151 -0.00004
Tb2 -0.01931 -0.00293 0.01076
Hf1 -0.05973 -0.03607 0.03453
Hf2 0.01339 -0.00301 0.00906
Hf3 0.00612 -0.00090 -0.00680
Hf4 -0.00284 0.00021 -0.00245

F8 moved by 0.01460 -0.00342 0.00004; energy -114468.941269
F1 0.00399 -0.00078 -0.00070
F2 0.00387 -0.00259 -0.00464
F3 -0.00025 0.00026 -0.00070
F4 -0.01019 0.00217 -0.00250
F5 0.00636 0.00066 0.00325
F6 -0.00533 -0.00195 -0.01018
F7 -0.00098 -0.00111 0.00204
F8 -0.09525 -0.04621 0.04866
F9 0.00628 0.00025 0.00325
F10 0.01367 0.00361 0.00437
F11 0.00043 0.00009 0.00083
F12 0.00259 0.00116 -0.00245
F13 0.00948 0.00649 -0.00501
F14 0.00495 -0.00045 -0.00143
F15 -0.00131 0.00028 0.00029
F16 0.00302 -0.00200 -0.00416
F17 0.01287 -0.00065 -0.00132
F18 0.00359 0.00097 -0.00157
F19 -0.00172 0.00047 -0.00099
F20 0.00179 0.00045 -0.00077
F21 0.00044 -0.00005 -0.00012
F22 0.00294 -0.00192 -0.00267
F23 -0.00568 -0.00108 -0.00080
F24 0.00010 -0.00025 -0.00069
F25 0.00643 0.00035 0.00848
F26 -0.01208 -0.00033 0.01074
F27 0.00138 0.00342 -0.00513
F28 -0.00184 -0.00025 0.00032
Pr1 -0.01334 -0.00101 -0.00160
Pr2 -0.00707 0.00052 0.00889
Tb1 0.00874 -0.00094 -0.00405
Tb2 0.02013 0.00361 -0.00683
Hf1 0.06520 0.03391 -0.03508
Hf2 -0.01990 0.00298 -0.00697
Hf3 -0.00823 0.00050 0.00919
Hf4 0.00491 -0.00060 0.00005

F8 moved by -0.00260 0.00340 -0.01438; energy -114468.940948
F1 0.00123 0.00043 0.00085
F2 0.00432 -0.00228 -0.00508
F3 -0.00115 0.00125 -0.00277
F4 -0.00420 0.00728 -0.00741
F5 0.00371 0.00533 0.00828
F6 0.00482 -0.00261 -0.02438
F7 -0.00200 -0.00077 0.00112
F8 -0.06254 -0.08494 0.12166
F9 0.00317 0.00020 0.00212
F10 0.00245 -0.00274 0.00766
F11 -0.00084 0.00019 -0.00051
F12 0.00276 0.00150 -0.00378
F13 0.00563 0.01165 -0.00063
F14 0.00202 -0.00062 0.00066
F15 -0.00017 -0.00029 -0.00347
F16 0.00457 -0.00373 -0.00734
F17 0.00662 -0.00299 0.00506
F18 0.00594 0.00196 -0.00127
F19 -0.00112 -0.00051 -0.00340
F20 0.00152 0.00024 -0.00073
F21 -0.00033 -0.00019 -0.00084
F22 0.00336 -0.00228 -0.00363
F23 -0.01035 0.00208 -0.01196
F24 -0.00199 -0.00033 -0.00362
F25 -0.00985 0.00152 -0.00254
F26 -0.01180 0.01541 0.01620
F27 0.00328 0.00499 -0.00693
F28 -0.00124 0.00049 -0.00284
Pr1 -0.00578 0.00015 -0.00316
Pr2 -0.00804 0.00117 0.00913
Tb1 0.00972 0.00190 0.01049
Tb2 0.02296 0.02392 -0.04540
Hf1 0.03717 0.02601 -0.05733
Hf2 -0.00319 -0.00218 -0.01056
Hf3 -0.01032 0.00109 0.01386
Hf4 0.00965 -0.00232 0.01252

F8 moved by 0.00260 -0.00340 0.01438; energy -114468.940957
F1 0.00016 -0.00039 -0.00197
F2 -0.00654 0.00171 0.00638
F3 0.00168 -0.00187 0.00433
F4 0.00367 -0.00701 0.00619
F5 -0.00323 -0.00484 -0.00692
F6 -0.00592 0.00221 0.02510
F7 0.00173 0.00043 -0.00114
F8 0.06270 0.08437 -0.12025
F9 -0.00100 -0.00052 -0.00036
F10 -0.00450 0.00247 -0.00940
F11 0.00075 -0.00043 0.00023
F12 -0.00266 -0.00174 0.00406
F13 -0.00696 -0.01173 0.00172
F14 0.00027 0.00008 -0.00199
F15 0.00045 0.00028 0.00381
F16 -0.00294 0.00381 0.00663
F17 -0.00584 0.00251 -0.00499
F18 -0.00480 -0.00020 0.00020
F19 0.00007 0.00224 0.00446
F20 -0.00205 -0.00085 -0.00082
F21 -0.00001 -0.00028 0.00088
F22 -0.00300 0.00180 0.00357
F23 0.00836 -0.00277 0.01095
F24 0.00381 -0.00041 0.00435
F25 0.00984 -0.00118 0.00238
F26 0.01204 -0.01513 -0.01589
F27 -0.00355 -0.00492 0.00648
F28 -0.00035 -0.00035 0.00346
Pr1 0.00471 0.00079 0.00491
Pr2 0.00899 -0.00026 -0.01085
Tb1 -0.01052 -0.00134 -0.01446
Tb2 -0.01989 -0.02131 0.04672
Hf1 -0.03294 -0.02771 0.05574
Hf2 -0.00322 0.00210 0.01273
Hf3 0.00807 -0.00149 -0.01137
Hf4 -0.00741 0.00191 -0.01488

F9 moved by 0.00000 -0.01500 0.00000; energy -114468.941479
F1 0.00220 -0.02184 -0.00060
F2 -0.00542 -0.00430 0.00081
F3 -0.00030 -0.00030 0.00011
F4 -0.00103 0.00045 -0.00092
F5 -0.00062 -0.00355 -0.00011
F6 -0.00109 -0.00055 -0.00036
F7 -0.01188 -0.00683 0.00334
F8 -0.00039 -0.00012 0.00051
F9 0.03194 0.05398 0.01837
F10 -0.00108 -0.00041 -0.00046
F11 -0.00008 -0.00006 -0.00007
F12 -0.00004 -0.00436 0.00483
F13 -0.00137 0.00073 0.00047
F14 0.00202 0.00208 -0.00299
F15 0.00016 0.00016 0.00036
F16 0.00090 0.00000 -0.00062
F17 0.00004 0.00209 -0.00245
F18 0.00071 0.00099 -0.00104
F19 0.00103 0.00223 0.00122
F20 -0.00032 -0.00041 -0.00103
F21 -0.00028 -0.00025 0.00003
F22 -0.00022 -0.00050 -0.00165
F23 -0.00109 -0.00042 -0.00046
F24 0.00150 -0.00110 -0.00037
F25 0.00356 0.00134 0.00165
F26 -0.00024 0.00011 0.00043
F27 -0.00018 0.00004 -0.00052
F28 -0.00077 0.00003 0.00048
Pr1 -0.00151 0.00075 -0.00013
Pr2 0.01948 -0.00716 0.01206
Tb1 -0.00037 0.00242 -0.00258
Tb2 0.00176 0.00027 0.00296
Hf1 0.00620 0.00003 -0.00251
Hf2 -0.04374 -0.01665 -0.03065
Hf3 -0.00094 0.00166 0.00347
Hf4 0.00145 -0.00055 -0.00159

F9 moved by 0.00000 0.01500 0.00000; energy -114468.941468
F1 -0.00104 0.02203 -0.00099
F2 0.00330 0.00383 0.00053
F3 0.00083 -0.00029 0.00142
F4 0.00053 -0.00001 -0.00037
F5 0.00134 0.00417 0.00152
F6 0.00030 0.00012 0.00038
F7 0.01139 0.00646 -0.00332
F8 0.00058 0.00046 -0.00029
F9 -0.02928 -0.05550 -0.01644
F10 -0.00109 0.00009 -0.00131
F11 0.00000 -0.00019 -0.00024
F12 0.00013 0.00407 -0.00434
F13 -0.00004 -0.00071 0.00065
F14 0.00026 -0.00257 0.00177
F15 0.00012 -0.00016 0.00001
F16 0.00069 0.00014 0.00001
F17 0.00073 -0.00252 0.00240
F18 0.00032 0.00075 -0.00002
F19 -0.00205 -0.00050 -0.00014
F20 -0.00022 -0.00023 -0.00054
F21 -0.00005 -0.00020 -0.00001
F22 0.00056 0.00003 0.00163
F23 -0.00073 -0.00034 -0.00030
F24 0.00033 0.00036 0.00115
F25 -0.00375 -0.00104 -0.00190
F26 0.00054 -0.00046 -0.00043
F27 -0.00011 -0.00006 0.00017
F28 -0.00083 0.00011 0.00015
Pr1 0.00052 0.00020 0.00204
Pr2 -0.01870 0.00837 -0.01397
Tb1 -0.00041 -0.00184 -0.00151
Tb2 -0.00098 0.00028 0.00110
Hf1 0.00022 -0.00009 0.00039
Hf2 0.03710 0.01712 0.03276
Hf3 -0.00118 -0.00205 -0.00116
Hf4 0.00069 0.00015 -0.00079

F9 moved by -0.01460 0.00342 -0.00004; energy -114468.940668
F1 0.00950 0.00158 -0.00596
F2 -0.00899 -0.00145 0.00515
F3 -0.00783 0.00867 -0.00988
F4 -0.00696 0.00180 -0.00133
F5 -0.02320 -0.01730 -0.01377
F6 -0.00767 -0.00002 0.00074
F7 -0.01582 -0.01546 0.01065
F8 -0.00555 -0.00217 0.00261
F9 0.16963 0.01891 0.10369
F10 0.00022 -0.00010 0.00190
F11 0.00109 -0.00098 -0.00228
F12 0.00783 0.00576 -0.00820
F13 -0.01148 -0.00403 0.00711
F14 0.01141 0.00060 -0.00472
F15 -0.00374 0.00063 0.00275
F16 0.00243 -0.00130 -0.00243
F17 -0.00156 0.00573 -0.00887
F18 0.00125 0.00202 -0.00484
F19 -0.01052 -0.00399 -0.00354
F20 0.00031 -0.00071 -0.00375
F21 0.00069 0.00078 -0.00284
F22 0.00651 -0.00483 -0.00822
F23 -0.00480 -0.00031 -0.00291
F24 0.00366 0.00022 0.00361
F25 -0.01771 0.00709 0.00432
F26 -0.00411 0.00140 0.00298
F27 0.00063 0.00043 -0.00269
F28 -0.00342 -0.00075 0.00163
Pr1 -0.01091 0.00029 0.00885
Pr2 -0.03938 0.00810 -0.01657
Tb1 0.01762 -0.00042 -0.01457
Tb2 0.01087 0.00216 0.01184
Hf1 0.02408 0.00310 -0.01270
Hf2 -0.08402 -0.01469 -0.05705
Hf3 -0.01289 0.00005 0.01246
Hf4 0.01283 -0.00081 0.00684

F9 moved by 0.01460 -0.00342 0.00004; energy -114468.940703
F1 -0.00792 -0.00150 0.00500
F2 0.00673 0.00092 -0.00386
F3 0.00851 -0.00949 0.01165
F4 0.00648 -0.00136 0.00005
F5 0.02346 0.01763 0.01500
F6 0.00691 -0.00043 -0.00074
F7 0.01549 0.01488 -0.01056
F8 0.00575 0.00251 -0.00240
F9 -0.16625 -0.01586 -0.09970
F10 -0.00248 -0.00021 -0.00371
F11 -0.00121 0.00075 0.00202
F12 -0.00789 -0.00601 0.00844
F13 0.01028 0.00412 -0.00613
F14 -0.00909 -0.00109 0.00369
F15 0.00407 -0.00062 -0.00238
F16 -0.00081 0.00144 0.00178
F17 0.00239 -0.00613 0.00885
F18 -0.00019 -0.00029 0.00378
F19 0.00963 0.00582 0.00468
F20 -0.00087 0.00008 0.00219
F21 -0.00107 -0.00126 0.00293
F22 -0.00630 0.00444 0.00825
F23 0.00301 -0.00045 0.00217
F24 -0.00177 -0.00098 -0.00287
F25 0.01718 -0.00668 -0.00460
F26 0.00441 -0.00174 -0.00301
F27 -0.00089 -0.00044 0.00230
F28 0.00185 0.00089 -0.00099
Pr1 0.01003 0.00067 -0.00722
Pr2 0.04405 -0.00797 0.01729
Tb1 -0.01860 0.00097 0.01043
Tb2 -0.01014 -0.00158 -0.00767
Hf1 -0.01757 -0.00321 0.01067
Hf2 0.07287 0.01222 0.05404
Hf3 0.01076 -0.00046 -0.00997
Hf4 -0.01079 0.00043 -0.00940

F9 moved by -0.00260 0.00340 -0.01438; energy -114468.940733
F1 0.00191 0.00433 -0.00640
F2 -0.00623 0.00051 0.00704
F3 -0.00610 0.00636 -0.00783
F4 -0.00306 0.00048 0.00073
F5 -0.02167 -0.01754 -0.01549
F6 -0.00506 0.00090 0.00233
F7 0.00078 -0.00283 0.01226
F8 -0.00342 -0.00135 0.00194
F9 0.13045 0.01097 0.13835
F10 0.00199 -0.00051 0.00175
F11 0.00227 -0.00158 -0.00413
F12 0.00442 0.00965 -0.01391
F13 -0.00349 -0.00216 0.00692
F14 0.00590 -0.00338 -0.02756
F15 -0.00144 0.00026 0.00113
F16 0.00260 -0.00162 -0.00417
F17 -0.00291 0.00411 -0.00740
F18 -0.00080 0.00270 -0.00696
F19 -0.00850 -0.00368 -0.00343
F20 -0.00253 -0.00206 -0.00667
F21 0.00150 0.00136 -0.00427
F22 0.00330 -0.00421 -0.00986
F23 -0.00391 -0.00037 -0.00320
F24 0.00406 -0.00099 0.00057
F25 -0.01040 0.00688 0.00875
F26 -0.00247 0.00086 0.00181
F27 0.00134 0.00076 -0.00416
F28 -0.00196 -0.00009 0.00019
Pr1 -0.00829 -0.00056 0.01724
Pr2 -0.02285 0.00695 -0.02022
Tb1 0.00658 -0.00037 -0.01158
Tb2 0.00900 0.00210 0.01357
Hf1 0.01274 0.00106 -0.01338
Hf2 -0.07188 -0.01678 -0.07721
Hf3 -0.00972 0.00067 0.02361
Hf4 0.00787 -0.00084 0.00965

F9 moved by 0.00260 -0.00340 0.01438; energy -114468.940777
F1 -0.00048 -0.00400 0.00536
F2 0.00389 -0.00109 -0.00577
F3 0.00668 -0.00703 0.00946
F4 0.00256 -0.00003 -0.00202
F5 0.02195 0.01778 0.01652
F6 0.00430 -0.00136 -0.00235
F7 -0.00082 0.00260 -0.01226
F8 0.00359 0.00167 -0.00169
F9 -0.12529 -0.00828 -0.13404
F10 -0.00419 0.00019 -0.00349
F11 -0.00235 0.00133 0.00384
F12 -0.00440 -0.01017 0.01446
F13 0.00202 0.00218 -0.00585
F14 -0.00352 0.00264 0.02550
F15 0.00176 -0.00026 -0.00079
F16 -0.00101 0.00177 0.00354
F17 0.00372 -0.00456 0.00742
F18 0.00183 -0.00098 0.00591
F19 0.00756 0.00548 0.00455
F20 0.00198 0.00144 0.00511
F21 -0.00183 -0.00182 0.00431
F22 -0.00298 0.00380 0.00997
F23 0.00208 -0.00039 0.00245
F24 -0.00226 0.00024 0.00014
F25 0.01027 -0.00652 -0.00891
F26 0.00273 -0.00119 -0.00178
F27 -0.00164 -0.00078 0.00379
F28 0.00039 0.00023 0.00042
Pr1 0.00729 0.00150 -0.01554
Pr2 0.02629 -0.00653 0.01955
Tb1 -0.00752 0.00092 0.00756
Tb2 -0.00818 -0.00150 -0.00947
Hf1 -0.00614 -0.00111 0.01123
Hf2 0.05981 0.01444 0.07619
Hf3 0.00771 -0.00108 -0.02125
Hf4 -0.00582 0.00044 -0.01208

F11 moved by 0.00000 -0.01500 0.00000; energy -114468.941037
F1 0.00284 -0.00158 -0.00603
F2 -0.00140 -0.00019 -0.00079
F3 -0.00402 0.00444 -0.00082
F4 -0.00124 0.00100 -0.00245
F5 0.00138 0.00069 0.00097
F6 -0.00110 -0.00082 -0.00178
F7 0.00143 0.00036 -0.00214
F8 -0.00022 -0.00017 0.00042
F9 0.00022 -0.00010 -0.00046
F10 -0.00609 -0.00435 -0.00921
F11 -0.04087 0.11318 0.06898
F12 -0.00036 -0.00039 0.00064
F13 -0.00107 0.00007 -0.00056
F14 0.00036 0.00007 -0.00059
F15 0.00984 -0.00129 -0.00711
F16 0.00226 -0.00014 0.00002
F17 0.00249 0.00021 -0.00021
F18 0.00484 -0.00154 0.00333
F19 -0.00452 -0.00427 -0.00464
F20 0.00221 0.00256 0.00247
F21 -0.01488 -0.05715 -0.00011
F22 -0.00069 0.00014 0.00066
F23 0.01761 -0.00676 0.00100
F24 0.00250 -0.00013 0.00117
F25 0.00142 -0.00066 -0.00188
F26 -0.00125 0.00090 -0.00017
F27 0.00110 -0.00035 0.00011
F28 -0.00453 0.00231 0.00682
Pr1 0.01893 -0.01231 -0.01356
Pr2 0.00461 0.00061 0.00263
Tb1 -0.00313 0.00187 0.00280
Tb2 -0.00573 -0.00128 -0.00239
Hf1 0.00901 -0.00080 0.00534
Hf2 -0.00771 0.00148 0.00605
Hf3 -0.00478 0.00000 -0.00313
Hf4 0.02057 -0.03561 -0.04540

F11 moved by 0.00000 0.01500 0.00000; energy -114468.941036
F1 -0.00147 0.00165 0.00498
F2 -0.00087 -0.00035 0.00215
F3 0.00463 -0.00506 0.00259
F4 0.00073 -0.00056 0.00117
F5 -0.00088 -0.00024 0.00030
F6 0.00030 0.00038 0.00181
F7 -0.00171 -0.00072 0.00215
F8 0.00039 0.00050 -0.00018
F9 0.00196 -0.00022 0.00223
F10 0.00398 0.00409 0.00765
F11 0.04133 -0.11285 -0.06682
F12 0.00044 0.00014 -0.00033
F13 -0.00033 -0.00003 0.00168
F14 0.00196 -0.00061 -0.00077
F15 -0.00946 0.00123 0.00745
F16 -0.00065 0.00028 -0.00065
F17 -0.00173 -0.00066 0.00019
F18 -0.00385 0.00331 -0.00445
F19 0.00353 0.00601 0.00577
F20 -0.00270 -0.00321 -0.00406
F21 0.01391 0.05624 -0.00081
F22 0.00102 -0.00060 -0.00070
F23 -0.01915 0.00600 -0.00181
F24 -0.00066 -0.00061 -0.00041
F25 -0.00162 0.00099 0.00165
F26 0.00150 -0.00126 0.00014
F27 -0.00139 0.00033 -0.00048
F28 0.00292 -0.00222 -0.00613
Pr1 -0.02105 0.01388 0.01598
Pr2 -0.00368 0.00033 -0.00449
Tb1 0.00237 -0.00129 -0.00694
Tb2 0.00659 0.00184 0.00650
Hf1 -0.00257 0.00078 -0.00752
Hf2 0.00124 -0.00157 -0.00392
Hf3 0.00264 -0.00043 0.00553
Hf4 -0.01766 0.03450 0.04051

F11 moved by -0.01460 0.00342 -0.00004; energy -114468.941017
F1 -0.00300 0.00188 0.00773
F2 0.00038 -0.00049 0.00113
F3 0.00788 -0.00455 -0.00431
F4 0.00034 -0.00059 0.00084
F5 -0.00312 -0.00110 -0.00054
F6 0.00066 0.00035 0.00163
F7 -0.00329 -0.00185 0.00373
F8 -0.00029 0.00031 -0.00065
F9 0.00243 -0.00021 0.00333
F10 0.00792 0.00086 0.00403
F11 0.10369 -0.06638 -0.05687
F12 0.00044 0.00033 -0.00123
F13 0.00081 0.00047 0.00086
F14 -0.00560 -0.00125 0.00808
F15 -0.00658 0.00089 0.00572
F16 -0.00304 0.00102 -0.00011
F17 -0.00419 -0.00013 0.00013
F18 -0.00723 0.00349 -0.00549
F19 0.00734 0.00837 0.00986
F20 -0.01460 -0.00448 -0.00888
F21 0.01743 0.01583 -0.01377
F22 0.00079 -0.00082 -0.00188
F23 -0.02580 0.01335 0.00034
F24 -0.00355 -0.00073 -0.00151
F25 -0.00348 0.00231 0.00313
F26 -0.00293 -0.00180 -0.00534
F27 -0.00431 0.00016 0.00050
F28 -0.00732 -0.00664 0.01473
Pr1 -0.04081 0.02539 0.01895
Pr2 -0.00726 -0.00022 -0.00214
Tb1 0.00663 -0.00045 -0.01199
Tb2 0.01699 0.00135 0.00776
Hf1 -0.00462 0.00205 -0.00160
Hf2 0.00842 -0.00185 -0.00938
Hf3 0.01320 0.00126 0.00943
Hf4 -0.04433 0.01386 0.02373

F11 moved by 0.01460 -0.00342 0.00004; energy -114468.941027
F1 0.00432 -0.00181 -0.00867
F2 -0.00264 -0.00005 0.00022
F3 -0.00721 0.00389 0.00604
F4 -0.00086 0.00104 -0.00211
F5 0.00361 0.00154 0.00182
F6 -0.00146 -0.00079 -0.00159
F7 0.00298 0.00148 -0.00368
F8 0.00044 0.00000 0.00090
F9 -0.00022 -0.00010 -0.00152
F10 -0.01000 -0.00120 -0.00583
F11 -0.10198 0.06490 0.05681
F12 -0.00034 -0.00057 0.00151
F13 -0.00220 -0.00044 0.00025
F14 0.00783 0.00071 -0.00928
F15 0.00672 -0.00089 -0.00521
F16 0.00462 -0.00088 -0.00053
F17 0.00494 -0.00031 -0.00014
F18 0.00818 -0.00171 0.00433
F19 -0.00841 -0.00670 -0.00883
F20 0.01367 0.00377 0.00711
F21 -0.01747 -0.01580 0.01377
F22 -0.00041 0.00033 0.00182
F23 0.02466 -0.01468 -0.00129
F24 0.00534 -0.00002 0.00224
F25 0.00325 -0.00196 -0.00333
F26 0.00325 0.00148 0.00542
F27 0.00400 -0.00018 -0.00087
F28 0.00567 0.00684 -0.01420
Pr1 0.03697 -0.02220 -0.01535
Pr2 0.00810 0.00118 0.00023
Tb1 -0.00734 0.00101 0.00779
Tb2 -0.01608 -0.00080 -0.00369
Hf1 0.01116 -0.00210 -0.00053
Hf2 -0.01478 0.00173 0.01138
Hf3 -0.01527 -0.00163 -0.00689
Hf4 0.04696 -0.01510 -0.02812

F11 moved by -0.00260 0.00340 -0.01438; energy -114468.941069
F1 0.00214 -0.00029 -0.00280
F2 -0.00064 -0.00058 -0.00355
F3 -0.01156 0.00213 -0.02402
F4 -0.00282 0.00214 -0.00476
F5 0.00051 0.00035 0.00039
F6 -0.00161 -0.00170 -0.00460
F7 0.00212 0.00139 -0.00352
F8 -0.00099 -0.00018 -0.00037
F9 -0.00061 -0.00010 -0.00203
F10 -0.00569 -0.00353 -0.01025
F11 -0.01628 0.03356 0.12487
F12 -0.00107 -0.00047 0.00073
F13 -0.00102 0.00026 -0.00373
F14 0.01020 0.00119 -0.00751
F15 0.00975 -0.00007 -0.00822
F16 0.00101 0.00045 0.00115
F17 0.00206 -0.00027 0.00001
F18 0.00460 -0.00147 0.00383
F19 -0.00564 -0.00392 -0.00768
F20 -0.00133 0.00120 0.00301
F21 -0.00911 -0.00247 0.01088
F22 -0.00146 0.00032 0.00100
F23 0.00189 0.00044 0.01095
F24 0.00328 -0.00008 0.00137
F25 0.00215 -0.00163 -0.00316
F26 -0.00535 -0.00072 -0.00330
F27 0.00005 -0.00049 0.00143
F28 0.01179 0.00766 -0.01182
Pr1 -0.01121 0.00480 -0.01195
Pr2 0.00797 -0.00176 0.01057
Tb1 -0.00575 0.00080 0.00929
Tb2 0.00079 -0.00099 -0.00314
Hf1 0.01221 0.00061 0.01629
Hf2 -0.01007 0.00065 0.01070
Hf3 -0.00173 0.00010 -0.00549
Hf4 0.02141 -0.03734 -0.08456

F11 moved by 0.00260 -0.00340 0.01438; energy -114468.941079
F1 -0.00073 0.00031 0.00160
F2 -0.00164 0.00004 0.00489
F3 0.01176 -0.00277 0.02477
F4 0.00232 -0.00169 0.00347
F5 0.00001 0.00009 0.00087
F6 0.00081 0.00127 0.00462
F7 -0.00238 -0.00174 0.00350
F8 0.00119 0.00052 0.00058
F9 0.00276 -0.00022 0.00378
F10 0.00349 0.00332 0.00855
F11 0.01395 -0.03118 -0.12125
F12 0.00113 0.00020 -0.00039
F13 -0.00037 -0.00022 0.00487
F14 -0.00805 -0.00176 0.00620
F15 -0.00938 0.00011 0.00850
F16 0.00060 -0.00032 -0.00176
F17 -0.00126 -0.00015 -0.00005
F18 -0.00355 0.00320 -0.00490
F19 0.00457 0.00566 0.00874
F20 0.00085 -0.00180 -0.00453
F21 0.00874 0.00226 -0.01061
F22 0.00179 -0.00077 -0.00099
F23 -0.00383 -0.00112 -0.01166
F24 -0.00140 -0.00066 -0.00058
F25 -0.00232 0.00195 0.00290
F26 0.00577 0.00040 0.00333
F27 -0.00033 0.00048 -0.00180
F28 -0.01308 -0.00739 0.01225
Pr1 0.01045 -0.00403 0.01399
Pr2 -0.00692 0.00264 -0.01242
Tb1 0.00491 -0.00022 -0.01338
Tb2 -0.00001 0.00157 0.00732
Hf1 -0.00578 -0.00070 -0.01845
Hf2 0.00357 -0.00070 -0.00849
Hf3 -0.00049 -0.00052 0.00777
Hf4 -0.01715 0.03393 0.07874

F15 moved by 0.00000 -0.01500 0.00000; energy -114468.941148
F1 0.00147 -0.00059 -0.00152
F2 -0.00109 -0.00015 0.00056
F3 0.00261 -0.00117 0.00200
F4 -0.00256 0.00161 -0.00391
F5 -0.00013 -0.00012 -0.00028
F6 0.00011 -0.00366 0.00421
F7 0.00358 0.00108 -0.00477
F8 -0.00019 0.00022 -0.00014
F9 0.00179 0.00000 0.00107
F10 -0.00156 -0.00011 -0.00164
F11 0.00061 -0.00148 -0.00078
F12 -0.00005 -0.00046 0.00076
F13 -0.00073 -0.00025 0.00043
F14 0.00192 -0.00007 -0.00160
F15 0.00783 0.09854 0.04563
F16 0.00106 0.00035 0.00010
F17 0.00030 0.00015 -0.00095
F18 0.00079 0.00094 -0.00069
F19 -0.02377 -0.00241 -0.00010
F20 0.00028 -0.00024 -0.00075
F21 0.00377 0.00417 -0.00185
F22 0.00023 -0.00014 0.00038
F23 -0.00272 0.00215 -0.00007
F24 -0.00150 -0.00781 0.00095
F25 0.00445 -0.00375 -0.00534
F26 -0.00006 -0.00023 -0.00060
F27 -0.00048 -0.00020 -0.00035
F28 0.00714 -0.04688 -0.01369
Pr1 -0.00272 0.00020 0.00391
Pr2 0.00054 0.00207 -0.00208
Tb1 0.00189 -0.02275 -0.02511
Tb2 0.00180 0.00017 0.00403
Hf1 0.00501 -0.00172 0.00008
Hf2 -0.00580 0.00005 0.00468
Hf3 -0.00164 0.00048 0.00051
Hf4 -0.00219 -0.01800 -0.00308

F15 moved by 0.00000 0.01500 0.00000; energy -114468.941161
F1 -0.00005 0.00060 0.00035
F2 -0.00120 -0.00039 0.00080
F3 -0.00197 0.00046 -0.00033
F4 0.00193 -0.00103 0.00252
F5 0.00063 0.00054 0.00151
F6 -0.00114 0.00314 -0.00430
F7 -0.00374 -0.00131 0.00470
F8 0.00036 0.00012 0.00033
F9 0.00043 -0.00032 0.00071
F10 -0.00065 -0.00021 -0.00017
F11 -0.00062 0.00104 0.00022
F12 0.00015 0.00022 -0.00044
F13 -0.00069 0.00028 0.00069
F14 0.00040 -0.00045 0.00021
F15 -0.00720 -0.09608 -0.04373
F16 0.00050 -0.00020 -0.00073
F17 0.00049 -0.00057 0.00088
F18 0.00025 0.00078 -0.00038
F19 0.02259 0.00445 0.00124
F20 -0.00079 -0.00037 -0.00082
F21 -0.00405 -0.00453 0.00183
F22 0.00013 -0.00033 -0.00040
F23 0.00081 -0.00286 -0.00099
F24 0.00370 0.00714 -0.00002
F25 -0.00440 0.00391 0.00480
F26 0.00034 -0.00013 0.00055
F27 0.00019 0.00019 -0.00001
F28 -0.00944 0.04775 0.01537
Pr1 0.00163 0.00076 -0.00194
Pr2 0.00037 -0.00115 0.00015
Tb1 -0.00251 0.01955 0.01908
Tb2 -0.00089 0.00043 0.00023
Hf1 0.00160 0.00167 -0.00212
Hf2 -0.00084 -0.00006 -0.00235
Hf3 -0.00062 -0.00093 0.00175
Hf4 0.00432 0.01789 0.00080

F15 moved by -0.01460 0.00342 -0.00004; energy -114468.940874
F1 -0.00178 0.00149 0.00232
F2 -0.00147 -0.00010 -0.00044
F3 -0.00555 0.00288 -0.00286
F4 0.00471 -0.00229 0.00117
F5 0.00123 0.00083 0.00238
F6 0.00195 0.00331 -0.00486
F7 -0.00924 0.00122 0.01515
F8 0.00174 0.00074 -0.00029
F9 -0.00297 -0.00018 -0.00008
F10 -0.00022 -0.00014 0.00066
F11 -0.00470 0.00965 0.01278
F12 -0.00381 -0.00127 0.00120
F13 -0.00021 0.00051 0.00004
F14 -0.00159 -0.00081 0.00189
F15 0.13562 -0.01481 -0.06168
F16 -0.00242 0.00104 -0.00438
F17 0.00016 -0.00098 0.00160
F18 -0.00166 0.00142 -0.00152
F19 -0.03435 -0.02221 -0.00892
F20 -0.00472 -0.00185 -0.00215
F21 -0.00772 -0.00814 0.00479
F22 -0.00400 0.00126 0.00118
F23 0.00956 -0.00177 0.00243
F24 -0.00765 -0.00331 -0.00446
F25 -0.00269 0.00115 0.00481
F26 0.00172 -0.00048 0.00014
F27 0.00056 0.00036 -0.00172
F28 0.00523 0.02363 0.00486
Pr1 0.00938 0.00020 -0.00640
Pr2 0.01216 0.00107 0.00410
Tb1 -0.02628 -0.00023 -0.00106
Tb2 -0.00474 0.00010 0.00356
Hf1 -0.00248 0.00084 -0.00050
Hf2 0.00503 0.00154 -0.01118
Hf3 0.01424 -0.00111 0.00812
Hf4 -0.07304 0.00640 0.03933

F15 moved by 0.01460 -0.00342 0.00004; energy -114468.940901
F1 0.00315 -0.00144 -0.00343
F2 -0.00078 -0.00044 0.00177
F3 0.00605 -0.00348 0.00439
F4 -0.00513 0.00273 -0.00232
F5 -0.00073 -0.00038 -0.00110
F6 -0.00275 -0.00372 0.00479
F7 0.00908 -0.00168 -0.01545
F8 -0.00156 -0.00041 0.00054
F9 0.00512 -0.00014 0.00183
F10 -0.00191 -0.00019 -0.00239
F11 0.00454 -0.00969 -0.01288
F12 0.00388 0.00101 -0.00089
F13 -0.00116 -0.00047 0.00107
F14 0.00386 0.00027 -0.00321
F15 -0.13067 0.01468 0.05800
F16 0.00406 -0.00090 0.00383
F17 0.00061 0.00055 -0.00161
F18 0.00268 0.00032 0.00046
F19 0.03242 0.02315 0.00977
F20 0.00415 0.00121 0.00057
F21 0.00729 0.00756 -0.00475
F22 0.00433 -0.00172 -0.00121
F23 -0.01129 0.00100 -0.00333
F24 0.00949 0.00257 0.00520
F25 0.00240 -0.00076 -0.00493
F26 -0.00143 0.00014 -0.00011
F27 -0.00086 -0.00038 0.00136
F28 -0.00658 -0.02316 -0.00420
Pr1 -0.01029 0.00073 0.00816
Pr2 -0.01120 -0.00016 -0.00586
Tb1 0.02565 0.00095 -0.00320
Tb2 0.00559 0.00048 0.00052
Hf1 0.00882 -0.00088 -0.00176
Hf2 -0.01141 -0.00166 0.01331
Hf3 -0.01634 0.00074 -0.00575
Hf4 0.07092 -0.00641 -0.03719

F15 moved by -0.00260 0.00340 -0.01438; energy -114468.941345
F1 0.00243 -0.00116 -0.00303
F2 -0.00230 -0.00045 0.00133
F3 0.00551 -0.00443 0.00768
F4 -0.00766 -0.00046 -0.01170
F5 -0.00071 -0.00099 -0.00241
F6 -0.00944 0.00267 -0.00699
F7 0.00874 -0.00160 -0.00834
F8 0.00058 0.00124 -0.00334
F9 0.00281 -0.00002 0.00122
F10 -0.00339 0.00016 -0.00408
F11 0.00281 -0.00516 -0.00847
F12 0.00010 -0.00055 0.00178
F13 -0.00228 0.00009 -0.00012
F14 0.00294 0.00021 -0.00303
F15 -0.02589 0.02192 0.08455
F16 -0.00184 0.00085 -0.00085
F17 -0.00021 0.00095 -0.00276
F18 0.00057 0.00072 -0.00095
F19 -0.00835 -0.00271 0.01105
F20 0.00077 0.00013 -0.00061
F21 0.00507 0.00540 -0.00325
F22 0.00011 0.00016 0.00126
F23 -0.00356 0.00007 -0.02455
F24 0.00420 0.00074 0.00574
F25 0.00378 -0.00009 -0.00567
F26 0.00056 -0.00179 -0.00437
F27 -0.00150 0.00026 -0.00034
F28 0.00216 -0.00337 0.00767
Pr1 -0.00560 0.00087 0.00800
Pr2 0.00159 0.00095 -0.00663
Tb1 -0.00089 -0.01473 -0.02052
Tb2 0.00731 0.00193 0.01260
Hf1 0.01238 -0.00084 0.01222
Hf2 -0.01055 0.00006 0.01238
Hf3 -0.00053 -0.00188 -0.00344
Hf4 0.02025 0.00086 -0.04205

F15 moved by 0.00260 -0.00340 0.01438; energy -114468.941348
F1 -0.00104 0.00120 0.00190
F2 0.00001 -0.00009 0.00003
F3 -0.00499 0.00385 -0.00618
F4 0.00703 0.00079 0.01016
F5 0.00124 0.00144 0.00369
F6 0.00849 -0.00297 0.00689
F7 -0.00891 0.00118 0.00832
F8 -0.00039 -0.00092 0.00358
F9 -0.00062 -0.00030 0.00056
F10 0.00119 -0.00049 0.00230
F11 -0.00286 0.00487 0.00813
F12 -0.00004 0.00030 -0.00147
F13 0.00086 -0.00006 0.00126
F14 -0.00066 -0.00074 0.00169
F15 0.02765 -0.02224 -0.08520
F16 0.00348 -0.00072 0.00022
F17 0.00101 -0.00138 0.00274
F18 0.00046 0.00102 -0.00014
F19 0.00766 0.00455 -0.00985
F20 -0.00133 -0.00077 -0.00097
F21 -0.00539 -0.00586 0.00328
F22 0.00022 -0.00062 -0.00129
F23 0.00169 -0.00086 0.02464
F24 -0.00242 -0.00152 -0.00500
F25 -0.00398 0.00049 0.00543
F26 -0.00027 0.00145 0.00437
F27 0.00123 -0.00027 -0.00005
F28 -0.00373 0.00327 -0.00725
Pr1 0.00462 0.00007 -0.00613
Pr2 -0.00064 -0.00005 0.00475
Tb1 0.00014 0.01547 0.01623
Tb2 -0.00661 -0.00138 -0.00848
Hf1 -0.00580 0.00075 -0.01438
Hf2 0.00403 -0.00013 -0.01023
Hf3 -0.00158 0.00150 0.00589
Hf4 -0.01974 -0.00082 0.04058

F16 moved by 0.00000 -0.01500 0.00000; energy -114468.940756
F1 0.00017 0.00021 -0.00080
F2 0.00020 -0.00069 -0.00082
F3 0.00253 -0.00116 0.00146
F4 -0.00019 0.00042 -0.00122
F5 -0.00189 -0.00198 -0.00134
F6 0.00016 -0.00051 -0.00064
F7 -0.00056 -0.00006 -0.00034
F8 0.00315 0.00409 -0.00346
F9 -0.00035 -0.00023 -0.00067
F10 -0.00022 -0.00020 -0.00086
F11 0.00090 -0.00034 0.00002
F12 0.00646 0.00223 -0.00944
F13 0.00029 0.00073 -0.00074
F14 0.00061 -0.00054 -0.00066
F15 0.00123 0.00027 0.00090
F16 -0.03258 0.15185 0.01359
F17 -0.00128 0.00079 -0.00004
F18 -0.01642 -0.01599 -0.00857
F19 0.00086 0.00127 0.00095
F20 0.01202 0.00187 0.00512
F21 0.00099 0.00007 0.00030
F22 0.01229 -0.01526 -0.01023
F23 0.00422 0.00097 0.00098
F24 -0.00343 -0.01627 -0.00202
F25 -0.00042 0.00013 -0.00050
F26 0.00204 -0.00225 -0.00116
F27 -0.01346 -0.04763 0.01732
F28 -0.00039 -0.00007 0.00066
Pr1 -0.00006 -0.00208 -0.00194
Pr2 -0.00412 0.00024 0.00392
Tb1 0.00069 -0.00002 -0.00124
Tb2 0.00001 -0.00274 0.00496
Hf1 -0.00064 -0.00082 0.00285
Hf2 0.00008 0.00063 0.00401
Hf3 0.03310 -0.05750 -0.00664
Hf4 -0.00599 0.00057 -0.00372

F16 moved by 0.00000 0.01500 0.00000; energy -114468.940804
F1 0.00120 -0.00017 -0.00033
F2 -0.00244 0.00014 0.00213
F3 -0.00192 0.00050 0.00014
F4 -0.00032 0.00004 -0.00008
F5 0.00231 0.00235 0.00256
F6 -0.00095 0.00005 0.00065
F7 0.00029 -0.00028 0.00033
F8 -0.00296 -0.00374 0.00367
F9 0.00249 -0.00009 0.00239
F10 -0.00193 -0.00012 -0.00090
F11 -0.00095 0.00008 -0.00035
F12 -0.00638 -0.00229 0.00965
F13 -0.00166 -0.00068 0.00183
F14 0.00166 0.00001 -0.00067
F15 -0.00090 -0.00029 -0.00049
F16 0.03013 -0.14259 -0.01389
F17 0.00200 -0.00118 -0.00006
F18 0.01788 0.01773 0.00808
F19 -0.00185 0.00048 0.00015
F20 -0.01252 -0.00227 -0.00659
F21 -0.00128 -0.00051 -0.00028
F22 -0.01133 0.01440 0.00975
F23 -0.00582 -0.00176 -0.00173
F24 0.00493 0.01563 0.00231
F25 0.00023 0.00020 0.00024
F26 -0.00165 0.00182 0.00111
F27 0.01253 0.04700 -0.01667
F28 -0.00120 0.00021 -0.00002
Pr1 -0.00095 0.00306 0.00375
Pr2 0.00498 0.00074 -0.00563
Tb1 -0.00141 0.00053 -0.00285
Tb2 0.00070 0.00368 -0.00056
Hf1 0.00705 0.00076 -0.00490
Hf2 -0.00648 -0.00071 -0.00178
Hf3 -0.03137 0.04819 0.00780
Hf4 0.00791 -0.00092 0.00124

F16 moved by -0.01460 0.00342 -0.00004; energy -114468.941061
F1 0.00184 -0.00048 -0.00113
F2 -0.00350 0.00032 0.00296
F3 -0.00448 0.00137 -0.00032
F4 -0.00061 0.00020 -0.00022
F5 0.00597 0.00437 0.00439
F6 -0.00160 0.00009 0.00064
F7 0.00129 0.00016 -0.00048
F8 -0.00354 -0.00377 0.00453
F9 0.00304 -0.00004 0.00278
F10 -0.00390 -0.00018 -0.00160
F11 -0.00375 0.00135 0.00098
F12 -0.00871 0.00293 0.01525
F13 -0.00245 -0.00103 0.00245
F14 0.00164 -0.00033 -0.00232
F15 -0.00330 0.00021 -0.00207
F16 0.09705 -0.06231 -0.02780
F17 0.00433 -0.00111 -0.00115
F18 -0.00141 -0.00371 -0.01242
F19 -0.00335 0.00005 -0.00030
F20 -0.02589 0.00614 -0.01026
F21 -0.00422 -0.00164 0.00089
F22 -0.01341 0.00343 0.00972
F23 -0.01870 -0.00008 0.00000
F24 0.00974 0.00395 0.00145
F25 0.00114 -0.00032 -0.00059
F26 -0.00327 0.00247 0.00292
F27 0.01067 0.00295 -0.00060
F28 -0.00236 -0.00029 -0.00055
Pr1 0.00731 0.00275 0.00849
Pr2 0.00930 0.00067 -0.00895
Tb1 -0.00081 0.00119 0.00091
Tb2 -0.01566 0.00324 0.00908
Hf1 0.01039 0.00049 -0.00713
Hf2 -0.01058 -0.00088 0.00064
Hf3 -0.04793 0.03993 0.00647
Hf4 0.01971 -0.00208 0.00335

F16 moved by 0.01460 -0.00342 0.00004; energy -114468.941073
F1 -0.00046 0.00053 0.00001
F2 0.00123 -0.00086 -0.00162
F3 0.00502 -0.00199 0.00187
F4 0.00011 0.00024 -0.00107
F5 -0.00543 -0.00390 -0.00311
F6 0.00080 -0.00052 -0.00063
F7 -0.00156 -0.00051 0.00049
F8 0.00373 0.00411 -0.00431
F9 -0.00088 -0.00027 -0.00102
F10 0.00173 -0.00014 -0.00016
F11 0.00367 -0.00158 -0.00129
F12 0.00889 -0.00327 -0.01525
F13 0.00105 0.00107 -0.00133
F14 0.00063 -0.00021 0.00099
F15 0.00355 -0.00021 0.00238
F16 -0.09694 0.06575 0.02720
F17 -0.00357 0.00069 0.00110
F18 0.00231 0.00546 0.01139
F19 0.00231 0.00167 0.00136
F20 0.02629 -0.00710 0.00901
F21 0.00387 0.00117 -0.00087
F22 0.01383 -0.00384 -0.00977
F23 0.01643 -0.00070 -0.00060
F24 -0.00789 -0.00462 -0.00070
F25 -0.00133 0.00064 0.00035
F26 0.00361 -0.00286 -0.00294
F27 -0.01083 -0.00258 0.00016
F28 0.00078 0.00044 0.00117
Pr1 -0.00822 -0.00187 -0.00671
Pr2 -0.00831 0.00024 0.00713
Tb1 -0.00004 -0.00061 -0.00500
Tb2 0.01628 -0.00258 -0.00436
Hf1 -0.00392 -0.00055 0.00499
Hf2 0.00412 0.00081 0.00154
Hf3 0.04669 -0.04371 -0.00474
Hf4 -0.01752 0.00167 -0.00566

F16 moved by -0.00260 0.00340 -0.01438; energy -114468.941132
F1 0.00023 -0.00025 -0.00192
F2 0.00067 -0.00067 -0.00155
F3 0.00114 -0.00076 0.00174
F4 -0.00154 0.00135 -0.00333
F5 -0.00443 -0.00329 -0.00431
F6 -0.00123 -0.00121 -0.00224
F7 0.00027 0.00109 -0.00442
F8 0.00399 0.00436 -0.00498
F9 -0.00042 -0.00043 -0.00202
F10 -0.00044 -0.00031 -0.00134
F11 -0.00060 0.00049 0.00149
F12 0.01308 -0.00627 -0.00877
F13 0.00047 0.00091 -0.00138
F14 0.00065 -0.00015 -0.00150
F15 -0.00465 0.00039 -0.00007
F16 0.00044 -0.02608 0.09829
F17 -0.00396 0.00222 -0.00577
F18 -0.00825 -0.01072 0.00043
F19 -0.00078 0.00093 0.00073
F20 -0.00845 0.00396 0.00305
F21 -0.00087 -0.00082 0.00144
F22 0.00236 0.00403 0.00042
F23 0.00362 -0.00039 0.00497
F24 -0.00205 0.00266 -0.00433
F25 0.00037 -0.00068 -0.00313
F26 0.00687 -0.00535 -0.00454
F27 0.00530 0.02297 0.00048
F28 -0.00193 -0.00030 0.00162
Pr1 0.00304 0.00099 0.00037
Pr2 -0.00552 -0.00076 0.00397
Tb1 0.00704 0.00066 0.00608
Tb2 0.01169 -0.00652 -0.04868
Hf1 -0.00128 -0.00038 0.00850
Hf2 0.00110 -0.00060 0.01388
Hf3 -0.01942 0.01853 -0.03467
Hf4 0.00349 0.00040 -0.00848

F16 moved by 0.00260 -0.00340 0.01438; energy -114468.941118
F1 0.00118 0.00028 0.00078
F2 -0.00297 0.00014 0.00292
F3 -0.00061 0.00014 -0.00017
F4 0.00103 -0.00091 0.00206
F5 0.00502 0.00378 0.00562
F6 0.00042 0.00078 0.00228
F7 -0.00054 -0.00144 0.00442
F8 -0.00385 -0.00409 0.00527
F9 0.00263 0.00011 0.00381
F10 -0.00178 -0.00001 -0.00044
F11 0.00051 -0.00074 -0.00181
F12 -0.01284 0.00587 0.00907
F13 -0.00189 -0.00089 0.00252
F14 0.00165 -0.00039 0.00014
F15 0.00486 -0.00038 0.00043
F16 0.00279 0.02506 -0.10137
F17 0.00484 -0.00270 0.00584
F18 0.00938 0.01267 -0.00163
F19 -0.00027 0.00080 0.00036
F20 0.00789 -0.00460 -0.00477
F21 0.00052 0.00037 -0.00142
F22 -0.00216 -0.00437 -0.00026
F23 -0.00542 -0.00038 -0.00579
F24 0.00391 -0.00321 0.00509
F25 -0.00056 0.00101 0.00290
F26 -0.00674 0.00514 0.00463
F27 -0.00573 -0.02342 -0.00099
F28 0.00033 0.00043 -0.00098
Pr1 -0.00395 -0.00005 0.00159
Pr2 0.00655 0.00166 -0.00592
Tb1 -0.00782 -0.00007 -0.01022
Tb2 -0.01247 0.00809 0.05602
Hf1 0.00786 0.00030 -0.01076
Hf2 -0.00768 0.00053 -0.01173
Hf3 0.01722 -0.01875 0.03644
Hf4 -0.00129 -0.00079 0.00608

F18 moved by 0.00000 -0.01500 0.00000; energy -114468.941090
F1 0.00008 0.00092 0.00186
F2 -0.00186 -0.00006 0.00203
F3 -0.00108 0.00019 0.00028
F4 0.00032 -0.00039 0.00029
F5 0.00025 0.00197 0.00070
F6 -0.00033 0.00018 0.00077
F7 -0.00054 -0.00082 0.00175
F8 -0.00021 -0.00066 0.00110
F9 0.00230 -0.00004 0.00261
F10 0.00365 0.00121 0.00274
F11 0.00207 -0.00255 -0.00354
F12 -0.00648 -0.00523 0.00753
F13 -0.00098 -0.00025 0.00171
F14 -0.00185 -0.00283 -0.00292
F15 0.00073 0.00008 -0.00006
F16 -0.00796 -0.01683 -0.01508
F17 -0.00063 -0.01557 0.00622
F18 -0.03233 0.10493 -0.03071
F19 -0.00096 0.00059 0.00014
F20 -0.01417 -0.04242 -0.00165
F21 0.00072 0.00118 -0.00240
F22 -0.00259 0.00477 0.00160
F23 -0.00138 -0.00077 -0.00173
F24 0.00763 0.00181 0.00462
F25 -0.00063 0.00070 0.00128
F26 0.00004 0.00055 0.00010
F27 0.02382 -0.00354 0.00006
F28 -0.00006 0.00046 0.00002
Pr1 0.01417 -0.00912 0.01385
Pr2 0.00396 0.00113 -0.00495
Tb1 -0.00272 0.00094 -0.00513
Tb2 0.00856 -0.00302 0.00475
Hf1 0.00188 0.00099 -0.00468
Hf2 -0.00378 -0.00042 -0.00332
Hf3 0.01004 -0.01738 0.01766
Hf4 0.00033 -0.00072 0.00252

F18 moved by 0.00000 0.01500 0.00000; energy -114468.941111
F1 0.00129 -0.00086 -0.00300
F2 -0.00041 -0.00047 -0.00068
F3 0.00165 -0.00083 0.00128
F4 -0.00082 0.00083 -0.00158
F5 0.00032 -0.00156 0.00042
F6 -0.00048 -0.00062 -0.00075
F7 0.00027 0.00047 -0.00176
F8 0.00040 0.00100 -0.00088
F9 -0.00013 -0.00028 -0.00085
F10 -0.00578 -0.00152 -0.00447
F11 -0.00216 0.00230 0.00324
F12 0.00662 0.00505 -0.00726
F13 -0.00042 0.00028 -0.00059
F14 0.00416 0.00227 0.00159
F15 -0.00045 -0.00008 0.00043
F16 0.00929 0.01689 0.01418
F17 0.00133 0.01494 -0.00582
F18 0.03353 -0.10403 0.03171
F19 -0.00007 0.00115 0.00094
F20 0.01431 0.04224 -0.00046
F21 -0.00108 -0.00163 0.00243
F22 0.00288 -0.00527 -0.00140
F23 -0.00044 0.00001 0.00097
F24 -0.00591 -0.00261 -0.00392
F25 0.00044 -0.00038 -0.00152
F26 0.00025 -0.00088 -0.00009
F27 -0.02436 0.00332 -0.00042
F28 -0.00154 -0.00033 0.00061
Pr1 -0.01442 0.00978 -0.01178
Pr2 -0.00299 -0.00024 0.00311
Tb1 0.00196 -0.00038 0.00105
Tb2 -0.00805 0.00337 -0.00054
Hf1 0.00459 -0.00105 0.00251
Hf2 -0.00270 0.00046 0.00557
Hf3 -0.01290 0.01830 -0.01736
Hf4 0.00181 0.00035 -0.00492

F18 moved by -0.01460 0.00342 -0.00004; energy -114468.940880
F1 0.00474 -0.00187 -0.00631
F2 -0.00147 -0.00026 -0.00001
F3 0.00007 -0.00047 0.00225
F4 -0.00171 0.00096 -0.00075
F5 0.00279 0.00324 0.01255
F6 -0.00117 -0.00036 0.00024
F7 0.00095 0.00070 -0.00190
F8 -0.00371 -0.00298 0.00527
F9 0.00156 0.00001 -0.00094
F10 -0.01179 -0.00194 -0.00770
F11 -0.00722 0.00462 0.00692
F12 0.00852 0.00498 -0.00893
F13 -0.00204 -0.00064 -0.00007
F14 0.00365 -0.00161 -0.00963
F15 -0.00208 0.00024 0.00073
F16 -0.00293 -0.01286 -0.00888
F17 0.00838 0.00197 0.00232
F18 0.12432 -0.05483 0.03283
F19 -0.00105 0.00136 0.00202
F20 0.01156 0.00692 0.01163
F21 -0.00810 -0.00412 0.00651
F22 0.00657 -0.00427 0.00824
F23 -0.00855 0.00041 -0.00408
F24 -0.00238 -0.00116 -0.00357
F25 0.00143 -0.00074 -0.00113
F26 -0.00417 0.00209 0.00354
F27 -0.04525 0.02390 -0.00686
F28 -0.00348 -0.00133 0.00088
Pr1 -0.03323 0.01806 -0.01493
Pr2 -0.00221 -0.00100 0.00000
Tb1 0.00332 -0.00022 0.00037
Tb2 0.00491 0.00697 -0.01266
Hf1 0.01443 -0.00088 -0.00118
Hf2 -0.01942 0.00073 0.00715
Hf3 -0.05102 0.01337 -0.00607
Hf4 0.01576 0.00100 -0.00786

F18 moved by 0.01460 -0.00342 0.00004; energy -114468.940888
F1 -0.00345 0.00196 0.00528
F2 -0.00082 -0.00027 0.00140
F3 0.00043 -0.00014 -0.00071
F4 0.00124 -0.00054 -0.00051
F5 -0.00222 -0.00281 -0.01125
F6 0.00038 -0.00007 -0.00021
F7 -0.00122 -0.00105 0.00191
F8 0.00391 0.00330 -0.00501
F9 0.00060 -0.00033 0.00273
F10 0.00979 0.00168 0.00606
F11 0.00723 -0.00496 -0.00737
F12 -0.00847 -0.00523 0.00925
F13 0.00064 0.00067 0.00123
F14 -0.00151 0.00103 0.00842
F15 0.00241 -0.00025 -0.00038
F16 0.00468 0.01288 0.00816
F17 -0.00763 -0.00233 -0.00249
F18 -0.12326 0.05716 -0.03432
F19 0.00000 0.00036 -0.00097
F20 -0.01247 -0.00804 -0.01331
F21 0.00790 0.00373 -0.00663
F22 -0.00644 0.00385 -0.00801
F23 0.00675 -0.00115 0.00331
F24 0.00435 0.00046 0.00441
F25 -0.00162 0.00107 0.00088
F26 0.00449 -0.00244 -0.00354
F27 0.04313 -0.02282 0.00613
F28 0.00191 0.00149 -0.00028
Pr1 0.03550 -0.01897 0.01852
Pr2 0.00331 0.00189 -0.00197
Tb1 -0.00421 0.00081 -0.00448
Tb2 -0.00521 -0.00676 0.01701
Hf1 -0.00807 0.00084 -0.00112
Hf2 0.01315 -0.00080 -0.00488
Hf3 0.04847 -0.01279 0.00706
Hf4 -0.01370 -0.00142 0.00567

F18 moved by -0.00260 0.00340 -0.01438; energy -114468.940854
F1 0.00057 -0.00055 -0.00638
F2 0.00045 -0.00098 -0.00268
F3 0.00318 -0.00128 0.00225
F4 -0.00026 0.00115 -0.00282
F5 0.01034 -0.00147 -0.01222
F6 -0.00011 -0.00101 -0.00161
F7 0.00121 0.00192 -0.00583
F8 0.00065 0.00039 0.00001
F9 -0.00341 -0.00064 -0.00555
F10 -0.00777 -0.00139 -0.00591
F11 -0.00567 0.00488 0.00768
F12 0.01093 0.00678 -0.01379
F13 -0.00020 0.00062 -0.00224
F14 -0.00267 -0.00447 -0.00690
F15 -0.00138 -0.00012 0.00008
F16 -0.01195 -0.00704 0.00264
F17 0.00529 0.00851 -0.00636
F18 0.05490 -0.06008 0.12084
F19 0.00086 0.00140 0.00129
F20 0.01695 0.02131 0.01100
F21 -0.00226 -0.00278 0.00571
F22 0.01517 -0.00552 -0.02934
F23 -0.00162 0.00029 0.00163
F24 -0.01013 -0.00308 -0.00779
F25 0.00219 -0.00183 -0.00443
F26 -0.00011 -0.00028 0.00063
F27 -0.02188 0.00539 0.01077
F28 -0.00215 -0.00064 0.00089
Pr1 -0.01299 0.00858 -0.02525
Pr2 -0.00810 0.00116 0.01220
Tb1 0.00333 -0.00077 0.00694
Tb2 -0.01196 -0.00075 -0.01983
Hf1 0.00438 -0.00119 0.00554
Hf2 -0.00302 0.00532 0.02652
Hf3 -0.02657 0.02806 -0.04813
Hf4 0.00382 0.00009 -0.00959

F18 moved by 0.00260 -0.00340 0.01438; energy -114468.940862
F1 0.00084 0.00057 0.00532
F2 -0.00270 0.00043 0.00399
F3 -0.00261 0.00064 -0.00065
F4 -0.00025 -0.00070 0.00152
F5 -0.01014 0.00194 0.01371
F6 -0.00069 0.00056 0.00162
F7 -0.00148 -0.00226 0.00580
F8 -0.00043 -0.00002 0.00015
F9 0.00555 0.00032 0.00727
F10 0.00559 0.00107 0.00415
F11 0.00563 -0.00519 -0.00805
F12 -0.01064 -0.00692 0.01387
F13 -0.00118 -0.00057 0.00334
F14 0.00506 0.00404 0.00557
F15 0.00166 0.00012 0.00030
F16 0.01338 0.00723 -0.00297
F17 -0.00461 -0.00920 0.00636
F18 -0.05296 0.05855 -0.11722
F19 -0.00187 0.00035 -0.00019
F20 -0.01735 -0.02167 -0.01229
F21 0.00187 0.00232 -0.00567
F22 -0.01439 0.00492 0.02850
F23 -0.00016 -0.00105 -0.00235
F24 0.01181 0.00227 0.00847
F25 -0.00238 0.00215 0.00417
F26 0.00043 -0.00009 -0.00066
F27 0.02157 -0.00549 -0.01081
F28 0.00054 0.00077 -0.00025
Pr1 0.01355 -0.00837 0.02761
Pr2 0.00896 -0.00023 -0.01399
Tb1 -0.00406 0.00133 -0.01101
Tb2 0.01230 0.00114 0.02413
Hf1 0.00205 0.00111 -0.00761
Hf2 -0.00338 -0.00545 -0.02423
Hf3 0.02216 -0.02418 0.04497
Hf4 -0.00167 -0.00044 0.00714

F21 moved by 0.00000 -0.01500 0.00000; energy -114468.940788
F1 -0.00278 0.00396 0.00553
F2 -0.00056 -0.00032 0.00162
F3 0.00740 -0.01629 0.00762
F4 0.00049 -0.00045 0.00095
F5 -0.00114 -0.00022 0.00041
F6 0.00033 0.00031 0.00179
F7 -0.00221 -0.00100 0.00256
F8 -0.00009 0.00018 0.00020
F9 0.00212 -0.00018 0.00235
F10 0.00372 -0.00041 0.00248
F11 0.00326 -0.05660 -0.01616
F12 0.00054 0.00025 -0.00059
F13 -0.00017 0.00006 0.00119
F14 0.00068 -0.00241 0.00048
F15 -0.00684 0.00429 0.00827
F16 -0.00057 0.00036 -0.00062
F17 -0.00250 -0.00076 0.00033
F18 -0.00317 0.00228 -0.00221
F19 0.00241 0.00587 0.00435
F20 -0.00267 -0.00535 -0.00404
F21 0.08770 0.14582 -0.06488
F22 -0.00075 0.00088 -0.00173
F23 -0.00772 0.00061 -0.00635
F24 -0.00155 -0.00058 -0.00076
F25 -0.00211 0.00133 0.00210
F26 0.00010 -0.00050 -0.00048
F27 -0.00169 0.00009 -0.00033
F28 -0.00106 -0.01475 -0.00051
Pr1 -0.01737 -0.00914 0.02331
Pr2 -0.00454 0.00164 -0.00155
Tb1 0.00357 -0.00075 -0.00863
Tb2 0.00656 0.00090 0.00491
Hf1 -0.00075 0.00081 -0.00493
Hf2 0.00227 -0.00141 -0.00487
Hf3 0.00453 -0.00092 0.00542
Hf4 -0.06548 -0.05759 0.04275

F21 moved by 0.00000 0.01500 0.00000; energy -114468.940766
F1 0.00413 -0.00387 -0.00657
F2 -0.00171 -0.00022 -0.00027
F3 -0.00691 0.01576 -0.00639
F4 -0.00101 0.00090 -0.00223
F5 0.00164 0.00066 0.00086
F6 -0.00114 -0.00075 -0.00178
F7 0.00194 0.00065 -0.00257
F8 0.00026 0.00015 0.00003
F9 0.00005 -0.00013 -0.00058
F10 -0.00591 0.00012 -0.00427
F11 -0.00275 0.05679 0.01665
F12 -0.00047 -0.00050 0.00091
F13 -0.00123 -0.00002 -0.00007
F14 0.00162 0.00191 -0.00187
F15 0.00729 -0.00440 -0.00809
F16 0.00218 -0.00022 -0.00001
F17 0.00328 0.00033 -0.00036
F18 0.00422 -0.00053 0.00111
F19 -0.00356 -0.00418 -0.00309
F20 0.00205 0.00468 0.00245
F21 -0.09249 -0.14942 0.06609
F22 0.00117 -0.00134 0.00176
F23 0.00588 -0.00144 0.00564
F24 0.00341 -0.00016 0.00154
F25 0.00192 -0.00101 -0.00234
F26 0.00018 0.00016 0.00049
F27 0.00142 -0.00010 -0.00004
F28 -0.00055 0.01490 0.00115
Pr1 0.01587 0.00976 -0.02060
Pr2 0.00552 -0.00078 -0.00031
Tb1 -0.00434 0.00133 0.00454
Tb2 -0.00577 -0.00033 -0.00079
Hf1 0.00727 -0.00088 0.00278
Hf2 -0.00876 0.00132 0.00706
Hf3 -0.00675 0.00058 -0.00304
Hf4 0.07203 0.06028 -0.04779

F21 moved by -0.01460 0.00342 -0.00004; energy -114468.941289
F1 -0.00226 0.00257 0.00377
F2 0.00037 -0.00059 0.00064
F3 0.01125 -0.00116 0.00153
F4 0.00031 -0.00051 0.00116
F5 -0.00189 -0.00058 0.00037
F6 0.00087 0.00030 0.00180
F7 -0.00293 -0.00158 0.00292
F8 -0.00049 0.00009 0.00004
F9 0.00170 -0.00026 0.00205
F10 0.00409 0.00028 0.00027
F11 0.01335 -0.00136 -0.01134
F12 0.00034 0.00063 -0.00160
F13 0.00047 0.00040 0.00047
F14 -0.00094 -0.00375 0.00364
F15 -0.00488 0.00281 0.00574
F16 -0.00267 0.00111 0.00000
F17 -0.00273 -0.00021 0.00067
F18 -0.00647 0.00141 -0.00060
F19 0.00461 0.00239 0.01297
F20 -0.00656 -0.00097 -0.00363
F21 0.09395 0.05263 -0.05342
F22 -0.00825 0.00045 -0.00744
F23 -0.01456 -0.00412 -0.00639
F24 -0.00453 -0.00064 -0.00194
F25 -0.00289 0.00195 0.00270
F26 -0.00027 -0.00051 -0.00106
F27 -0.00394 -0.00008 0.00056
F28 -0.01154 -0.00805 0.00742
Pr1 -0.01905 -0.00624 0.01497
Pr2 -0.00855 0.00171 0.00242
Tb1 0.00718 -0.00001 -0.01314
Tb2 0.01269 0.00175 0.00529
Hf1 -0.00100 0.00046 -0.00269
Hf2 0.00481 -0.00089 -0.00679
Hf3 0.01668 -0.00274 0.00691
Hf4 -0.06627 -0.03669 0.03174

F21 moved by 0.01460 -0.00342 0.00004; energy -114468.941283
F1 0.00365 -0.00254 -0.00491
F2 -0.00264 0.00005 0.00070
F3 -0.01072 0.00054 0.00010
F4 -0.00083 0.00096 -0.00244
F5 0.00240 0.00103 0.00092
F6 -0.00168 -0.00074 -0.00178
F7 0.00265 0.00123 -0.00293
F8 0.00065 0.00023 0.00021
F9 0.00049 -0.00006 -0.00028
F10 -0.00628 -0.00060 -0.00207
F11 -0.01360 0.00081 0.01099
F12 -0.00025 -0.00087 0.00189
F13 -0.00187 -0.00036 0.00064
F14 0.00321 0.00318 -0.00496
F15 0.00513 -0.00280 -0.00533
F16 0.00427 -0.00097 -0.00063
F17 0.00354 -0.00021 -0.00068
F18 0.00740 0.00031 -0.00043
F19 -0.00577 -0.00064 -0.01182
F20 0.00595 0.00041 0.00206
F21 -0.09529 -0.05508 0.05492
F22 0.00837 -0.00092 0.00720
F23 0.01296 0.00349 0.00569
F24 0.00635 -0.00010 0.00269
F25 0.00270 -0.00162 -0.00294
F26 0.00054 0.00018 0.00108
F27 0.00365 0.00007 -0.00092
F28 0.01019 0.00812 -0.00692
Pr1 0.01804 0.00700 -0.01280
Pr2 0.00942 -0.00078 -0.00429
Tb1 -0.00794 0.00056 0.00908
Tb2 -0.01187 -0.00118 -0.00125
Hf1 0.00754 -0.00053 0.00053
Hf2 -0.01131 0.00082 0.00894
Hf3 -0.01878 0.00230 -0.00448
Hf4 0.06971 0.03870 -0.03578

F21 moved by -0.00260 0.00340 -0.01438; energy -114468.940972
F1 0.00458 -0.00389 -0.00776
F2 -0.00136 -0.00027 -0.00292
F3 -0.00330 0.00938 -0.00710
F4 -0.00126 0.00180 -0.00447
F5 0.00186 0.00061 0.00059
F6 -0.00086 -0.00155 -0.00388
F7 0.00259 0.00143 -0.00389
F8 0.00019 0.00033 -0.00077
F9 -0.00182 -0.00016 -0.00294
F10 -0.00945 0.00152 -0.00998
F11 -0.01167 0.01026 0.01401
F12 -0.00168 -0.00072 0.00144
F13 -0.00108 0.00035 -0.00245
F14 0.00443 0.00397 -0.00594
F15 0.00482 -0.00204 -0.00477
F16 0.00136 0.00048 0.00112
F17 0.00493 0.00064 -0.00058
F18 0.00586 -0.00159 0.00380
F19 0.00848 -0.00125 -0.02846
F20 0.00360 0.00397 0.00607
F21 -0.06822 -0.08039 0.12000
F22 -0.00880 0.00136 -0.00058
F23 0.00168 -0.00297 0.00753
F24 0.00322 -0.00007 0.00167
F25 0.00290 -0.00186 -0.00367
F26 -0.00038 0.00000 -0.00061
F27 0.00072 -0.00041 0.00111
F28 0.00462 0.01097 -0.00149
Pr1 0.02365 0.02350 -0.04591
Pr2 0.01151 0.00186 0.01163
Tb1 -0.00937 0.00165 0.00770
Tb2 -0.00436 0.00005 -0.00159
Hf1 0.01064 -0.00218 0.01231
Hf2 -0.01185 0.00152 0.01299
Hf3 -0.00225 -0.00224 -0.00963
Hf4 0.03607 0.02592 -0.05259

F21 moved by 0.00260 -0.00340 0.01438; energy -114468.940967
F1 -0.00324 0.00398 0.00673
F2 -0.00091 -0.00027 0.00429
F3 0.00389 -0.00976 0.00859
F4 0.00077 -0.00136 0.00320
F5 -0.00137 -0.00018 0.00067
F6 0.00007 0.00112 0.00392
F7 -0.00289 -0.00180 0.00393
F8 -0.00001 0.00001 0.00099
F9 0.00401 -0.00016 0.00474
F10 0.00740 -0.00188 0.00837
F11 0.01165 -0.01108 -0.01464
F12 0.00175 0.00046 -0.00111
F13 -0.00031 -0.00032 0.00358
F14 -0.00217 -0.00458 0.00466
F15 -0.00460 0.00210 0.00521
F16 0.00023 -0.00034 -0.00175
F17 -0.00423 -0.00109 0.00056
F18 -0.00487 0.00336 -0.00494
F19 -0.00909 0.00295 0.02869
F20 -0.00414 -0.00465 -0.00772
F21 0.06816 0.08072 -0.12117
F22 0.00900 -0.00182 0.00053
F23 -0.00363 0.00217 -0.00834
F24 -0.00139 -0.00067 -0.00090
F25 -0.00311 0.00221 0.00347
F26 0.00067 -0.00036 0.00058
F27 -0.00102 0.00040 -0.00149
F28 -0.00631 -0.01079 0.00216
Pr1 -0.02689 -0.02423 0.05033
Pr2 -0.01055 -0.00093 -0.01359
Tb1 0.00859 -0.00106 -0.01195
Tb2 0.00526 0.00053 0.00579
Hf1 -0.00423 0.00213 -0.01450
Hf2 0.00548 -0.00160 -0.01094
Hf3 0.00008 0.00185 0.01203
Hf4 -0.03206 -0.02504 0.05004

F23 moved by 0.00000 -0.01500 0.00000; energy -114468.941480
F1 0.00063 0.00002 -0.00069
F2 -0.00105 -0.00024 0.00093
F3 0.00083 -0.00344 0.00113
F4 -0.00023 0.00013 -0.00053
F5 0.00050 -0.00020 0.00086
F6 -0.00060 -0.00015 0.00037
F7 -0.00009 -0.00010 -0.00014
F8 0.00072 -0.00015 0.00245
F9 0.00115 -0.00020 0.00087
F10 -0.00155 -0.00090 0.00002
F11 0.01274 -0.00651 -0.00318
F12 0.00035 0.00012 -0.00026
F13 -0.00073 0.00003 0.00074
F14 0.00108 -0.00019 -0.00077
F15 -0.00070 0.00249 0.00148
F16 0.00142 0.00144 -0.00010
F17 -0.00109 0.00135 -0.00080
F18 0.00123 0.00047 -0.00005
F19 -0.00022 0.00308 0.00274
F20 0.00033 -0.00012 -0.00052
F21 -0.00383 0.00082 -0.00177
F22 0.00050 -0.00044 -0.00034
F23 -0.02842 0.05440 -0.01368
F24 0.00087 -0.00061 -0.00003
F25 0.00004 0.00012 -0.00017
F26 0.00037 -0.00567 -0.00709
F27 0.00475 -0.00754 -0.00046
F28 -0.00154 -0.01592 0.00096
Pr1 -0.00013 0.00240 0.00109
Pr2 -0.00060 0.00045 -0.00141
Tb1 0.00051 0.00034 -0.00106
Tb2 -0.01889 -0.00973 -0.01056
Hf1 0.00284 0.00236 -0.00285
Hf2 -0.00335 -0.00026 0.00168
Hf3 -0.00385 -0.00006 0.00247
Hf4 0.03598 -0.01759 0.02866

F23 moved by 0.00000 0.01500 0.00000; energy -114468.941475
F1 0.00075 0.00003 -0.00043
F2 -0.00123 -0.00029 0.00043
F3 -0.00008 0.00266 0.00055
F4 -0.00028 0.00032 -0.00075
F5 -0.00001 0.00060 0.00037
F6 -0.00020 -0.00029 -0.00034
F7 -0.00018 -0.00025 0.00014
F8 -0.00054 0.00050 -0.00222
F9 0.00102 -0.00012 0.00090
F10 -0.00065 0.00057 -0.00178
F11 -0.01306 0.00626 0.00288
F12 -0.00027 -0.00036 0.00057
F13 -0.00068 0.00000 0.00039
F14 0.00120 -0.00034 -0.00057
F15 0.00098 -0.00252 -0.00098
F16 0.00013 -0.00129 -0.00051
F17 0.00189 -0.00179 0.00079
F18 -0.00019 0.00125 -0.00101
F19 -0.00083 -0.00134 -0.00168
F20 -0.00087 -0.00050 -0.00107
F21 0.00348 -0.00124 0.00178
F22 -0.00015 -0.00003 0.00031
F23 0.02676 -0.05403 0.01274
F24 0.00098 -0.00013 0.00078
F25 -0.00023 0.00020 -0.00007
F26 -0.00006 0.00539 0.00732
F27 -0.00479 0.00741 0.00010
F28 -0.00021 0.01598 -0.00069
Pr1 -0.00084 -0.00146 0.00077
Pr2 0.00155 0.00050 -0.00047
Tb1 -0.00132 0.00021 -0.00300
Tb2 0.01958 0.01004 0.01464
Hf1 0.00367 -0.00244 0.00062
Hf2 -0.00312 0.00019 0.00048
Hf3 0.00163 -0.00036 -0.00005
Hf4 -0.03385 0.01667 -0.03092

F23 moved by -0.01460 0.00342 -0.00004; energy -114468.940508
F1 -0.00194 0.00086 0.00074
F2 -0.00034 -0.00046 -0.00195
F3 -0.02306 0.01651 -0.01123
F4 0.00025 0.00079 -0.00385
F5 -0.00801 -0.00917 -0.01157
F6 0.00011 -0.00142 -0.00446
F7 0.00123 0.00075 -0.00231
F8 0.00592 0.00540 -0.00980
F9 -0.00287 -0.00032 -0.00149
F10 0.00189 -0.00055 0.00173
F11 -0.02435 0.01952 0.01163
F12 -0.00413 -0.00172 0.00373
F13 0.00114 0.00137 -0.00140
F14 -0.00257 -0.00069 0.00162
F15 0.01042 -0.00230 -0.00492
F16 -0.01559 0.00464 0.00827
F17 -0.00818 0.00423 -0.00446
F18 -0.00740 0.00050 -0.00009
F19 -0.00238 -0.00631 -0.00929
F20 -0.00743 -0.00196 -0.00181
F21 -0.01477 -0.00714 0.00434
F22 -0.00593 0.00224 0.00292
F23 0.17994 -0.04137 0.10564
F24 0.00341 -0.00027 0.00368
F25 0.00094 -0.00093 -0.00298
F26 0.00809 -0.00450 -0.00609
F27 -0.01037 0.00412 0.00431
F28 0.00732 0.00786 -0.00522
Pr1 0.01775 -0.00034 -0.01069
Pr2 0.01158 -0.00136 0.00780
Tb1 -0.01103 0.00094 0.00645
Tb2 -0.03222 -0.00355 -0.00565
Hf1 -0.00852 -0.00126 0.01147
Hf2 0.00812 0.00080 0.00971
Hf3 0.02024 -0.00429 -0.01234
Hf4 -0.08728 0.01937 -0.07244

F23 moved by 0.01460 -0.00342 0.00004; energy -114468.940504
F1 0.00334 -0.00081 -0.00185
F2 -0.00191 -0.00008 0.00325
F3 0.02335 -0.01696 0.01277
F4 -0.00077 -0.00034 0.00257
F5 0.00864 0.00980 0.01306
F6 -0.00090 0.00097 0.00446
F7 -0.00153 -0.00112 0.00236
F8 -0.00584 -0.00512 0.01006
F9 0.00505 0.00001 0.00326
F10 -0.00401 0.00025 -0.00352
F11 0.02367 -0.01919 -0.01170
F12 0.00420 0.00147 -0.00343
F13 -0.00251 -0.00132 0.00248
F14 0.00488 0.00015 -0.00296
F15 -0.01004 0.00228 0.00555
F16 0.01759 -0.00452 -0.00910
F17 0.00902 -0.00470 0.00446
F18 0.00846 0.00124 -0.00099
F19 0.00137 0.00791 0.01028
F20 0.00689 0.00132 0.00023
F21 0.01425 0.00660 -0.00432
F22 0.00626 -0.00270 -0.00296
F23 -0.17852 0.03718 -0.10194
F24 -0.00164 -0.00048 -0.00294
F25 -0.00116 0.00128 0.00278
F26 -0.00790 0.00408 0.00592
F27 0.01019 -0.00434 -0.00471
F28 -0.00874 -0.00757 0.00600
Pr1 -0.01884 0.00126 0.01246
Pr2 -0.01062 0.00227 -0.00954
Tb1 0.01027 -0.00038 -0.01071
Tb2 0.03614 0.00509 0.01188
Hf1 0.01499 0.00121 -0.01343
Hf2 -0.01465 -0.00090 -0.00767
Hf3 -0.02231 0.00394 0.01481
Hf4 0.08336 -0.01776 0.06312

F23 moved by -0.00260 0.00340 -0.01438; energy -114468.940574
F1 -0.00065 0.00029 -0.00058
F2 0.00059 -0.00070 -0.00369
F3 -0.02378 0.01843 -0.01377
F4 -0.00247 0.00220 -0.00690
F5 -0.00675 -0.00701 -0.00942
F6 -0.00178 -0.00225 -0.00692
F7 0.00219 0.00131 -0.00421
F8 0.00246 0.00521 -0.01271
F9 -0.00215 -0.00026 -0.00193
F10 0.00252 0.00063 -0.00111
F11 -0.00549 0.00579 0.01396
F12 -0.00245 -0.00123 0.00235
F13 0.00149 0.00178 -0.00338
F14 -0.00051 -0.00050 0.00028
F15 0.00519 -0.00041 -0.02639
F16 -0.00178 0.00195 0.00677
F17 -0.00675 0.00391 -0.00404
F18 -0.00496 -0.00041 0.00183
F19 -0.00385 -0.00492 -0.00826
F20 -0.00353 -0.00077 0.00029
F21 -0.00936 -0.00742 0.00908
F22 -0.00354 0.00136 0.00207
F23 0.13797 -0.03166 0.15144
F24 0.00454 0.00008 0.00326
F25 0.00148 -0.00147 -0.00452
F26 0.00445 -0.01050 -0.01398
F27 -0.00755 0.00167 0.00695
F28 0.00139 0.00659 -0.00611
Pr1 0.00690 -0.00013 -0.00878
Pr2 0.00953 -0.00152 0.01047
Tb1 -0.00810 0.00222 0.01460
Tb2 -0.01336 -0.00140 -0.01238
Hf1 -0.00616 -0.00208 0.02348
Hf2 0.00434 0.00084 0.01250
Hf3 0.00904 -0.00120 -0.01262
Hf4 -0.07911 0.02157 -0.09762

F23 moved by 0.00260 -0.00340 0.01438; energy -114468.940595
F1 0.00204 -0.00025 -0.00056
F2 -0.00287 0.00017 0.00503
F3 0.02396 -0.01870 0.01507
F4 0.00196 -0.00176 0.00561
F5 0.00728 0.00749 0.01074
F6 0.00098 0.00181 0.00694
F7 -0.00246 -0.00167 0.00422
F8 -0.00224 -0.00495 0.01318
F9 0.00431 -0.00006 0.00369
F10 -0.00474 -0.00095 -0.00070
F11 0.00568 -0.00616 -0.01417
F12 0.00248 0.00095 -0.00199
F13 -0.00290 -0.00175 0.00449
F14 0.00281 -0.00004 -0.00165
F15 -0.00477 0.00045 0.02597
F16 0.00320 -0.00178 -0.00740
F17 0.00755 -0.00435 0.00402
F18 0.00602 0.00217 -0.00295
F19 0.00283 0.00661 0.00929
F20 0.00296 0.00014 -0.00187
F21 0.00907 0.00689 -0.00892
F22 0.00383 -0.00180 -0.00206
F23 -0.13379 0.02782 -0.14702
F24 -0.00270 -0.00082 -0.00245
F25 -0.00166 0.00180 0.00428
F26 -0.00418 0.01030 0.01402
F27 0.00721 -0.00169 -0.00740
F28 -0.00290 -0.00623 0.00680
Pr1 -0.00796 0.00109 0.01068
Pr2 -0.00847 0.00241 -0.01228
Tb1 0.00722 -0.00163 -0.01881
Tb2 0.01618 0.00255 0.01757
Hf1 0.01275 0.00206 -0.02559
Hf2 -0.01087 -0.00091 -0.01033
Hf3 -0.01098 0.00075 0.01495
Hf4 0.07317 -0.01996 0.08961

Pr1 moved by 0.00000 -0.01500 0.00000; energy -114468.940702
F1 0.00289 -0.00294 -0.00866
F2 -0.00138 -0.00060 0.00230
F3 -0.00070 0.00049 0.00330
F4 0.00116 -0.00103 0.00031
F5 -0.00074 0.00133 0.00170
F6 -0.00008 0.00035 0.00084
F7 0.00001 0.00083 -0.00025
F8 0.00176 0.00074 -0.00039
F9 0.00094 0.00011 -0.00017
F10 -0.00735 -0.00796 -0.00479
F11 0.02203 -0.01364 -0.00286
F12 0.00072 0.00002 0.00230
F13 -0.00152 0.00001 0.00033
F14 0.00163 -0.03953 0.01516
F15 -0.00018 -0.00028 0.00059
F16 0.00258 -0.00251 -0.00070
F17 0.00478 -0.00216 -0.00260
F18 0.01679 -0.00838 0.00284
F19 0.00081 0.00155 -0.00060
F20 -0.01040 -0.01939 -0.03036
F21 -0.00878 -0.00942 0.02362
F22 -0.00140 0.00099 -0.00146
F23 -0.00127 0.00155 -0.00049
F24 0.00279 -0.00039 0.00210
F25 0.00011 -0.00041 -0.00079
F26 0.00059 -0.00146 -0.00168
F27 -0.00115 0.00161 -0.00091
F28 -0.00096 -0.00017 0.00166
Pr1 0.00159 0.15783 0.01269
Pr2 0.00198 0.00182 -0.00222
Tb1 -0.00195 0.00075 -0.00306
Tb2 0.00087 0.00515 0.00145
Hf1 -0.00399 0.00497 -0.00551
Hf2 -0.00513 -0.02107 0.00599
Hf3 -0.01339 -0.02132 -0.00030
Hf4 -0.00366 -0.02743 -0.00940

Pr1 moved by 0.00000 0.01500 0.00000; energy -114468.940734
F1 -0.00167 0.00325 0.00771
F2 -0.00090 0.00006 -0.00090
F3 0.00122 -0.00112 -0.00172
F4 -0.00161 0.00144 -0.00156
F5 0.00130 -0.00084 -0.00040
F6 -0.00071 -0.00077 -0.00080
F7 -0.00027 -0.00109 0.00018
F8 -0.00154 -0.00039 0.00061
F9 0.00120 -0.00044 0.00180
F10 0.00549 0.00756 0.00328
F11 -0.02070 0.01254 0.00185
F12 -0.00064 -0.00027 -0.00198
F13 0.00008 0.00000 0.00079
F14 0.00040 0.03656 -0.01459
F15 0.00049 0.00028 -0.00023
F16 -0.00095 0.00264 0.00007
F17 -0.00400 0.00145 0.00267
F18 -0.01676 0.01051 -0.00430
F19 -0.00185 0.00017 0.00165
F20 0.00886 0.01790 0.02717
F21 0.00938 0.00947 -0.02498
F22 0.00172 -0.00143 0.00145
F23 -0.00054 -0.00231 -0.00026
F24 -0.00094 -0.00035 -0.00134
F25 -0.00025 0.00067 0.00052
F26 -0.00028 0.00108 0.00166
F27 0.00086 -0.00160 0.00053
F28 -0.00063 0.00033 -0.00104
Pr1 -0.00189 -0.15315 -0.00945
Pr2 -0.00093 -0.00091 0.00041
Tb1 0.00109 -0.00018 -0.00102
Tb2 -0.00011 -0.00457 0.00266
Hf1 0.01022 -0.00491 0.00315
Hf2 -0.00207 0.02070 -0.00302
Hf3 0.01101 0.02080 0.00256
Hf4 0.00589 0.02688 0.00685

Pr1 moved by -0.01460 0.00342 -0.00004; energy -114468.940042
F1 -0.01418 -0.00001 0.01823
F2 -0.00552 0.00050 0.00830
F3 -0.00922 0.00344 -0.00803
F4 0.01013 -0.00484 0.00304
F5 0.00965 0.00069 -0.00374
F6 0.00322 0.00186 0.00229
F7 0.00671 0.00266 -0.00766
F8 0.01402 0.00622 -0.00626
F9 -0.00955 -0.00122 -0.00504
F10 -0.03544 -0.01647 -0.01268
F11 -0.03764 0.02103 -0.00076
F12 -0.00689 -0.00421 0.00944
F13 0.00036 -0.00051 0.00878
F14 -0.02168 0.00450 0.00130
F15 0.00957 -0.00205 -0.00726
F16 0.00826 0.00112 0.00204
F17 0.00679 0.00626 -0.00923
F18 -0.03622 0.01798 -0.00683
F19 -0.00275 -0.00267 -0.00670
F20 -0.01608 -0.01274 -0.01020
F21 -0.02038 -0.01391 0.01986
F22 -0.00966 0.00439 0.01226
F23 0.01754 -0.00048 0.00399
F24 0.01133 0.00069 0.00694
F25 0.00834 -0.00384 -0.00915
F26 0.01498 -0.00591 -0.00373
F27 0.01179 -0.00046 -0.00097
F28 0.00702 0.00456 -0.00853
Pr1 0.24486 -0.03367 -0.01261
Pr2 0.02606 -0.00126 -0.01007
Tb1 -0.02327 0.00209 0.00816
Tb2 -0.06135 -0.00137 0.00520
Hf1 -0.04473 0.00586 -0.03231
Hf2 -0.00367 0.00724 0.04489
Hf3 -0.02322 0.00676 -0.04581
Hf4 -0.02916 0.00776 0.05285

Pr1 moved by 0.01460 -0.00342 0.00004; energy -114468.940018
F1 0.01532 0.00017 -0.01846
F2 0.00330 -0.00104 -0.00701
F3 0.00984 -0.00408 0.00963
F4 -0.01064 0.00530 -0.00436
F5 -0.00919 -0.00033 0.00485
F6 -0.00402 -0.00231 -0.00231
F7 -0.00705 -0.00303 0.00771
F8 -0.01384 -0.00588 0.00645
F9 0.01172 0.00089 0.00687
F10 0.03633 0.01726 0.01320
F11 0.04069 -0.02384 -0.00139
F12 0.00694 0.00395 -0.00913
F13 -0.00173 0.00058 -0.00775
F14 0.02363 -0.00480 -0.00256
F15 -0.00927 0.00205 0.00765
F16 -0.00670 -0.00091 -0.00259
F17 -0.00674 -0.00679 0.00920
F18 0.03368 -0.01427 0.00408
F19 0.00175 0.00440 0.00775
F20 0.01518 0.01151 0.00808
F21 0.02018 0.01403 -0.02057
F22 0.00994 -0.00485 -0.01224
F23 -0.01931 -0.00029 -0.00464
F24 -0.00954 -0.00143 -0.00619
F25 -0.00860 0.00421 0.00892
F26 -0.01475 0.00556 0.00364
F27 -0.01211 0.00044 0.00067
F28 -0.00861 -0.00440 0.00923
Pr1 -0.24738 0.03387 0.01609
Pr2 -0.02521 0.00218 0.00830
Tb1 0.02254 -0.00152 -0.01229
Tb2 0.06192 0.00188 -0.00110
Hf1 0.05133 -0.00590 0.03057
Hf2 -0.00205 -0.00727 -0.04261
Hf3 0.02142 -0.00689 0.04792
Hf4 0.03105 -0.00847 -0.05561

Pr1 moved by -0.00260 0.00340 -0.01438; energy -114468.939871
F1 0.00681 0.00376 -0.04607
F2 -0.00025 0.00093 0.01194
F3 -0.00114 -0.00212 0.01164
F4 0.00475 -0.00408 0.00597
F5 -0.00943 -0.00363 -0.00959
F6 0.00145 0.00280 0.00795
F7 -0.00740 -0.00461 0.01227
F8 0.00539 0.00375 -0.00488
F9 0.00690 -0.00140 0.01478
F10 -0.01901 -0.01388 -0.01648
F11 0.00272 -0.00799 -0.01857
F12 -0.00170 -0.00428 0.01376
F13 0.00291 -0.00065 0.00955
F14 -0.00395 0.02458 -0.02658
F15 -0.00463 0.00248 0.00766
F16 0.00867 -0.00201 -0.00235
F17 -0.01187 0.00430 -0.01824
F18 -0.02319 0.01819 -0.02344
F19 -0.00117 0.00395 0.01161
F20 -0.00974 -0.02597 -0.03477
F21 0.01784 0.02106 -0.04882
F22 0.00192 0.00090 0.01438
F23 -0.00888 -0.00061 -0.00724
F24 0.01085 0.00027 0.01096
F25 -0.00974 0.00566 0.00896
F26 0.00651 -0.00500 -0.00730
F27 0.00685 0.00070 -0.00701
F28 -0.00623 -0.00364 0.00571
Pr1 0.03101 -0.02424 0.26806
Pr2 -0.00438 0.00114 -0.04985
Tb1 0.00557 0.00092 -0.02803
Tb2 -0.00780 -0.00217 0.03411
Hf1 -0.03582 0.00536 -0.02522
Hf2 0.05128 -0.00980 -0.02269
Hf3 -0.04867 -0.00141 -0.03055
Hf4 0.04356 0.01674 -0.02163

Pr1 moved by 0.00260 -0.00340 0.01438; energy -114468.939895
F1 -0.00700 -0.00292 0.04802
F2 -0.00211 -0.00147 -0.01059
F3 0.00153 0.00158 -0.01012
F4 -0.00526 0.00452 -0.00724
F5 0.00997 0.00408 0.01092
F6 -0.00229 -0.00324 -0.00793
F7 0.00714 0.00425 -0.01222
F8 -0.00525 -0.00345 0.00516
F9 -0.00461 0.00115 -0.01298
F10 0.01875 0.01420 0.01554
F11 -0.00258 0.00745 0.01798
F12 0.00181 0.00405 -0.01349
F13 -0.00440 0.00068 -0.00842
F14 0.00580 -0.02654 0.02576
F15 0.00495 -0.00249 -0.00734
F16 -0.00703 0.00213 0.00167
F17 0.01249 -0.00484 0.01839
F18 0.02251 -0.01562 0.02196
F19 0.00005 -0.00225 -0.01057
F20 0.00786 0.02344 0.03165
F21 -0.01577 -0.01957 0.04602
F22 -0.00143 -0.00148 -0.01433
F23 0.00708 -0.00017 0.00645
F24 -0.00898 -0.00102 -0.01022
F25 0.00957 -0.00532 -0.00918
F26 -0.00624 0.00468 0.00737
F27 -0.00713 -0.00068 0.00659
F28 0.00465 0.00383 -0.00515
Pr1 -0.03127 0.02431 -0.26592
Pr2 0.00545 -0.00025 0.04795
Tb1 -0.00637 -0.00034 0.02396
Tb2 0.00869 0.00271 -0.02995
Hf1 0.04257 -0.00536 0.02289
Hf2 -0.05813 0.00971 0.02441
Hf3 0.04619 0.00111 0.03320
Hf4 -0.04120 -0.01686 0.01976

Tb1 moved by 0.00000 -0.01500 0.00000; energy -114468.940697
F1 0.00093 -0.00024 -0.00225
F2 0.00010 0.00164 0.00105
F3 0.00095 0.00137 -0.00060
F4 0.00814 -0.01893 0.02825
F5 0.00132 0.00083 -0.00186
F6 -0.01319 -0.01068 -0.00284
F7 -0.02278 -0.01519 0.00192
F8 0.00156 0.00111 0.00177
F9 0.00088 0.00197 0.00075
F10 -0.00300 -0.00017 -0.00242
F11 -0.00042 0.00141 0.00079
F12 -0.00069 -0.00167 0.00198
F13 -0.00250 -0.00256 0.00073
F14 0.00121 -0.00072 -0.00080
F15 -0.00528 -0.01917 -0.01872
F16 0.00164 -0.00019 -0.00015
F17 -0.00096 0.00043 0.00134
F18 0.00015 0.00151 -0.00140
F19 -0.00686 -0.00216 0.00348
F20 -0.00200 -0.00164 -0.00168
F21 -0.00069 -0.00124 0.00127
F22 -0.00146 0.00037 0.00039
F23 -0.00024 -0.00031 0.00145
F24 0.00785 -0.01023 0.00370
F25 0.00664 -0.01207 -0.02291
F26 -0.00061 0.00012 -0.00181
F27 0.00008 -0.00013 -0.00189
F28 -0.00316 -0.00330 0.00922
Pr1 0.00145 0.00093 0.00134
Pr2 0.00100 0.00533 0.00039
Tb1 0.00053 0.15722 -0.00909
Tb2 -0.00134 0.00152 0.00289
Hf1 0.01528 -0.02411 -0.00005
Hf2 0.00311 -0.03154 0.00932
Hf3 0.00680 0.00500 0.00620
Hf4 0.00557 -0.02453 -0.00976

Tb1 moved by 0.00000 0.01500 0.00000; energy -114468.940683
F1 0.00046 0.00026 0.00113
F2 -0.00238 -0.00219 0.00029
F3 -0.00035 -0.00204 0.00220
F4 -0.00966 0.02016 -0.03130
F5 -0.00083 -0.00038 0.00316
F6 0.01119 0.00955 0.00228
F7 0.02410 0.01576 -0.00277
F8 -0.00139 -0.00079 -0.00152
F9 0.00130 -0.00229 0.00102
F10 0.00083 -0.00016 0.00064
F11 0.00035 -0.00174 -0.00117
F12 0.00080 0.00145 -0.00169
F13 0.00113 0.00260 0.00039
F14 0.00108 0.00019 -0.00055
F15 0.00571 0.02313 0.02082
F16 -0.00008 0.00036 -0.00047
F17 0.00174 -0.00085 -0.00137
F18 0.00089 0.00020 0.00035
F19 0.00576 0.00424 -0.00228
F20 0.00150 0.00105 0.00013
F21 0.00039 0.00084 -0.00127
F22 0.00183 -0.00086 -0.00042
F23 -0.00162 -0.00044 -0.00234
F24 -0.00562 0.00954 -0.00265
F25 -0.00573 0.01147 0.02093
F26 0.00090 -0.00047 0.00181
F27 -0.00038 0.00012 0.00157
F28 0.00137 0.00312 -0.00834
Pr1 -0.00248 0.00000 0.00052
Pr2 -0.00006 -0.00440 -0.00221
Tb1 -0.00119 -0.16114 0.00735
Tb2 0.00220 -0.00092 0.00123
Hf1 -0.00901 0.02412 -0.00223
Hf2 -0.00945 0.03156 -0.00736
Hf3 -0.00919 -0.00553 -0.00403
Hf4 -0.00414 0.02447 0.00817

Tb1 moved by -0.01460 0.00342 -0.00004; energy -114468.940018
F1 0.00871 -0.00434 -0.00903
F2 0.00965 -0.00050 0.00001
F3 0.00853 -0.00181 -0.00333
F4 -0.02188 0.02027 -0.02399
F5 -0.01027 -0.00398 -0.00655
F6 -0.02552 -0.00976 -0.00136
F7 -0.03351 -0.01585 -0.00049
F8 -0.01058 -0.00518 0.01071
F9 0.01924 -0.00061 0.00484
F10 0.01014 -0.00150 0.00656
F11 0.00637 -0.00314 -0.00751
F12 0.01532 0.00624 -0.00407
F13 0.00711 0.00035 0.00283
F14 0.01010 0.00126 -0.00784
F15 -0.02415 0.00694 0.00932
F16 0.00046 0.00115 0.00745
F17 -0.00233 0.00317 -0.00768
F18 0.00383 -0.00156 0.00229
F19 0.00726 -0.00632 -0.01179
F20 0.01091 0.00522 0.00320
F21 0.00836 0.00381 -0.01000
F22 0.01425 -0.00638 -0.00609
F23 -0.01146 0.00051 -0.00642
F24 -0.03711 0.02003 -0.01132
F25 -0.02492 0.01913 0.02584
F26 -0.00691 0.00420 0.01053
F27 -0.00504 -0.00129 0.00846
F28 -0.01647 0.00103 0.01352
Pr1 -0.02414 -0.00112 0.01068
Pr2 -0.06123 -0.00115 0.00170
Tb1 0.24734 -0.03513 -0.00589
Tb2 0.02530 0.00172 -0.00727
Hf1 -0.02151 0.00424 -0.05073
Hf2 -0.03129 0.00338 0.05350
Hf3 -0.05037 -0.00777 -0.03497
Hf4 0.00582 0.00473 0.04486

Tb1 moved by 0.01460 -0.00342 0.00004; energy -114468.939992
F1 -0.00730 0.00434 0.00794
F2 -0.01200 -0.00006 0.00141
F3 -0.00808 0.00125 0.00477
F4 0.02053 -0.01841 0.02079
F5 0.01082 0.00443 0.00782
F6 0.02280 0.00801 0.00037
F7 0.03482 0.01710 -0.00060
F8 0.01075 0.00551 -0.01049
F9 -0.01700 0.00033 -0.00296
F10 -0.01239 0.00118 -0.00836
F11 -0.00651 0.00291 0.00726
F12 -0.01532 -0.00650 0.00431
F13 -0.00854 -0.00035 -0.00164
F14 -0.00780 -0.00180 0.00650
F15 0.02432 -0.00686 -0.00876
F16 0.00117 -0.00103 -0.00816
F17 0.00314 -0.00359 0.00763
F18 -0.00280 0.00331 -0.00341
F19 -0.00950 0.00839 0.01297
F20 -0.01149 -0.00587 -0.00482
F21 -0.00880 -0.00432 0.01003
F22 -0.01393 0.00592 0.00602
F23 0.00966 -0.00125 0.00573
F24 0.04313 -0.02203 0.01518
F25 0.02530 -0.01999 -0.02803
F26 0.00721 -0.00455 -0.01054
F27 0.00481 0.00129 -0.00892
F28 0.01464 -0.00108 -0.01237
Pr1 0.02326 0.00206 -0.00884
Pr2 0.06204 0.00201 -0.00361
Tb1 -0.25071 0.03585 0.00369
Tb2 -0.02463 -0.00116 0.01145
Hf1 0.02822 -0.00425 0.04844
Hf2 0.02458 -0.00345 -0.05156
Hf3 0.04850 0.00743 0.03791
Hf4 -0.00290 -0.00476 -0.04717

Tb1 moved by -0.00260 0.00340 -0.01438; energy -114468.939699
F1 -0.00555 0.00393 0.00543
F2 0.00598 -0.00097 -0.00663
F3 -0.01078 0.00284 -0.00868
F4 -0.01391 0.03390 -0.05330
F5 -0.00116 0.00202 0.01306
F6 -0.01262 -0.01261 -0.02378
F7 0.01325 0.01498 -0.02205
F8 -0.00051 -0.00268 0.01348
F9 -0.00802 -0.00114 -0.00585
F10 0.01107 -0.00129 0.01068
F11 -0.00748 0.00372 0.01237
F12 0.00754 0.00554 -0.00797
F13 0.00898 0.00337 -0.00104
F14 -0.00412 -0.00198 0.00702
F15 -0.00709 -0.01597 -0.01706
F16 0.00361 0.00110 0.00883
F17 0.00060 -0.00365 0.01085
F18 0.00283 -0.00265 0.00810
F19 -0.01189 -0.00234 -0.02097
F20 0.00618 0.00461 0.00598
F21 -0.01096 -0.00562 0.00858
F22 0.00683 -0.00416 -0.00488
F23 0.00574 0.00068 0.01356
F24 -0.01734 0.01689 -0.01752
F25 0.00886 -0.01708 -0.03519
F26 -0.00156 0.00437 0.01512
F27 0.00079 -0.00203 0.01230
F28 0.00326 -0.00224 -0.04985
Pr1 0.00481 -0.00088 -0.02539
Pr2 -0.00766 -0.00014 0.03068
Tb1 0.03698 -0.04397 0.28916
Tb2 -0.00367 -0.00049 -0.04608
Hf1 -0.05202 0.01392 -0.03906
Hf2 0.03850 -0.00290 -0.02636
Hf3 -0.04654 -0.00747 -0.02818
Hf4 0.05706 0.02037 -0.02537

Tb1 moved by 0.00260 -0.00340 0.01438; energy -114468.939638
F1 0.00696 -0.00395 -0.00663
F2 -0.00826 0.00040 0.00792
F3 0.01139 -0.00346 0.01032
F4 0.01044 -0.02966 0.04759
F5 0.00148 -0.00169 -0.01182
F6 0.01101 0.01150 0.02342
F7 -0.01250 -0.01459 0.02157
F8 0.00077 0.00309 -0.01324
F9 0.01025 0.00084 0.00760
F10 -0.01321 0.00097 -0.01246
F11 0.00742 -0.00395 -0.01264
F12 -0.00751 -0.00583 0.00835
F13 -0.01029 -0.00329 0.00212
F14 0.00645 0.00145 -0.00843
F15 0.00718 0.01601 0.01771
F16 -0.00208 -0.00094 -0.00944
F17 0.00010 0.00327 -0.01096
F18 -0.00184 0.00438 -0.00917
F19 0.01069 0.00417 0.02220
F20 -0.00674 -0.00523 -0.00755
F21 0.01066 0.00516 -0.00854
F22 -0.00654 0.00372 0.00490
F23 -0.00748 -0.00147 -0.01428
F24 0.02227 -0.01843 0.01989
F25 -0.00783 0.01597 0.03370
F26 0.00190 -0.00474 -0.01514
F27 -0.00117 0.00202 -0.01269
F28 -0.00683 0.00145 0.05491
Pr1 -0.00582 0.00182 0.02730
Pr2 0.00874 0.00107 -0.03250
Tb1 -0.03677 0.04369 -0.29335
Tb2 0.00459 0.00104 0.05016
Hf1 0.05795 -0.01365 0.03706
Hf2 -0.04485 0.00290 0.02908
Hf3 0.04477 0.00707 0.03050
Hf4 -0.05530 -0.02110 0.02254

Hf1 moved by 0.00000 -0.01500 0.00000; energy -114468.939604
F1 -0.00086 0.00078 0.00064
F2 -0.00085 -0.01982 -0.00054
F3 -0.00183 0.00054 0.00182
F4 0.06533 -0.04711 0.03212
F5 -0.00355 -0.00015 0.00240
F6 -0.00770 -0.01572 -0.01708
F7 -0.00264 -0.00023 -0.00013
F8 -0.04634 -0.05184 0.02275
F9 0.00438 -0.00010 0.00144
F10 0.01641 -0.01711 0.01606
F11 0.00192 -0.00094 -0.00003
F12 0.00153 0.00143 -0.00117
F13 -0.03130 -0.05076 -0.00419
F14 0.00144 0.00036 0.00073
F15 0.00063 -0.00170 -0.00114
F16 0.00115 -0.00073 -0.00093
F17 0.00274 -0.00063 -0.00033
F18 -0.00013 0.00190 -0.00138
F19 -0.00119 0.00040 -0.00489
F20 -0.00131 -0.00156 -0.00246
F21 0.00055 0.00063 -0.00219
F22 0.00139 -0.00162 -0.00156
F23 -0.00162 0.00202 -0.00184
F24 0.00009 -0.00060 -0.00034
F25 0.00310 -0.00043 0.00168
F26 0.00794 -0.03809 -0.05211
F27 -0.00180 0.00006 0.00000
F28 -0.00009 0.00074 0.00061
Pr1 0.00681 0.00546 0.00645
Pr2 -0.00239 -0.02057 0.01508
Tb1 -0.00162 -0.02383 0.00698
Tb2 0.00434 -0.03125 0.01174
Hf1 -0.00969 0.30500 -0.02865
Hf2 -0.00417 0.00410 -0.00358
Hf3 -0.00084 0.00015 0.00484
Hf4 0.00019 0.00119 -0.00080

Hf1 moved by 0.00000 0.01500 0.00000; energy -114468.939629
F1 0.00220 -0.00071 -0.00174
F2 -0.00171 0.01940 0.00222
F3 0.00238 -0.00113 -0.00026
F4 -0.06290 0.04689 -0.03154
F5 0.00404 0.00059 -0.00110
F6 0.00771 0.01690 0.01941
F7 0.00237 -0.00012 0.00013
F8 0.05091 0.05571 -0.02553
F9 -0.00213 -0.00023 0.00033
F10 -0.01901 0.01667 -0.01804
F11 -0.00198 0.00064 -0.00031
F12 -0.00144 -0.00163 0.00149
F13 0.02629 0.04203 0.00578
F14 0.00085 -0.00088 -0.00203
F15 -0.00035 0.00169 0.00150
F16 0.00045 0.00086 0.00029
F17 -0.00195 0.00018 0.00033
F18 0.00115 -0.00015 0.00030
F19 0.00015 0.00128 0.00589
F20 0.00074 0.00090 0.00086
F21 -0.00087 -0.00106 0.00216
F22 -0.00102 0.00111 0.00150
F23 -0.00021 -0.00278 0.00109
F24 0.00173 -0.00015 0.00109
F25 -0.00333 0.00079 -0.00191
F26 -0.00673 0.03690 0.04936
F27 0.00152 -0.00005 -0.00037
F28 -0.00150 -0.00060 0.00000
Pr1 -0.00755 -0.00442 -0.00446
Pr2 0.00281 0.02120 -0.01608
Tb1 0.00100 0.02440 -0.01086
Tb2 -0.00338 0.03185 -0.00782
Hf1 0.01144 -0.29978 0.02660
Hf2 -0.00230 -0.00422 0.00567
Hf3 -0.00128 -0.00053 -0.00243
Hf4 0.00191 -0.00158 -0.00152

Hf1 moved by -0.01460 0.00342 -0.00004; energy -114468.938035
F1 0.01779 -0.00663 -0.00344
F2 -0.06500 0.00116 0.02911
F3 -0.01049 0.00373 -0.00562
F4 -0.10421 0.06127 -0.04129
F5 0.02184 0.00448 0.00062
F6 -0.04348 -0.00895 -0.00908
F7 0.01352 0.00310 -0.00250
F8 -0.06461 -0.04573 0.02897
F9 0.02179 0.00275 0.00709
F10 -0.09645 0.04458 -0.06895
F11 -0.00712 0.00573 0.01156
F12 0.01027 0.00387 -0.00941
F13 -0.03578 -0.02181 -0.00374
F14 0.01620 -0.00021 -0.00441
F15 -0.00523 0.00204 0.01108
F16 0.00702 -0.00349 -0.00683
F17 0.01415 -0.00075 -0.00105
F18 0.01163 -0.00070 -0.00140
F19 -0.01678 0.00152 0.00486
F20 0.00749 0.00465 0.00353
F21 -0.00557 -0.00435 0.00814
F22 0.00921 -0.00527 -0.00886
F23 -0.01256 -0.00134 -0.00758
F24 0.01249 -0.00021 0.00621
F25 0.01693 -0.00437 -0.00271
F26 -0.04187 0.02886 0.04283
F27 0.00792 0.00240 -0.00956
F28 -0.00757 -0.00328 0.00668
Pr1 -0.05182 -0.00760 -0.03303
Pr2 0.00012 0.00677 0.05099
Tb1 -0.02236 0.01750 -0.05309
Tb2 -0.02722 0.00130 0.04829
Hf1 0.50578 -0.07884 0.01066
Hf2 -0.07976 -0.00001 0.00501
Hf3 -0.03188 -0.00046 0.01396
Hf4 0.03561 -0.00170 -0.01703

Hf1 moved by 0.01460 -0.00342 0.00004; energy -114468.938138
F1 -0.01632 0.00664 0.00236
F2 0.05895 -0.00154 -0.02387
F3 0.01098 -0.00434 0.00719
F4 0.11159 -0.06717 0.04609
F5 -0.02144 -0.00394 0.00082
F6 0.04262 0.00894 0.00940
F7 -0.01377 -0.00341 0.00242
F8 0.06602 0.04868 -0.03051
F9 -0.01964 -0.00304 -0.00539
F10 0.08705 -0.04206 0.05999
F11 0.00697 -0.00594 -0.01181
F12 -0.01021 -0.00413 0.00968
F13 0.03438 0.02192 0.00500
F14 -0.01390 -0.00035 0.00314
F15 0.00556 -0.00206 -0.01075
F16 -0.00539 0.00361 0.00617
F17 -0.01330 0.00028 0.00111
F18 -0.01055 0.00242 0.00039
F19 0.01573 0.00024 -0.00378
F20 -0.00803 -0.00526 -0.00507
F21 0.00518 0.00386 -0.00807
F22 -0.00888 0.00482 0.00883
F23 0.01072 0.00057 0.00675
F24 -0.01061 -0.00054 -0.00546
F25 -0.01712 0.00463 0.00237
F26 0.04225 -0.03025 -0.04494
F27 -0.00814 -0.00238 0.00917
F28 0.00599 0.00342 -0.00606
Pr1 0.05076 0.00852 0.03451
Pr2 0.00131 -0.00572 -0.05265
Tb1 0.02123 -0.01716 0.04930
Tb2 0.02751 -0.00082 -0.04426
Hf1 -0.49716 0.08012 -0.01228
Hf2 0.07341 0.00004 -0.00285
Hf3 0.02965 0.00006 -0.01154
Hf4 -0.03338 0.00133 0.01460

Hf1 moved by -0.00260 0.00340 -0.01438; energy -114468.938367
F1 0.00661 -0.00327 -0.00913
F2 0.01610 0.00244 -0.03697
F3 0.00508 -0.00465 0.01660
F4 -0.07062 0.04906 -0.05136
F5 -0.00817 -0.00491 -0.01383
F6 -0.00897 -0.01379 -0.03738
F7 0.01131 0.00492 -0.00922
F8 0.04380 0.04887 -0.05296
F9 -0.00764 -0.00105 -0.00860
F10 -0.08642 0.04240 -0.09080
F11 -0.00074 0.00723 0.02059
F12 -0.00756 -0.00448 0.01110
F13 -0.00030 0.00618 -0.03839
F14 0.00955 -0.00021 -0.00733
F15 -0.00011 0.00174 0.01578
F16 -0.00329 0.00330 0.01006
F17 -0.00515 0.00366 -0.00717
F18 0.00177 -0.00304 0.00537
F19 0.00159 0.00539 0.02568
F20 0.00396 0.00447 0.00783
F21 -0.00371 -0.00480 0.01483
F22 -0.00756 0.00485 0.01098
F23 0.00891 -0.00268 0.02063
F24 0.01178 -0.00088 0.01153
F25 0.01142 -0.00548 -0.01299
F26 0.00832 -0.03429 -0.08208
F27 -0.00973 -0.00295 0.01226
F28 -0.00198 -0.00342 0.01484
Pr1 -0.04300 -0.00604 -0.02531
Pr2 0.04486 0.00104 -0.02533
Tb1 -0.05241 0.00885 -0.04194
Tb2 0.04857 -0.00166 -0.02692
Hf1 0.09800 -0.09662 0.44965
Hf2 -0.01401 0.00363 0.04272
Hf3 0.00735 -0.00327 -0.03387
Hf4 -0.00762 -0.00056 -0.07889

Hf1 moved by 0.00260 -0.00340 0.01438; energy -114468.938366
F1 -0.00521 0.00329 0.00796
F2 -0.02012 -0.00274 0.03952
F3 -0.00444 0.00396 -0.01497
F4 0.07599 -0.05252 0.05243
F5 0.00868 0.00535 0.01507
F6 0.00933 0.01577 0.04037
F7 -0.01160 -0.00529 0.00925
F8 -0.04145 -0.04690 0.05292
F9 0.00978 0.00072 0.01037
F10 0.07609 -0.04011 0.08393
F11 0.00076 -0.00746 -0.02084
F12 0.00760 0.00421 -0.01073
F13 -0.00121 -0.00627 0.03959
F14 -0.00723 -0.00033 0.00593
F15 0.00033 -0.00173 -0.01539
F16 0.00487 -0.00315 -0.01070
F17 0.00596 -0.00408 0.00711
F18 -0.00072 0.00478 -0.00645
F19 -0.00259 -0.00352 -0.02483
F20 -0.00447 -0.00509 -0.00941
F21 0.00343 0.00436 -0.01482
F22 0.00789 -0.00529 -0.01095
F23 -0.01082 0.00187 -0.02135
F24 -0.00996 0.00013 -0.01076
F25 -0.01162 0.00581 0.01280
F26 -0.00606 0.03086 0.07829
F27 0.00939 0.00296 -0.01262
F28 0.00035 0.00357 -0.01416
Pr1 0.04166 0.00697 0.02726
Pr2 -0.04417 -0.00031 0.02301
Tb1 0.05182 -0.00837 0.03765
Tb2 -0.04755 0.00223 0.03128
Hf1 -0.09249 0.09689 -0.44890
Hf2 0.00749 -0.00368 -0.04051
Hf3 -0.00946 0.00287 0.03618
Hf4 0.00975 0.00025 0.07647

Hf3 moved by 0.00000 -0.01500 0.00000; energy -114468.939611
F1 0.00008 0.00048 -0.00096
F2 0.00006 0.00049 0.00060
F3 0.00289 -0.00053 -0.00090
F4 0.00054 -0.00086 0.00075
F5 0.00234 0.00106 -0.00078
F6 -0.00002 0.00070 0.00074
F7 -0.00202 -0.00111 -0.00006
F8 -0.00092 -0.00108 0.00133
F9 0.00178 0.00169 0.00211
F10 -0.00038 -0.00051 -0.00027
F11 0.00149 0.00009 -0.00006
F12 -0.00631 -0.03489 0.04565
F13 -0.00118 -0.00089 0.00140
F14 0.00037 -0.00176 0.00064
F15 -0.00062 0.00070 -0.00125
F16 0.02955 -0.04822 0.00154
F17 0.00120 -0.00070 0.00528
F18 0.01013 -0.01779 0.02199
F19 -0.00164 0.00034 0.00060
F20 -0.06096 -0.04294 -0.02743
F21 -0.00294 -0.00099 -0.00180
F22 0.05518 -0.06111 -0.02365
F23 -0.00504 -0.00023 -0.00060
F24 -0.01422 -0.01744 -0.01457
F25 -0.00071 0.00104 0.00196
F26 -0.00134 0.00147 0.00123
F27 -0.00261 -0.01807 0.00377
F28 0.00093 0.00080 -0.00079
Pr1 0.00170 -0.02059 -0.00564
Pr2 -0.00138 -0.02670 -0.01176
Tb1 -0.00683 0.00549 -0.00711
Tb2 0.00101 -0.02400 -0.01350
Hf1 0.00307 0.00029 -0.00415
Hf2 -0.00203 0.00135 0.00099
Hf3 -0.00424 0.30258 0.02187
Hf4 0.00306 0.00183 0.00283

Hf3 moved by 0.00000 0.01500 0.00000; energy -114468.939581
F1 0.00131 -0.00045 -0.00019
F2 -0.00233 -0.00104 0.00074
F3 -0.00235 -0.00010 0.00249
F4 -0.00107 0.00133 -0.00206
F5 -0.00185 -0.00066 0.00203
F6 -0.00080 -0.00116 -0.00073
F7 0.00177 0.00081 0.00003
F8 0.00112 0.00146 -0.00113
F9 0.00039 -0.00201 -0.00034
F10 -0.00182 0.00019 -0.00151
F11 -0.00158 -0.00034 -0.00025
F12 0.00726 0.03522 -0.04770
F13 -0.00022 0.00094 -0.00029
F14 0.00191 0.00123 -0.00199
F15 0.00093 -0.00071 0.00166
F16 -0.03170 0.05748 -0.00134
F17 -0.00042 0.00032 -0.00539
F18 -0.00828 0.01789 -0.02068
F19 0.00060 0.00141 0.00050
F20 0.06301 0.04266 0.02738
F21 0.00258 0.00052 0.00183
F22 -0.05003 0.05676 0.02077
F23 0.00334 -0.00053 -0.00016
F24 0.01577 0.01683 0.01521
F25 0.00054 -0.00073 -0.00226
F26 0.00165 -0.00188 -0.00122
F27 0.00217 0.01782 -0.00382
F28 -0.00259 -0.00069 0.00144
Pr1 -0.00249 0.02153 0.00769
Pr2 0.00250 0.02761 0.00975
Tb1 0.00629 -0.00504 0.00318
Tb2 -0.00080 0.02499 0.01853
Hf1 0.00344 -0.00038 0.00203
Hf2 -0.00449 -0.00142 0.00125
Hf3 -0.00283 -0.30770 -0.02017
Hf4 -0.00094 -0.00215 -0.00529

Hf3 moved by -0.01460 0.00342 -0.00004; energy -114468.938046
F1 -0.00628 0.00303 0.00541
F2 0.00693 -0.00245 -0.00824
F3 0.02157 -0.00505 0.00272
F4 0.00668 -0.00413 0.00358
F5 -0.01106 -0.00410 -0.00520
F6 0.00962 0.00119 -0.00001
F7 -0.00643 -0.00640 0.01203
F8 0.00871 0.00563 -0.00977
F9 -0.01082 -0.00045 -0.00606
F10 0.01066 -0.00045 0.00388
F11 0.01305 -0.00382 -0.00414
F12 -0.03967 -0.01037 0.02038
F13 0.00654 0.00416 -0.00660
F14 -0.00417 -0.00082 0.00986
F15 0.01553 -0.00066 -0.00179
F16 -0.04671 0.04523 -0.00437
F17 -0.01556 0.00010 0.00010
F18 -0.04855 0.01568 -0.01842
F19 0.01430 0.00171 0.00054
F20 -0.08486 -0.04035 -0.02736
F21 0.01947 0.00547 -0.00299
F22 -0.09265 0.07667 0.03661
F23 0.02065 -0.00310 0.00541
F24 -0.07500 -0.03163 -0.05404
F25 -0.00492 0.00442 0.00797
F26 0.01064 -0.00493 -0.01123
F27 -0.07427 0.00690 0.03360
F28 0.01589 0.00669 -0.00168
Pr1 -0.02621 -0.00664 -0.04395
Pr2 -0.03046 0.01119 0.04895
Tb1 -0.04651 0.00686 -0.03705
Tb2 0.00584 0.00122 0.06294
Hf1 -0.02747 0.00011 0.01370
Hf2 0.03083 0.00049 -0.01433
Hf3 0.51020 -0.06879 -0.01129
Hf4 -0.07551 -0.00260 0.00084

Hf3 moved by 0.01460 -0.00342 0.00004; energy -114468.938008
F1 0.00767 -0.00299 -0.00656
F2 -0.00914 0.00190 0.00957
F3 -0.02103 0.00434 -0.00104
F4 -0.00718 0.00457 -0.00483
F5 0.01151 0.00452 0.00646
F6 -0.01039 -0.00162 0.00008
F7 0.00609 0.00602 -0.01197
F8 -0.00854 -0.00530 0.00999
F9 0.01299 0.00015 0.00778
F10 -0.01281 0.00013 -0.00566
F11 -0.01309 0.00353 0.00376
F12 0.03988 0.01064 -0.02073
F13 -0.00791 -0.00412 0.00769
F14 0.00648 0.00029 -0.01124
F15 -0.01521 0.00066 0.00224
F16 0.04714 -0.04152 0.00444
F17 0.01633 -0.00054 -0.00009
F18 0.04984 -0.01488 0.01865
F19 -0.01530 0.00006 0.00063
F20 0.08847 0.04343 0.02891
F21 -0.01987 -0.00588 0.00291
F22 0.09870 -0.08394 -0.04128
F23 -0.02247 0.00230 -0.00624
F24 0.07287 0.02874 0.05017
F25 0.00468 -0.00406 -0.00816
F26 -0.01037 0.00458 0.01120
F27 0.07006 -0.00762 -0.02995
F28 -0.01741 -0.00652 0.00236
Pr1 0.02495 0.00751 0.04606
Pr2 0.03101 -0.01053 -0.05103
Tb1 0.04571 -0.00633 0.03259
Tb2 -0.00461 -0.00056 -0.05863
Hf1 0.03389 -0.00018 -0.01583
Hf2 -0.03721 -0.00055 0.01647
Hf3 -0.51335 0.07155 0.01450
Hf4 0.07765 0.00221 -0.00325

Hf3 moved by -0.00260 0.00340 -0.01438; energy -114468.938556
F1 -0.00028 0.00278 0.01356
F2 -0.01062 0.00119 0.01183
F3 -0.00726 0.00400 -0.01071
F4 0.00415 -0.00449 0.00825
F5 0.00398 0.00483 0.01778
F6 0.00135 0.00332 0.00595
F7 -0.00005 -0.00790 0.02112
F8 -0.00752 -0.00475 0.01100
F9 0.01029 0.00168 0.02030
F10 0.00874 0.00023 0.00921
F11 0.00908 -0.00496 -0.00975
F12 0.01232 0.04825 -0.10316
F13 -0.00452 -0.00253 0.01010
F14 0.00101 -0.00018 0.01420
F15 0.00975 -0.00086 -0.00595
F16 -0.00915 0.01050 -0.03903
F17 0.00289 -0.00455 0.02309
F18 -0.01130 0.02149 -0.04699
F19 -0.00347 -0.00245 -0.00597
F20 -0.04151 -0.02362 -0.03780
F21 0.01043 0.00497 -0.01121
F22 0.01662 -0.01820 -0.03754
F23 -0.00937 0.00033 -0.01043
F24 -0.07218 -0.03237 -0.08402
F25 -0.00304 0.00490 0.01404
F26 -0.00703 0.00353 0.01063
F27 0.02352 0.00628 -0.04283
F28 0.00575 0.00349 -0.00841
Pr1 -0.05167 0.00164 -0.02980
Pr2 0.04713 0.01534 -0.02173
Tb1 -0.04224 0.00536 -0.02913
Tb2 0.04430 0.01352 -0.01821
Hf1 0.01127 0.00341 -0.03455
Hf2 -0.01268 -0.00053 -0.07646
Hf3 0.08146 -0.04875 0.43619
Hf4 -0.01014 -0.00489 0.03642

Hf3 moved by 0.00260 -0.00340 0.01438; energy -114468.938597
F1 0.00163 -0.00274 -0.01462
F2 0.00828 -0.00173 -0.01048
F3 0.00782 -0.00461 0.01222
F4 -0.00461 0.00492 -0.00952
F5 -0.00336 -0.00433 -0.01649
F6 -0.00212 -0.00376 -0.00594
F7 -0.00010 0.00752 -0.02102
F8 0.00771 0.00507 -0.01073
F9 -0.00822 -0.00197 -0.01851
F10 -0.01093 -0.00055 -0.01096
F11 -0.00917 0.00472 0.00947
F12 -0.00836 -0.04343 0.09546
F13 0.00311 0.00256 -0.00899
F14 0.00118 -0.00039 -0.01552
F15 -0.00941 0.00083 0.00625
F16 0.01093 -0.01071 0.03887
F17 -0.00204 0.00398 -0.02322
F18 0.01454 -0.02422 0.05180
F19 0.00246 0.00417 0.00701
F20 0.04295 0.02447 0.03690
F21 -0.01077 -0.00543 0.01129
F22 -0.01674 0.01800 0.03822
F23 0.00749 -0.00107 0.00968
F24 0.06816 0.02916 0.08100
F25 0.00291 -0.00458 -0.01429
F26 0.00728 -0.00385 -0.01054
F27 -0.02627 -0.00669 0.04424
F28 -0.00733 -0.00334 0.00898
Pr1 0.05098 -0.00093 0.03135
Pr2 -0.04587 -0.01419 0.02019
Tb1 0.04106 -0.00483 0.02516
Tb2 -0.04394 -0.01307 0.02182
Hf1 -0.00477 -0.00348 0.03230
Hf2 0.00621 0.00049 0.07857
Hf3 -0.08294 0.04950 -0.43124
Hf4 0.01224 0.00449 -0.03872
```

The force constants are Φ(iα, jβ) = −ΔF(jβ)/Δu(iα), with the forces at rest taken off. In the first cell the force on F1 changes by -0.13332 eV/Å along its shift, so its spring that way is 0.13332/0.015 = 8.888 eV/Å² from this one sense. The two senses are averaged, and symmetry supplies the other atoms.

An exact Φ is symmetric, and each row sums to zero over the atoms, since moving the whole crystal costs nothing. The raw one is asymmetric by 0.00053 eV/Å² in root mean square and 0.01 at most, and its sums miss zero by up to 0.00066. Both faults were taken out. That repair, weighted by the masses and applied to a mode's eigenvector, measures the mode's noise, which is taken as no less than the root-mean-square asymmetry divided by the mode's mean mass, weighted by the squared displacements. For the lowest mode its size is 4.34e-05 eV/Å²/amu, which is worth 521.47 × √4.34e-05 = 3.4 cm⁻¹. A mode whose frequency is under its own noise can't be told from zero.

Each site's own block of Φ gives the springs that hold it when all other atoms stand still, and the frequencies at which it would rattle alone:

| Site | Atoms | Principal springs (eV/Å²) | Lone frequencies (cm⁻¹) |
| --- | --- | --- | --- |
| F1 | 2 | 3.93 8.03 10.59 | 237 339 389 |
| F2 | 2 | 3.26 7.50 11.10 | 216 328 399 |
| F3 | 2 | 3.61 4.60 18.67 | 227 256 517 |
| F4 | 2 | 3.95 5.18 19.47 | 238 272 528 |
| F6 | 2 | 4.85 5.44 10.94 | 264 279 396 |
| F7 | 2 | 4.69 5.23 16.33 | 259 274 483 |
| F8 | 2 | 3.06 4.45 18.52 | 209 252 515 |
| F9 | 2 | 2.60 3.45 18.00 | 193 222 508 |
| F11 | 2 | 3.89 4.91 15.29 | 236 265 468 |
| F15 | 2 | 2.67 8.09 12.20 | 196 340 418 |
| F16 | 2 | 4.66 7.39 11.39 | 258 325 404 |
| F18 | 2 | 4.95 5.91 11.53 | 266 291 406 |
| F21 | 2 | 2.53 4.60 18.83 | 190 257 519 |
| F23 | 2 | 2.87 3.81 17.68 | 203 234 503 |
| Pr1 | 2 | 10.30 16.59 19.27 | 141 179 193 |
| Tb1 | 2 | 10.58 16.99 20.33 | 135 170 187 |
| Hf1 | 2 | 19.82 31.03 34.25 | 174 217 228 |
| Hf3 | 2 | 20.16 30.71 35.13 | 175 216 231 |

### The modes

Dividing Φ by the square roots of the two masses gives the dynamical matrix, whose eigenvalues are the squared frequencies. Three are the crystal's rigid translations, which leaves 105 optical modes. The matrix was first split by the point group's representations, so that each mode has a label however close two frequencies lie. By symmetry the optical modes are 53A + 52B, allowed in both Raman and infrared spectra.

For the highest mode the eigenvalue is 1.4811 eV/Å²/amu, and 521.47 × √1.4811 = 634.6 cm⁻¹. These are transverse frequencies, without the field of a long polar wave. The number of atoms that take part is the inverse of the sum of the squares of their shares of the kinetic energy.

| Mode | cm⁻¹ | THz | Symmetry | Allowed in | Atoms taking part | Kinetic energy and motion |
| --- | --- | --- | --- | --- | --- | --- |
| 1 | 43.3 | 1.30 | A | Raman and infrared | 11.8 | Hf 41%, Tb 21%, Pr 20% |
| 2 | 61.8 | 1.85 | B | Raman and infrared | 13.3 | F 53%, Hf 42% |
| 3 | 66.5 | 1.99 | A | Raman and infrared | 12.0 | Hf 40%, F 27%, Pr 23% |
| 4 | 73.8 | 2.21 | A | Raman and infrared | 15.0 | F 48%, Hf 27%, Tb 23% |
| 5 | 79.7 | 2.39 | B | Raman and infrared | 11.3 | Hf 49%, F 33% |
| 6 | 83.0 | 2.49 | A | Raman and infrared | 12.9 | Hf 48%, F 42% |
| 7 | 88.3 | 2.65 | B | Raman and infrared | 18.9 | F 51%, Hf 39% |
| 8 | 96.6 | 2.89 | B | Raman and infrared | 8.3 | Tb 46%, F 39% |
| 9 | 100.4 | 3.01 | A | Raman and infrared | 13.7 | F 40%, Pr 32%, Hf 19% |
| 10 | 106.1 | 3.18 | A | Raman and infrared | 16.9 | F 49%, Tb 24% |
| 11 | 106.1 | 3.18 | B | Raman and infrared | 14.7 | F 48%, Pr 28%, Hf 17% |
| 12 | 113.5 | 3.40 | B | Raman and infrared | 11.5 | Pr 34%, F 33%, Tb 20% |
| 13 | 116.6 | 3.50 | A | Raman and infrared | 14.8 | F 32%, Hf 27%, Pr 24% |
| 14 | 121.0 | 3.63 | B | Raman and infrared | 17.5 | F 82% |
| 15 | 129.4 | 3.88 | B | Raman and infrared | 12.5 | F 45%, Tb 32%, Pr 17% |
| 16 | 130.4 | 3.91 | A | Raman and infrared | 21.2 | F 55%, Hf 21% |
| 17 | 136.2 | 4.08 | A | Raman and infrared | 21.9 | F 58%, Hf 22%, Tb 15% |
| 18 | 137.2 | 4.11 | B | Raman and infrared | 23.2 | F 67%, Hf 20% |
| 19 | 139.3 | 4.18 | B | Raman and infrared | 16.1 | F 49%, Tb 26% |
| 20 | 142.9 | 4.28 | B | Raman and infrared | 13.5 | F 58%, Pr 25%, Hf 15% |
| 21 | 143.2 | 4.29 | A | Raman and infrared | 23.7 | F 73%, Tb 16% |
| 22 | 149.3 | 4.48 | A | Raman and infrared | 13.9 | F 38%, Pr 25%, Tb 20% |
| 23 | 154.3 | 4.62 | B | Raman and infrared | 16.3 | F 79%, Hf 17% |
| 24 | 155.5 | 4.66 | A | Raman and infrared | 20.5 | F 69%, Hf 16% |
| 25 | 159.1 | 4.77 | B | Raman and infrared | 16.4 | F 67%, Tb 23% |
| 26 | 161.6 | 4.85 | A | Raman and infrared | 23.8 | F 73%, Hf 16% |
| 27 | 162.5 | 4.87 | A | Raman and infrared | 17.1 | F 55%, Pr 18%, Tb 17% |
| 28 | 163.8 | 4.91 | B | Raman and infrared | 22.4 | F 78% |
| 29 | 168.1 | 5.04 | B | Raman and infrared | 28.0 | F 76% |
| 30 | 172.3 | 5.17 | A | Raman and infrared | 25.9 | F 72% |
| 31 | 174.2 | 5.22 | B | Raman and infrared | 18.0 | F 78%, Hf 16% |
| 32 | 178.1 | 5.34 | A | Raman and infrared | 20.5 | F 65%, Hf 27% |
| 33 | 184.0 | 5.52 | A | Raman and infrared | 12.2 | F 83% |
| 34 | 186.5 | 5.59 | B | Raman and infrared | 27.0 | F 64%, Hf 18% |
| 35 | 192.0 | 5.75 | A | Raman and infrared | 20.9 | F 68% |
| 36 | 196.4 | 5.89 | B | Raman and infrared | 19.5 | F 81%, Hf 15% |
| 37 | 197.8 | 5.93 | A | Raman and infrared | 14.8 | F 91% |
| 38 | 201.0 | 6.03 | B | Raman and infrared | 13.8 | F 65% |
| 39 | 203.7 | 6.11 | B | Raman and infrared | 13.7 | F 70%, Hf 17% |
| 40 | 204.5 | 6.13 | A | Raman and infrared | 19.0 | F 77% |
| 41 | 211.3 | 6.33 | B | Raman and infrared | 17.3 | F 64%, Hf 18%, Pr 16% |
| 42 | 212.9 | 6.38 | A | Raman and infrared | 13.0 | F 94% |
| 43 | 214.6 | 6.43 | A | Raman and infrared | 13.6 | F 78% |
| 44 | 217.2 | 6.51 | B | Raman and infrared | 18.2 | F 76% |
| 45 | 225.3 | 6.75 | A | Raman and infrared | 19.9 | F 90% |
| 46 | 226.9 | 6.80 | B | Raman and infrared | 13.8 | F 89% |
| 47 | 231.1 | 6.93 | B | Raman and infrared | 15.6 | F 91% |
| 48 | 233.1 | 6.99 | A | Raman and infrared | 23.6 | F 66% |
| 49 | 240.8 | 7.22 | B | Raman and infrared | 23.0 | F 65%, Hf 17% |
| 50 | 243.2 | 7.29 | B | Raman and infrared | 19.0 | F 93% |
| 51 | 244.7 | 7.34 | A | Raman and infrared | 17.4 | F 95% |
| 52 | 259.6 | 7.78 | B | Raman and infrared | 12.7 | F 89% |
| 53 | 260.2 | 7.80 | A | Raman and infrared | 22.0 | F 84% |
| 54 | 263.9 | 7.91 | A | Raman and infrared | 19.6 | F 94% |
| 55 | 267.8 | 8.03 | B | Raman and infrared | 18.1 | F 82% |
| 56 | 268.0 | 8.03 | A | Raman and infrared | 12.5 | F 88% |
| 57 | 273.3 | 8.19 | B | Raman and infrared | 26.2 | F 87% |
| 58 | 281.4 | 8.44 | B | Raman and infrared | 22.9 | F 79% |
| 59 | 286.9 | 8.60 | A | Raman and infrared | 19.8 | F 94% |
| 60 | 294.4 | 8.82 | B | Raman and infrared | 22.9 | F 92% |
| 61 | 300.4 | 9.01 | A | Raman and infrared | 21.3 | F 89% |
| 62 | 305.8 | 9.17 | A | Raman and infrared | 28.0 | F 79%, Hf 16% |
| 63 | 307.1 | 9.21 | B | Raman and infrared | 18.6 | F 92% |
| 64 | 313.2 | 9.39 | A | Raman and infrared | 18.6 | F 92% |
| 65 | 319.7 | 9.58 | A | Raman and infrared | 18.1 | F 94% |
| 66 | 320.7 | 9.61 | B | Raman and infrared | 12.8 | F 96% |
| 67 | 328.6 | 9.85 | B | Raman and infrared | 16.1 | F 94% |
| 68 | 329.1 | 9.87 | A | Raman and infrared | 15.4 | F 99% |
| 69 | 332.4 | 9.97 | B | Raman and infrared | 15.8 | F 97% |
| 70 | 342.6 | 10.27 | A | Raman and infrared | 19.7 | F 91% |
| 71 | 342.7 | 10.27 | B | Raman and infrared | 12.8 | F 96% |
| 72 | 349.0 | 10.46 | A | Raman and infrared | 19.0 | F 82% |
| 73 | 350.4 | 10.51 | B | Raman and infrared | 16.3 | F 98%; stretches Hf–F |
| 74 | 352.8 | 10.58 | A | Raman and infrared | 18.1 | F 91% |
| 75 | 357.3 | 10.71 | A | Raman and infrared | 19.1 | F 99% |
| 76 | 363.7 | 10.90 | A | Raman and infrared | 12.8 | F 96% |
| 77 | 365.9 | 10.97 | B | Raman and infrared | 14.9 | F 96% |
| 78 | 381.4 | 11.43 | B | Raman and infrared | 10.1 | F 99% |
| 79 | 385.9 | 11.57 | A | Raman and infrared | 9.0 | F 99% |
| 80 | 390.1 | 11.69 | A | Raman and infrared | 12.7 | F 97% |
| 81 | 392.2 | 11.76 | B | Raman and infrared | 11.3 | F 98% |
| 82 | 411.2 | 12.33 | A | Raman and infrared | 6.3 | F 96%; stretches Hf–F |
| 83 | 414.6 | 12.43 | B | Raman and infrared | 8.9 | F 97%; stretches Hf–F |
| 84 | 426.2 | 12.78 | A | Raman and infrared | 11.9 | F 96%; stretches Hf–F |
| 85 | 430.9 | 12.92 | B | Raman and infrared | 8.0 | F 98%; stretches Hf–F |
| 86 | 434.8 | 13.03 | A | Raman and infrared | 12.6 | F 97%; stretches Hf–F |
| 87 | 440.3 | 13.20 | A | Raman and infrared | 10.7 | F 97%; stretches Hf–F |
| 88 | 440.3 | 13.20 | B | Raman and infrared | 11.4 | F 97%; stretches Hf–F |
| 89 | 442.7 | 13.27 | B | Raman and infrared | 12.3 | F 93%; stretches Hf–F |
| 90 | 445.2 | 13.35 | B | Raman and infrared | 11.5 | F 99%; stretches Hf–F |
| 91 | 447.4 | 13.41 | A | Raman and infrared | 11.3 | F 99%; stretches Hf–F |
| 92 | 453.5 | 13.60 | A | Raman and infrared | 6.4 | F 98%; stretches Hf–F |
| 93 | 461.6 | 13.84 | B | Raman and infrared | 10.7 | F 97%; stretches Hf–F |
| 94 | 472.8 | 14.17 | B | Raman and infrared | 10.0 | F 92%; stretches Hf–F |
| 95 | 479.4 | 14.37 | A | Raman and infrared | 13.5 | F 89%; stretches Hf–F |
| 96 | 490.5 | 14.71 | B | Raman and infrared | 9.6 | F 96%; stretches Hf–F |
| 97 | 500.7 | 15.01 | A | Raman and infrared | 7.7 | F 96%; stretches Hf–F |
| 98 | 506.7 | 15.19 | A | Raman and infrared | 7.7 | F 97%; stretches Hf–F |
| 99 | 558.5 | 16.74 | A | Raman and infrared | 8.6 | F 91%; stretches Hf–F |
| 100 | 560.5 | 16.80 | B | Raman and infrared | 13.5 | F 98%; stretches Hf–F |
| 101 | 579.5 | 17.37 | B | Raman and infrared | 10.6 | F 94%; stretches Hf–F |
| 102 | 608.7 | 18.25 | B | Raman and infrared | 15.0 | F 99%; stretches Hf–F |
| 103 | 619.4 | 18.57 | A | Raman and infrared | 18.0 | F 99%; stretches Hf–F |
| 104 | 629.0 | 18.86 | B | Raman and infrared | 14.6 | F 94%; stretches Hf–F |
| 105 | 634.6 | 19.03 | A | Raman and infrared | 14.7 | F 94%; stretches Hf–F |

The eigenvectors of the lowest and highest modes follow, weighted by mass and of unit length, with one partner of any degenerate set:

| Atom | 43 cm⁻¹ (A) | 62 cm⁻¹ (B) | 67 cm⁻¹ (A) | 629 cm⁻¹ (B) | 635 cm⁻¹ (A) |
| --- | --- | --- | --- | --- | --- |
| F1 | 0.018 -0.011 -0.114 | -0.020 -0.070 -0.036 | 0.013 0.012 0.041 | 0.034 -0.043 0.003 | 0.023 -0.040 -0.015 |
| F2 | -0.047 0.037 0.060 | -0.012 0.038 0.005 | -0.014 0.026 -0.075 | 0.041 -0.009 -0.028 | -0.030 0.002 0.034 |
| F3 | -0.012 0.022 0.005 | -0.018 0.179 0.103 | -0.067 0.061 -0.056 | 0.078 -0.052 0.031 | 0.152 -0.113 0.108 |
| F4 | 0.025 -0.029 -0.012 | -0.042 0.107 0.083 | 0.022 -0.072 0.016 | -0.082 0.055 -0.036 | 0.216 -0.176 0.170 |
| F5 | -0.025 -0.029 0.012 | -0.042 -0.107 0.083 | -0.022 -0.072 -0.016 | -0.082 -0.055 -0.036 | -0.216 -0.176 -0.170 |
| F6 | 0.035 -0.043 0.052 | -0.068 0.120 0.023 | 0.010 -0.019 -0.031 | -0.010 -0.025 -0.021 | 0.091 0.087 0.095 |
| F7 | 0.071 -0.032 -0.072 | 0.047 -0.062 0.026 | -0.020 -0.061 0.013 | -0.113 -0.158 0.186 | -0.129 -0.156 0.193 |
| F8 | -0.046 -0.035 0.056 | -0.007 0.073 0.036 | 0.050 -0.059 -0.036 | -0.177 -0.198 0.169 | 0.172 0.200 -0.157 |
| F9 | 0.002 -0.008 -0.054 | -0.025 -0.056 0.011 | -0.122 0.050 0.040 | 0.211 0.038 0.160 | 0.076 0.021 0.067 |
| F10 | -0.002 -0.008 0.054 | -0.025 0.056 0.011 | 0.122 0.050 -0.040 | 0.211 -0.038 0.160 | -0.076 0.021 -0.067 |
| F11 | 0.058 0.028 -0.074 | 0.114 0.164 0.027 | -0.018 0.009 -0.017 | 0.095 -0.128 -0.153 | 0.084 -0.101 -0.131 |
| F12 | -0.058 0.028 0.074 | 0.114 -0.164 0.027 | 0.018 0.009 0.017 | 0.095 0.128 -0.153 | -0.084 -0.101 0.131 |
| F13 | -0.018 -0.011 0.114 | -0.020 0.070 -0.036 | -0.013 0.012 -0.041 | 0.034 0.043 0.003 | -0.023 -0.040 0.015 |
| F14 | 0.047 0.037 -0.060 | -0.012 -0.038 0.005 | 0.014 0.026 0.075 | 0.041 0.009 -0.028 | 0.030 0.002 -0.034 |
| F15 | 0.066 -0.037 -0.041 | -0.038 0.080 -0.046 | -0.101 0.083 -0.101 | -0.034 0.005 0.016 | -0.005 -0.009 0.003 |
| F16 | -0.025 0.004 0.100 | 0.024 -0.113 -0.031 | 0.079 0.056 -0.003 | -0.024 0.034 -0.009 | -0.001 -0.011 0.003 |
| F17 | -0.035 -0.043 -0.052 | -0.068 -0.120 0.023 | -0.010 -0.019 0.031 | -0.010 0.025 -0.021 | -0.091 0.087 -0.095 |
| F18 | 0.005 0.042 0.059 | -0.101 -0.143 0.075 | 0.101 0.028 0.034 | 0.013 -0.021 0.020 | -0.080 0.050 -0.071 |
| F19 | -0.005 0.042 -0.059 | -0.101 0.143 0.075 | -0.101 0.028 -0.034 | 0.013 0.021 0.020 | 0.080 0.050 0.071 |
| F20 | 0.012 0.022 -0.005 | -0.018 -0.179 0.103 | 0.067 0.061 0.056 | 0.078 0.052 0.031 | -0.152 -0.113 -0.108 |
| F21 | 0.040 0.028 -0.075 | 0.033 0.176 0.128 | -0.028 0.028 0.006 | 0.166 0.176 -0.154 | 0.139 0.149 -0.119 |
| F22 | -0.040 0.028 0.075 | 0.033 -0.176 0.128 | 0.028 0.028 -0.006 | 0.166 -0.176 -0.154 | -0.139 0.149 0.119 |
| F23 | -0.020 -0.011 -0.031 | 0.027 0.077 -0.039 | 0.004 0.071 -0.140 | -0.199 0.027 -0.160 | -0.006 0.010 -0.014 |
| F24 | 0.020 -0.011 0.031 | 0.027 -0.077 -0.039 | -0.004 0.071 0.140 | -0.199 -0.027 -0.160 | 0.006 0.010 0.014 |
| F25 | 0.046 -0.035 -0.056 | -0.007 -0.073 0.036 | -0.050 -0.059 0.036 | -0.177 0.198 0.169 | -0.172 0.200 0.157 |
| F26 | -0.071 -0.032 0.072 | 0.047 0.062 0.026 | 0.020 -0.061 -0.013 | -0.113 0.158 0.186 | 0.129 -0.156 -0.193 |
| F27 | -0.066 -0.037 0.041 | -0.038 -0.080 -0.046 | 0.101 0.083 0.101 | -0.034 -0.005 0.016 | 0.005 -0.009 -0.003 |
| F28 | 0.025 0.004 -0.100 | 0.024 0.113 -0.031 | -0.079 0.056 0.003 | -0.024 -0.034 -0.009 | 0.001 -0.011 -0.003 |
| Pr1 | 0.207 0.089 -0.218 | 0.016 -0.092 -0.061 | 0.221 0.095 0.238 | -0.071 -0.010 0.020 | 0.006 0.004 0.066 |
| Pr2 | -0.207 0.089 0.218 | 0.016 0.092 -0.061 | -0.221 0.095 -0.238 | -0.071 0.010 0.020 | -0.006 0.004 -0.066 |
| Tb1 | 0.247 -0.066 -0.202 | 0.052 0.087 -0.042 | 0.049 -0.154 0.160 | 0.067 -0.009 -0.019 | -0.001 0.007 -0.069 |
| Tb2 | -0.247 -0.066 0.202 | 0.052 -0.087 -0.042 | -0.049 -0.154 -0.160 | 0.067 0.009 -0.019 | 0.001 0.007 0.069 |
| Hf1 | -0.110 -0.060 0.296 | -0.048 0.210 -0.025 | 0.206 -0.128 0.013 | 0.020 0.006 -0.096 | -0.094 0.014 0.034 |
| Hf2 | 0.110 -0.060 -0.296 | -0.048 -0.210 -0.025 | -0.206 -0.128 -0.013 | 0.020 -0.006 -0.096 | 0.094 0.014 -0.034 |
| Hf3 | -0.126 0.057 0.284 | 0.012 -0.403 -0.001 | 0.291 0.119 0.207 | -0.020 0.009 0.088 | 0.090 0.004 -0.023 |
| Hf4 | 0.126 0.057 -0.284 | 0.012 0.403 -0.001 | -0.291 0.119 -0.207 | -0.020 -0.009 0.088 | -0.090 0.004 0.023 |

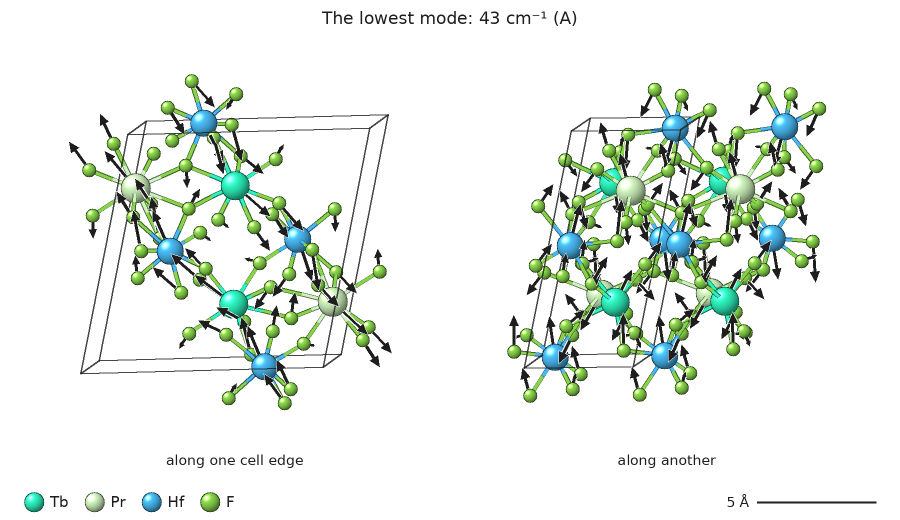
The lowest mode of polymorph S42 of TbPrHf2F14, at 43 cm⁻¹ (A). Its kinetic energy and motion: Hf 41%, Tb 21%, Pr 20%. The arrows give the atoms' displacements, much enlarged and seen along two edges of the cell. Those under 15% of the largest are left out.

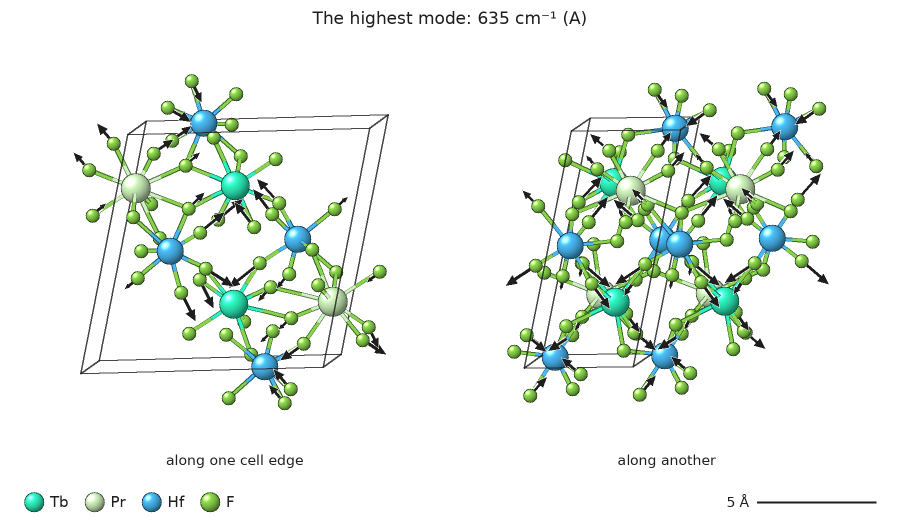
The highest mode of polymorph S42 of TbPrHf2F14, at 635 cm⁻¹ (A). Its kinetic energy and motion: F 94%; stretches Hf–F. The arrows give the atoms' displacements, much enlarged and seen along two edges of the cell. Those under 15% of the largest are left out.

### Convergence and error bars

To test the settings, a mode was frozen in, by 0.03 Å for the atom that moves most, in both senses. The table has its normal coordinate Q in Å √amu, and the returned forces projected on it, in eV/(Å √amu). The frequency is 521.47 times the root of (F₋ − F₊)/2Q.

| Mode | k-mesh | Cutoff (eV) | Q | F₊ | F₋ | cm⁻¹ |
| --- | --- | --- | --- | --- | --- | --- |
| 62 cm⁻¹ (B) | 5×3×3 | 500 | 0.59385 | -0.008366 | 0.008365 | 61.89 |
| 62 cm⁻¹ (B) | 8×4×4 | 500 | 0.59385 | -0.008365 | 0.008365 | 61.89 |
| 62 cm⁻¹ (B) | 5×3×3 | 650 | 0.59385 | -0.008379 | 0.008379 | 61.94 |
| 635 cm⁻¹ (A) | 5×3×3 | 500 | 0.40087 | -0.601680 | 0.588222 | 635.28 |
| 635 cm⁻¹ (A) | 8×4×4 | 500 | 0.40087 | -0.601680 | 0.588223 | 635.28 |
| 635 cm⁻¹ (A) | 5×3×3 | 650 | 0.40087 | -0.601873 | 0.587505 | 635.14 |

So the mode at 62 cm⁻¹ (B) moves by 0.00 for the finer mesh, 0.05 for the higher cutoff, 0.09 for freezing the mode in place of single atoms and 0.06 for the noise in the force constants, which add in quadrature to ±0.2 cm⁻¹.

So the mode at 635 cm⁻¹ (A) moves by 0.00 for the finer mesh, 0.14 for the higher cutoff, 0.65 for freezing the mode in place of single atoms and 0.02 for the noise in the force constants, which add in quadrature to ±0.7 cm⁻¹.

The error bars are numerical, and rounded up. They leave out the functional's own error, which is usually the larger, and all effects of temperature.

### Against the learned potential

The search for structures calculated the same modes in its learned interatomic potential, which is neither PET-MAD nor PET-OMat, and returned the frequencies in the last column.

| Place | DFT (cm⁻¹) | Potential (cm⁻¹) |
| --- | --- | --- |
| 1 | 43 | 39 |
| 2 | 62 | 59 |
| 3 | 67 | 62 |
| 4 | 74 | 70 |
| 5 | 80 | 74 |
| 6 | 83 | 75 |
| 7 | 88 | 82 |
| 8 | 97 | 88 |
| 9 | 100 | 91 |
| 10 | 106 | 94 |
| 11 | 106 | 103 |
| 12 | 113 | 104 |
| 13 | 117 | 111 |
| 14 | 121 | 113 |
| 15 | 129 | 115 |
| 16 | 130 | 122 |
| 17 | 136 | 123 |
| 18 | 137 | 125 |
| 19 | 139 | 128 |
| 20 | 143 | 135 |
| 21 | 143 | 135 |
| 22 | 149 | 139 |
| 23 | 154 | 141 |
| 24 | 155 | 144 |
| 25 | 159 | 149 |
| 26 | 162 | 150 |
| 27 | 162 | 151 |
| 28 | 164 | 157 |
| 29 | 168 | 159 |
| 30 | 172 | 161 |
| 31 | 174 | 167 |
| 32 | 178 | 176 |
| 33 | 184 | 180 |
| 34 | 186 | 184 |
| 35 | 192 | 186 |
| 36 | 196 | 189 |
| 37 | 198 | 192 |
| 38 | 201 | 197 |
| 39 | 204 | 198 |
| 40 | 204 | 198 |
| 41 | 211 | 205 |
| 42 | 213 | 214 |
| 43 | 215 | 214 |
| 44 | 217 | 221 |
| 45 | 225 | 225 |
| 46 | 227 | 227 |
| 47 | 231 | 229 |
| 48 | 233 | 239 |
| 49 | 241 | 241 |
| 50 | 243 | 243 |
| 51 | 245 | 244 |
| 52 | 260 | 248 |
| 53 | 260 | 257 |
| 54 | 264 | 259 |
| 55 | 268 | 261 |
| 56 | 268 | 263 |
| 57 | 273 | 266 |
| 58 | 281 | 273 |
| 59 | 287 | 277 |
| 60 | 294 | 279 |
| 61 | 300 | 284 |
| 62 | 306 | 286 |
| 63 | 307 | 297 |
| 64 | 313 | 301 |
| 65 | 320 | 308 |
| 66 | 321 | 309 |
| 67 | 329 | 312 |
| 68 | 329 | 320 |
| 69 | 332 | 326 |
| 70 | 343 | 337 |
| 71 | 343 | 342 |
| 72 | 349 | 345 |
| 73 | 350 | 346 |
| 74 | 353 | 349 |
| 75 | 357 | 349 |
| 76 | 364 | 357 |
| 77 | 366 | 359 |
| 78 | 381 | 383 |
| 79 | 386 | 386 |
| 80 | 390 | 396 |
| 81 | 392 | 398 |
| 82 | 411 | 414 |
| 83 | 415 | 416 |
| 84 | 426 | 421 |
| 85 | 431 | 426 |
| 86 | 435 | 430 |
| 87 | 440 | 430 |
| 88 | 440 | 435 |
| 89 | 443 | 440 |
| 90 | 445 | 440 |
| 91 | 447 | 448 |
| 92 | 454 | 453 |
| 93 | 462 | 459 |
| 94 | 473 | 464 |
| 95 | 479 | 466 |
| 96 | 491 | 473 |
| 97 | 501 | 492 |
| 98 | 507 | 501 |
| 99 | 558 | 559 |
| 100 | 561 | 561 |
| 101 | 580 | 580 |
| 102 | 609 | 610 |
| 103 | 619 | 624 |
| 104 | 629 | 626 |
| 105 | 635 | 632 |

Paired in order of frequency, the learned potential's 105 optical modes differ from DFT's by 8 cm⁻¹ in root mean square, and by 20 at most. Above 100 cm⁻¹ the potential is 2.1% lower at the median. Its lowest is 39 cm⁻¹ and its highest 632. Each method is on its own relaxed cell.

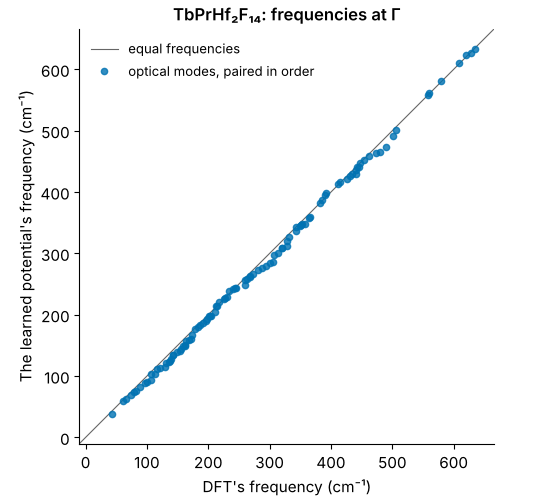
The optical frequencies at Γ of polymorph S42 of TbPrHf2F14, in the learned potential against DFT, paired in order of frequency and not by symmetry. An imaginary frequency is drawn as negative.

```
Our DFT code, r²SCAN+rVV10, a relaxation of the cell and the atoms: 36 atoms (C2 at rest), 5×3×3 k-points, 500 eV, 38 s on one NVIDIA H100 GPU
Our DFT code, r²SCAN+rVV10, the forces and stress at rest: 36 atoms (C2 at rest), 5×3×3 k-points, 500 eV, 6 s on one NVIDIA H100 GPU
Our DFT code, r²SCAN+rVV10, the forces of a displaced cell: 36 atoms (C2 at rest), 5×3×3 k-points, 500 eV, 6 s (median of 108 runs) on one NVIDIA H100 GPU
Our DFT code, r²SCAN+rVV10, the forces of a frozen mode: 36 atoms (C2 at rest), 5×3×3 k-points, 500 eV, 6 s (median of 4 runs) on one NVIDIA H100 GPU
Our DFT code, r²SCAN+rVV10, the forces of a frozen mode: 36 atoms (C2 at rest), 8×4×4 k-points, 500 eV, 11 s (median of 4 runs) on one NVIDIA H100 GPU
Our DFT code, r²SCAN+rVV10, the forces of a frozen mode: 36 atoms (C2 at rest), 5×3×3 k-points, 650 eV, 8 s (median of 4 runs) on one NVIDIA H100 GPU
```

### Limits

Only Γ was calculated, so these modes say nothing of distortions that enlarge the cell. They are harmonic, at 0 K.

## Permittivity and Born charges: polymorph S42 of TbPrHf2F14

### The electrons' response

A steady field polarises the electrons while the nuclei stay where they are. Density-functional perturbation theory gives that response, local fields included, here in r²SCAN in our DFT code, starting from a mesh of 4×2×2 k-points. The cell is the one that was relaxed for the vibrations, in r²SCAN+rVV10, and the axes are its Cartesian ones. The gap in this run is 7.62 eV.

It printed the following, with the sites numbered from 0 in the order F1, F2, F3, F4, F5, F6, F7, F8, F9, F10, F11, F12, F13, F14, F15, F16, F17, F18, F19, F20, F21, F22, F23, F24, F25, F26, F27, F28, Pr1, Pr2, Tb1, Tb2, Hf1, Hf2, Hf3, Hf4.

```
  ε∞ (high-frequency dielectric tensor):
        2.551282     0.000000    -0.036096
        0.000000     2.498294     0.000000
       -0.036096     0.000000     2.551236
  Born effective charges Z* (e; rows j = field, columns β = displacement):
    site 0:
        -0.98442    0.39680    0.30411
         0.34501   -1.60951   -0.25002
         0.31213   -0.32014   -1.13294
    site 1:
        -1.09219    0.08842    0.41719
         0.10466   -1.44597   -0.13830
         0.47063   -0.15924   -1.21384
    site 2:
        -1.40936    0.57230   -0.53823
         0.55837   -1.16555    0.47083
        -0.58056    0.52218   -1.21854
    site 3:
        -1.37581    0.57004   -0.55028
         0.52260   -1.15823    0.49259
        -0.55235    0.54329   -1.25538
    site 4:
        -1.37581   -0.57004   -0.55028
        -0.52260   -1.15823   -0.49259
        -0.55235   -0.54329   -1.25538
    site 5:
        -1.20041   -0.22410   -0.24597
        -0.27206   -1.22198   -0.50064
        -0.25415   -0.47113   -1.27645
    site 6:
        -1.13437   -0.44117    0.54822
        -0.45329   -1.14225    0.58251
         0.55134    0.58205   -1.51260
    site 7:
        -1.25478   -0.56718    0.60166
        -0.64959   -1.32215    0.65424
         0.59334    0.55781   -1.27400
    site 8:
        -1.92763   -0.10373   -0.92027
        -0.13637   -0.71996   -0.08500
        -0.94102   -0.07082   -1.36378
    site 9:
        -1.92763    0.10373   -0.92027
         0.13637   -0.71996    0.08500
        -0.94102    0.07082   -1.36378
    site 10:
        -1.15037    0.44947    0.55238
         0.47866   -1.14455   -0.58039
         0.55462   -0.55532   -1.51062
    site 11:
        -1.15037   -0.44947    0.55238
        -0.47866   -1.14455    0.58039
         0.55462    0.55532   -1.51062
    site 12:
        -0.98442   -0.39680    0.30411
        -0.34501   -1.60951    0.25002
         0.31213    0.32014   -1.13294
    site 13:
        -1.09219   -0.08842    0.41719
        -0.10466   -1.44597    0.13830
         0.47063    0.15924   -1.21384
    site 14:
        -1.11589    0.12519    0.42564
         0.13780   -1.35072   -0.21822
         0.45106   -0.25835   -1.22680
    site 15:
        -0.96273    0.39174    0.30213
         0.34196   -1.62482   -0.29754
         0.28380   -0.33730   -1.13165
    site 16:
        -1.20041    0.22410   -0.24597
         0.27206   -1.22198    0.50064
        -0.25415    0.47113   -1.27645
    site 17:
        -1.25373    0.20732   -0.22846
         0.24701   -1.19555    0.47715
        -0.24520    0.47438   -1.27308
    site 18:
        -1.25373   -0.20732   -0.22846
        -0.24701   -1.19555   -0.47715
        -0.24520   -0.47438   -1.27308
    site 19:
        -1.40936   -0.57230   -0.53823
        -0.55837   -1.16555   -0.47083
        -0.58056   -0.52218   -1.21854
    site 20:
        -1.28993   -0.58055    0.59900
        -0.68031   -1.29640    0.60451
         0.62624    0.54196   -1.28043
    site 21:
        -1.28993    0.58055    0.59900
         0.68031   -1.29640   -0.60451
         0.62624   -0.54196   -1.28043
    site 22:
        -1.88684    0.06784   -0.93448
         0.11383   -0.70862    0.06810
        -0.92291    0.04105   -1.39804
    site 23:
        -1.88684   -0.06784   -0.93448
        -0.11383   -0.70862   -0.06810
        -0.92291   -0.04105   -1.39804
    site 24:
        -1.25478    0.56718    0.60166
         0.64959   -1.32215   -0.65424
         0.59334   -0.55781   -1.27400
    site 25:
        -1.13437    0.44117    0.54822
         0.45329   -1.14225   -0.58251
         0.55134   -0.58205   -1.51260
    site 26:
        -1.11589   -0.12519    0.42564
        -0.13780   -1.35072    0.21822
         0.45106    0.25835   -1.22680
    site 27:
        -0.96273   -0.39174    0.30213
        -0.34196   -1.62482    0.29754
         0.28380    0.33730   -1.13165
    site 28:
         4.20565    0.16557   -0.15495
        -0.06283    3.87319    0.14176
        -0.10020    0.15598    4.08678
    site 29:
         4.20565   -0.16557   -0.15495
         0.06283    3.87319   -0.14176
        -0.10020   -0.15598    4.08678
    site 30:
         4.09777   -0.21480   -0.13183
         0.06866    3.79868   -0.11265
        -0.07608   -0.09087    4.08530
    site 31:
         4.09777    0.21480   -0.13183
        -0.06866    3.79868    0.11265
        -0.07608    0.09087    4.08530
    site 32:
         4.84916   -0.00603   -0.02626
         0.03792    4.72621    0.14347
        -0.07990   -0.26199    4.94817
    site 33:
         4.84916    0.00603   -0.02626
        -0.03792    4.72621   -0.14347
        -0.07990    0.26199    4.94817
    site 34:
         4.88588   -0.02842   -0.01960
         0.00622    4.70817   -0.21221
        -0.09081    0.21804    4.94791
    site 35:
         4.88588    0.02842   -0.01960
        -0.00622    4.70817    0.21221
        -0.09081   -0.21804    4.94791
  Z* charge neutrality: 1.648e-4 e pre-enforcement
```

The principal values of the electronic permittivity ε∞ are 2.498, 2.515 and 2.587, with a mean of 2.534. Their square roots, 1.581, 1.586 and 1.609, are the refractive indices well below the gap and above the vibrations.

The log of the vibrations tells of the 4f electrons.

### Born charges

A Born charge Z*(αβ) is the dipole along α that appears for each Å that the atom moves along β, which is also the force along β in a field along α. The charges have to sum to zero over the cell. Our DFT code's raw ones missed that by 0.00016 e, which it took off itself. The printed tensors come to the following in e, for one atom of each site:

| Site | Atoms | Mean | Principal values of the symmetric part |
| --- | --- | --- | --- |
| F1 | 2 | -1.242 | -1.97 -1.04 -0.72 |
| F2 | 2 | -1.251 | -1.72 -1.33 -0.70 |
| F3 | 2 | -1.264 | -2.36 -0.75 -0.69 |
| F4 | 2 | -1.263 | -2.35 -0.76 -0.68 |
| F6 | 2 | -1.233 | -1.91 -1.03 -0.76 |
| F7 | 2 | -1.263 | -2.35 -0.75 -0.69 |
| F8 | 2 | -1.284 | -2.49 -0.69 -0.67 |
| F9 | 2 | -1.337 | -2.63 -0.71 -0.67 |
| F11 | 2 | -1.269 | -2.36 -0.77 -0.68 |
| F15 | 2 | -1.231 | -1.78 -1.19 -0.72 |
| F16 | 2 | -1.240 | -1.99 -1.01 -0.72 |
| F18 | 2 | -1.241 | -1.88 -1.08 -0.76 |
| F21 | 2 | -1.289 | -2.50 -0.72 -0.65 |
| F23 | 2 | -1.331 | -2.61 -0.71 -0.68 |
| Pr1 | 2 | 4.055 | 3.77 4.10 4.29 |
| Tb1 | 2 | 3.994 | 3.74 4.05 4.20 |
| Hf1 | 2 | 4.841 | 4.71 4.83 4.99 |
| Hf3 | 2 | 4.847 | 4.71 4.85 4.98 |

The mean Born charges are -1.27 on F (nominally -1), +4.06 on Pr (nominally +3), +3.99 on Tb (nominally +3) and +4.84 on Hf (nominally +4). A Born charge differs from the ion's own charge because electrons shift along the bonds as their lengths change. The nominal charges are only those assumed for the formula, and needn't be the ions' own.

### The lattice's part

In a slow field the ions move too, along the modes that were calculated for the vibrations at Γ. A mode with the mass-weighted eigenvector e has the dipole p(α) = Σ Z*(αβ) e(β)/√m, summed over the atoms, and adds 4π(e²/4πε₀) p(α) p(β)/(V ω²) to the permittivity, where e²/4πε₀ = 14.400 eV Å.

For the mode that adds most, at 62 cm⁻¹ (B), |p|² is 0.05650 e²/amu, ω² is 0.01405 eV/Å²/amu and V is 458.05 Å³. So it adds 4π × 14.400 × 0.05650/(458.05 × 0.01405) = 1.589 to the trace, or 0.530 to the mean. All the real modes that carry a dipole follow.

| cm⁻¹ | Symmetry | Dipole p (e/√amu) | Δε xx | yy | zz | yz | xz | xy | Mean |
| --- | --- | --- | --- | --- | --- | --- | --- | --- | --- |
| 43.3 | A | 0.0000 0.0267 0.0000 | 0.000 | 0.041 | 0.000 | 0.000 | 0.000 | 0.000 | 0.014 |
| 61.8 | B | 0.0767 0.0000 -0.2250 | 0.165 | 0.000 | 1.424 | 0.000 | -0.485 | 0.000 | 0.530 |
| 66.5 | A | 0.0000 -0.1353 0.0000 | 0.000 | 0.444 | 0.000 | 0.000 | 0.000 | 0.000 | 0.148 |
| 73.8 | A | 0.0000 -0.1334 0.0000 | 0.000 | 0.351 | 0.000 | 0.000 | 0.000 | 0.000 | 0.117 |
| 79.7 | B | 0.0042 0.0000 -0.0469 | 0.000 | 0.000 | 0.037 | 0.000 | -0.003 | 0.000 | 0.013 |
| 83.0 | A | 0.0000 0.0869 0.0000 | 0.000 | 0.118 | 0.000 | 0.000 | 0.000 | 0.000 | 0.039 |
| 88.3 | B | 0.0297 0.0000 0.0269 | 0.012 | 0.000 | 0.010 | 0.000 | 0.011 | 0.000 | 0.007 |
| 96.6 | B | 0.0619 0.0000 -0.0404 | 0.044 | 0.000 | 0.019 | 0.000 | -0.029 | 0.000 | 0.021 |
| 100.4 | A | 0.0000 0.2822 0.0000 | 0.000 | 0.849 | 0.000 | 0.000 | 0.000 | 0.000 | 0.283 |
| 106.1 | A | 0.0000 -0.0330 0.0000 | 0.000 | 0.010 | 0.000 | 0.000 | 0.000 | 0.000 | 0.003 |
| 106.1 | B | 0.1193 0.0000 -0.1161 | 0.136 | 0.000 | 0.129 | 0.000 | -0.132 | 0.000 | 0.088 |
| 113.5 | B | 0.2496 0.0000 -0.1468 | 0.520 | 0.000 | 0.180 | 0.000 | -0.306 | 0.000 | 0.233 |
| 116.6 | A | 0.0000 0.2016 0.0000 | 0.000 | 0.321 | 0.000 | 0.000 | 0.000 | 0.000 | 0.107 |
| 121.0 | B | 0.1524 0.0000 -0.0002 | 0.170 | 0.000 | 0.000 | 0.000 | 0.000 | 0.000 | 0.057 |
| 129.4 | B | -0.0712 0.0000 -0.1370 | 0.033 | 0.000 | 0.120 | 0.000 | 0.063 | 0.000 | 0.051 |
| 130.4 | A | 0.0000 0.0197 0.0000 | 0.000 | 0.002 | 0.000 | 0.000 | 0.000 | 0.000 | 0.001 |
| 136.2 | A | 0.0000 -0.1917 0.0000 | 0.000 | 0.213 | 0.000 | 0.000 | 0.000 | 0.000 | 0.071 |
| 137.2 | B | -0.0291 0.0000 0.3509 | 0.005 | 0.000 | 0.702 | 0.000 | -0.058 | 0.000 | 0.236 |
| 139.3 | B | -0.1117 0.0000 0.2028 | 0.069 | 0.000 | 0.228 | 0.000 | -0.125 | 0.000 | 0.099 |
| 142.9 | B | 0.4901 0.0000 -0.0336 | 1.263 | 0.000 | 0.006 | 0.000 | -0.087 | 0.000 | 0.423 |
| 143.2 | A | 0.0000 0.0889 0.0000 | 0.000 | 0.041 | 0.000 | 0.000 | 0.000 | 0.000 | 0.014 |
| 149.3 | A | 0.0000 0.1771 0.0000 | 0.000 | 0.151 | 0.000 | 0.000 | 0.000 | 0.000 | 0.050 |
| 154.3 | B | 0.0728 0.0000 0.1212 | 0.024 | 0.000 | 0.066 | 0.000 | 0.040 | 0.000 | 0.030 |
| 155.5 | A | 0.0000 -0.0899 0.0000 | 0.000 | 0.036 | 0.000 | 0.000 | 0.000 | 0.000 | 0.012 |
| 159.1 | B | 0.2981 0.0000 0.1805 | 0.377 | 0.000 | 0.138 | 0.000 | 0.228 | 0.000 | 0.172 |
| 161.6 | A | 0.0000 0.5515 0.0000 | 0.000 | 1.251 | 0.000 | 0.000 | 0.000 | 0.000 | 0.417 |
| 162.5 | A | 0.0000 -0.0850 0.0000 | 0.000 | 0.029 | 0.000 | 0.000 | 0.000 | 0.000 | 0.010 |
| 163.8 | B | 0.1541 0.0000 -0.4067 | 0.095 | 0.000 | 0.662 | 0.000 | -0.251 | 0.000 | 0.252 |
| 168.1 | B | 0.0750 0.0000 0.2840 | 0.021 | 0.000 | 0.306 | 0.000 | 0.081 | 0.000 | 0.109 |
| 172.3 | A | 0.0000 0.3120 0.0000 | 0.000 | 0.352 | 0.000 | 0.000 | 0.000 | 0.000 | 0.117 |
| 174.2 | B | -0.0741 0.0000 -0.0472 | 0.019 | 0.000 | 0.008 | 0.000 | 0.012 | 0.000 | 0.009 |
| 178.1 | A | 0.0000 -0.4151 0.0000 | 0.000 | 0.584 | 0.000 | 0.000 | 0.000 | 0.000 | 0.195 |
| 184.0 | A | 0.0000 -0.1421 0.0000 | 0.000 | 0.064 | 0.000 | 0.000 | 0.000 | 0.000 | 0.021 |
| 186.5 | B | -0.4228 0.0000 0.1424 | 0.552 | 0.000 | 0.063 | 0.000 | -0.186 | 0.000 | 0.205 |
| 192.0 | A | 0.0000 -0.1402 0.0000 | 0.000 | 0.057 | 0.000 | 0.000 | 0.000 | 0.000 | 0.019 |
| 196.4 | B | 0.3800 0.0000 0.0177 | 0.402 | 0.000 | 0.001 | 0.000 | 0.019 | 0.000 | 0.134 |
| 197.8 | A | 0.0000 -0.0304 0.0000 | 0.000 | 0.003 | 0.000 | 0.000 | 0.000 | 0.000 | 0.001 |
| 201.0 | B | 0.0280 0.0000 -0.1554 | 0.002 | 0.000 | 0.064 | 0.000 | -0.012 | 0.000 | 0.022 |
| 203.7 | B | -0.1021 0.0000 -0.0203 | 0.027 | 0.000 | 0.001 | 0.000 | 0.005 | 0.000 | 0.009 |
| 204.5 | A | 0.0000 -0.6187 0.0000 | 0.000 | 0.984 | 0.000 | 0.000 | 0.000 | 0.000 | 0.328 |
| 211.3 | B | 0.0534 0.0000 -0.0765 | 0.007 | 0.000 | 0.014 | 0.000 | -0.010 | 0.000 | 0.007 |
| 212.9 | A | 0.0000 0.3602 0.0000 | 0.000 | 0.308 | 0.000 | 0.000 | 0.000 | 0.000 | 0.103 |
| 214.6 | A | 0.0000 0.1871 0.0000 | 0.000 | 0.082 | 0.000 | 0.000 | 0.000 | 0.000 | 0.027 |
| 217.2 | B | -0.1426 0.0000 0.0688 | 0.046 | 0.000 | 0.011 | 0.000 | -0.022 | 0.000 | 0.019 |
| 225.3 | A | 0.0000 0.4265 0.0000 | 0.000 | 0.385 | 0.000 | 0.000 | 0.000 | 0.000 | 0.128 |
| 226.9 | B | -0.4135 0.0000 0.1127 | 0.357 | 0.000 | 0.027 | 0.000 | -0.097 | 0.000 | 0.128 |
| 231.1 | B | -0.0454 0.0000 0.0696 | 0.004 | 0.000 | 0.010 | 0.000 | -0.006 | 0.000 | 0.005 |
| 233.1 | A | 0.0000 0.0225 0.0000 | 0.000 | 0.001 | 0.000 | 0.000 | 0.000 | 0.000 | 0.000 |
| 240.8 | B | -0.0277 0.0000 0.6720 | 0.001 | 0.000 | 0.837 | 0.000 | -0.035 | 0.000 | 0.279 |
| 243.2 | B | -0.2379 0.0000 0.2598 | 0.103 | 0.000 | 0.123 | 0.000 | -0.112 | 0.000 | 0.075 |
| 244.7 | A | 0.0000 -0.0894 0.0000 | 0.000 | 0.014 | 0.000 | 0.000 | 0.000 | 0.000 | 0.005 |
| 259.6 | B | -0.4533 0.0000 -0.0907 | 0.327 | 0.000 | 0.013 | 0.000 | 0.066 | 0.000 | 0.114 |
| 260.2 | A | 0.0000 -0.1655 0.0000 | 0.000 | 0.043 | 0.000 | 0.000 | 0.000 | 0.000 | 0.014 |
| 263.9 | A | 0.0000 -0.1961 0.0000 | 0.000 | 0.059 | 0.000 | 0.000 | 0.000 | 0.000 | 0.020 |
| 267.8 | B | 0.0402 0.0000 -0.0077 | 0.002 | 0.000 | 0.000 | 0.000 | 0.000 | 0.000 | 0.001 |
| 268.0 | A | 0.0000 0.0315 0.0000 | 0.000 | 0.001 | 0.000 | 0.000 | 0.000 | 0.000 | 0.000 |
| 273.3 | B | -0.1309 0.0000 0.8206 | 0.025 | 0.000 | 0.968 | 0.000 | -0.154 | 0.000 | 0.331 |
| 281.4 | B | 0.3612 0.0000 0.1886 | 0.177 | 0.000 | 0.048 | 0.000 | 0.092 | 0.000 | 0.075 |
| 286.9 | A | 0.0000 0.0130 0.0000 | 0.000 | 0.000 | 0.000 | 0.000 | 0.000 | 0.000 | 0.000 |
| 294.4 | B | 0.1076 0.0000 0.0575 | 0.014 | 0.000 | 0.004 | 0.000 | 0.008 | 0.000 | 0.006 |
| 300.4 | A | 0.0000 -0.1286 0.0000 | 0.000 | 0.020 | 0.000 | 0.000 | 0.000 | 0.000 | 0.007 |
| 305.8 | A | 0.0000 -0.0665 0.0000 | 0.000 | 0.005 | 0.000 | 0.000 | 0.000 | 0.000 | 0.002 |
| 307.1 | B | 0.1493 0.0000 -0.0724 | 0.025 | 0.000 | 0.006 | 0.000 | -0.012 | 0.000 | 0.010 |
| 313.2 | A | 0.0000 0.0656 0.0000 | 0.000 | 0.005 | 0.000 | 0.000 | 0.000 | 0.000 | 0.002 |
| 319.7 | A | 0.0000 -0.1279 0.0000 | 0.000 | 0.017 | 0.000 | 0.000 | 0.000 | 0.000 | 0.006 |
| 320.7 | B | -0.3731 0.0000 0.0687 | 0.145 | 0.000 | 0.005 | 0.000 | -0.027 | 0.000 | 0.050 |
| 328.6 | B | -0.2024 0.0000 0.0422 | 0.041 | 0.000 | 0.002 | 0.000 | -0.008 | 0.000 | 0.014 |
| 329.1 | A | 0.0000 0.0664 0.0000 | 0.000 | 0.004 | 0.000 | 0.000 | 0.000 | 0.000 | 0.001 |
| 332.4 | B | 0.2957 0.0000 0.2994 | 0.085 | 0.000 | 0.087 | 0.000 | 0.086 | 0.000 | 0.057 |
| 342.6 | A | 0.0000 -0.4410 0.0000 | 0.000 | 0.178 | 0.000 | 0.000 | 0.000 | 0.000 | 0.059 |
| 342.7 | B | -0.1739 0.0000 -0.0026 | 0.028 | 0.000 | 0.000 | 0.000 | 0.000 | 0.000 | 0.009 |
| 349.0 | A | 0.0000 0.3408 0.0000 | 0.000 | 0.102 | 0.000 | 0.000 | 0.000 | 0.000 | 0.034 |
| 350.4 | B | 0.2305 0.0000 -0.2014 | 0.046 | 0.000 | 0.035 | 0.000 | -0.041 | 0.000 | 0.027 |
| 352.8 | A | 0.0000 0.1796 0.0000 | 0.000 | 0.028 | 0.000 | 0.000 | 0.000 | 0.000 | 0.009 |
| 357.3 | A | 0.0000 -0.0559 0.0000 | 0.000 | 0.003 | 0.000 | 0.000 | 0.000 | 0.000 | 0.001 |
| 363.7 | A | 0.0000 -0.2016 0.0000 | 0.000 | 0.033 | 0.000 | 0.000 | 0.000 | 0.000 | 0.011 |
| 365.9 | B | 0.0919 0.0000 0.0838 | 0.007 | 0.000 | 0.006 | 0.000 | 0.006 | 0.000 | 0.004 |
| 381.4 | B | -0.3418 0.0000 0.3445 | 0.086 | 0.000 | 0.088 | 0.000 | -0.087 | 0.000 | 0.058 |
| 385.9 | A | 0.0000 0.0047 0.0000 | 0.000 | 0.000 | 0.000 | 0.000 | 0.000 | 0.000 | 0.000 |
| 390.1 | A | 0.0000 0.1059 0.0000 | 0.000 | 0.008 | 0.000 | 0.000 | 0.000 | 0.000 | 0.003 |
| 392.2 | B | -0.0870 0.0000 0.0694 | 0.005 | 0.000 | 0.003 | 0.000 | -0.004 | 0.000 | 0.003 |
| 411.2 | A | 0.0000 -0.3316 0.0000 | 0.000 | 0.070 | 0.000 | 0.000 | 0.000 | 0.000 | 0.023 |
| 414.6 | B | 0.1540 0.0000 -0.7218 | 0.015 | 0.000 | 0.326 | 0.000 | -0.069 | 0.000 | 0.113 |
| 426.2 | A | 0.0000 0.3746 0.0000 | 0.000 | 0.083 | 0.000 | 0.000 | 0.000 | 0.000 | 0.028 |
| 430.9 | B | 0.4730 0.0000 -0.4447 | 0.129 | 0.000 | 0.114 | 0.000 | -0.122 | 0.000 | 0.081 |
| 434.8 | A | 0.0000 0.1347 0.0000 | 0.000 | 0.010 | 0.000 | 0.000 | 0.000 | 0.000 | 0.003 |
| 440.3 | A | 0.0000 -0.4433 0.0000 | 0.000 | 0.109 | 0.000 | 0.000 | 0.000 | 0.000 | 0.036 |
| 440.3 | B | 0.3342 0.0000 -0.2414 | 0.062 | 0.000 | 0.032 | 0.000 | -0.045 | 0.000 | 0.031 |
| 442.7 | B | 0.0173 0.0000 -0.0170 | 0.000 | 0.000 | 0.000 | 0.000 | 0.000 | 0.000 | 0.000 |
| 445.2 | B | -0.1344 0.0000 -0.0582 | 0.010 | 0.000 | 0.002 | 0.000 | 0.004 | 0.000 | 0.004 |
| 447.4 | A | 0.0000 0.0923 0.0000 | 0.000 | 0.005 | 0.000 | 0.000 | 0.000 | 0.000 | 0.002 |
| 453.5 | A | 0.0000 0.6577 0.0000 | 0.000 | 0.226 | 0.000 | 0.000 | 0.000 | 0.000 | 0.075 |
| 461.6 | B | -0.2513 0.0000 0.1318 | 0.032 | 0.000 | 0.009 | 0.000 | -0.017 | 0.000 | 0.014 |
| 472.8 | B | -1.2369 0.0000 -0.9285 | 0.735 | 0.000 | 0.414 | 0.000 | 0.552 | 0.000 | 0.383 |
| 479.4 | A | 0.0000 0.1534 0.0000 | 0.000 | 0.011 | 0.000 | 0.000 | 0.000 | 0.000 | 0.004 |
| 490.5 | B | 0.0279 0.0000 -0.0170 | 0.000 | 0.000 | 0.000 | 0.000 | 0.000 | 0.000 | 0.000 |
| 500.7 | A | 0.0000 0.7591 0.0000 | 0.000 | 0.247 | 0.000 | 0.000 | 0.000 | 0.000 | 0.082 |
| 506.7 | A | 0.0000 -0.2698 0.0000 | 0.000 | 0.030 | 0.000 | 0.000 | 0.000 | 0.000 | 0.010 |
| 558.5 | A | 0.0000 0.0844 0.0000 | 0.000 | 0.002 | 0.000 | 0.000 | 0.000 | 0.000 | 0.001 |
| 560.5 | B | 0.4148 0.0000 -0.5334 | 0.059 | 0.000 | 0.097 | 0.000 | -0.076 | 0.000 | 0.052 |
| 579.5 | B | 0.1807 0.0000 -0.2833 | 0.010 | 0.000 | 0.026 | 0.000 | -0.016 | 0.000 | 0.012 |
| 608.7 | B | -0.3195 0.0000 0.1768 | 0.030 | 0.000 | 0.009 | 0.000 | -0.016 | 0.000 | 0.013 |
| 619.4 | A | 0.0000 0.0074 0.0000 | 0.000 | 0.000 | 0.000 | 0.000 | 0.000 | 0.000 | 0.000 |
| 629.0 | B | 0.0030 0.0000 -0.0406 | 0.000 | 0.000 | 0.000 | 0.000 | 0.000 | 0.000 | 0.000 |
| 634.6 | A | 0.0000 0.1008 0.0000 | 0.000 | 0.003 | 0.000 | 0.000 | 0.000 | 0.000 | 0.001 |

With ε∞, the static permittivity is:

```
 9.105   0.000  -1.415
 0.000  10.492   0.000
-1.415   0.000  10.032
```

Its principal values are 8.08, 10.49 and 11.06, with a mean of 9.88, of which the lattice gives 74%. It is the value at fixed cell shape, harmonic and at 0 K.

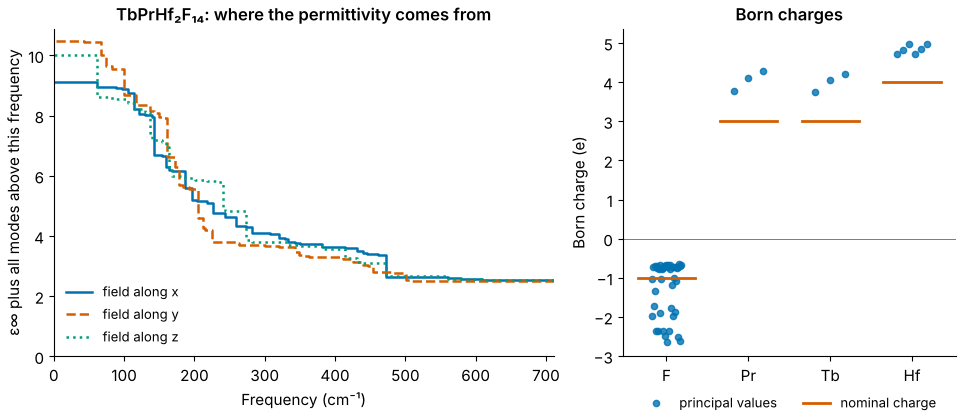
Left: the diagonal entries of the permittivity of polymorph S42 of TbPrHf2F14, as ε∞ plus what each real polar mode adds, summed from the highest mode down, so that they reach the static values at zero frequency. Right: the three principal values of the Born charge of each site, by element.

### Longitudinal modes

A long longitudinal wave of polarisation carries its own field, which stiffens it. For a wave along the unit vector q, the dynamical matrix gains 4π(e²/4πε₀) (q·p)(q·p)′/(V q·ε∞·q) between any two polar modes. The table has the polar modes' frequencies in cm⁻¹, in order, without that field and for waves along each axis. A row needn't be one mode throughout, since the field mixes them.

| No field | q along x | q along y | q along z |
| --- | --- | --- | --- |
| 43.3 | 43.3 | 43.4 | 43.3 |
| 61.8 | 62.3 | 61.8 | 66.2 |
| 66.5 | 66.5 | 67.6 | 66.5 |
| 73.8 | 73.8 | 75.0 | 73.8 |
| 79.7 | 79.7 | 79.7 | 79.9 |
| 83.0 | 83.0 | 83.5 | 83.0 |
| 88.3 | 88.3 | 88.3 | 88.3 |
| 96.6 | 96.7 | 96.6 | 96.6 |
| 100.4 | 100.4 | 103.9 | 100.4 |
| 106.1 | 106.1 | 106.1 | 106.1 |
| 106.1 | 106.6 | 106.2 | 106.7 |
| 113.5 | 115.7 | 113.5 | 114.4 |
| 116.6 | 116.6 | 118.5 | 116.6 |
| 121.0 | 122.0 | 121.0 | 121.0 |
| 129.4 | 129.6 | 129.4 | 129.9 |
| 130.4 | 130.4 | 130.4 | 130.4 |
| 136.2 | 136.2 | 137.2 | 136.2 |
| 137.2 | 137.2 | 137.3 | 138.6 |
| 139.3 | 139.5 | 139.3 | 142.7 |
| 142.9 | 143.2 | 142.9 | 143.2 |
| 143.2 | 149.3 | 143.4 | 143.7 |
| 149.3 | 150.4 | 149.9 | 149.3 |
| 154.3 | 154.5 | 154.3 | 154.6 |
| 155.5 | 155.5 | 155.6 | 155.5 |
| 159.1 | 161.6 | 159.1 | 159.6 |
| 161.6 | 162.2 | 162.5 | 161.6 |
| 162.5 | 162.5 | 163.8 | 162.5 |
| 163.8 | 166.3 | 167.2 | 166.5 |
| 168.1 | 168.8 | 168.1 | 172.3 |
| 172.3 | 172.3 | 174.2 | 174.0 |
| 174.2 | 174.4 | 174.3 | 177.9 |
| 178.1 | 178.1 | 183.1 | 178.1 |
| 184.0 | 184.0 | 186.5 | 184.0 |
| 186.5 | 190.9 | 187.2 | 188.0 |
| 192.0 | 192.0 | 192.7 | 192.0 |
| 196.4 | 197.8 | 196.4 | 196.4 |
| 197.8 | 201.0 | 197.8 | 197.8 |
| 201.0 | 202.8 | 201.0 | 202.0 |
| 203.7 | 204.5 | 203.7 | 203.7 |
| 204.5 | 207.1 | 210.3 | 204.5 |
| 211.3 | 211.5 | 211.3 | 211.5 |
| 212.9 | 212.9 | 214.3 | 212.9 |
| 214.6 | 214.6 | 217.2 | 214.6 |
| 217.2 | 218.1 | 221.1 | 217.4 |
| 225.3 | 225.3 | 226.9 | 225.3 |
| 226.9 | 231.0 | 231.1 | 227.1 |
| 231.1 | 233.1 | 233.1 | 231.2 |
| 233.1 | 234.8 | 240.8 | 233.1 |
| 240.8 | 240.8 | 243.2 | 242.8 |
| 243.2 | 244.7 | 244.2 | 244.7 |
| 244.7 | 246.1 | 255.1 | 252.7 |
| 259.6 | 260.2 | 259.6 | 259.8 |
| 260.2 | 263.9 | 262.0 | 260.2 |
| 263.9 | 267.5 | 267.8 | 263.9 |
| 267.8 | 268.0 | 267.9 | 267.8 |
| 268.0 | 268.8 | 273.3 | 268.0 |
| 273.3 | 274.3 | 279.1 | 280.9 |
| 281.4 | 286.9 | 281.4 | 286.9 |
| 286.9 | 290.0 | 287.0 | 294.2 |
| 294.4 | 295.7 | 294.4 | 300.4 |
| 300.4 | 300.4 | 301.7 | 305.8 |
| 305.8 | 305.8 | 306.2 | 306.3 |
| 307.1 | 308.1 | 307.1 | 312.8 |
| 313.2 | 313.2 | 313.4 | 313.2 |
| 319.7 | 319.7 | 320.5 | 319.7 |
| 320.7 | 324.6 | 320.7 | 321.1 |
| 328.6 | 329.1 | 328.6 | 328.7 |
| 329.1 | 329.8 | 329.3 | 329.1 |
| 332.4 | 338.1 | 332.4 | 338.9 |
| 342.6 | 342.6 | 342.7 | 342.6 |
| 342.7 | 344.9 | 346.0 | 342.7 |
| 349.0 | 349.0 | 350.4 | 349.0 |
| 350.4 | 352.8 | 352.0 | 352.8 |
| 352.8 | 354.7 | 357.0 | 353.2 |
| 357.3 | 357.3 | 359.9 | 357.3 |
| 363.7 | 363.7 | 365.9 | 363.7 |
| 365.9 | 366.3 | 370.2 | 366.2 |
| 381.4 | 385.9 | 381.4 | 385.1 |
| 385.9 | 385.9 | 385.9 | 385.9 |
| 390.1 | 390.1 | 390.6 | 390.1 |
| 392.2 | 392.6 | 392.2 | 392.4 |
| 411.2 | 411.2 | 414.1 | 411.2 |
| 414.6 | 415.1 | 414.6 | 424.2 |
| 426.2 | 426.2 | 429.3 | 426.2 |
| 430.9 | 434.3 | 430.9 | 434.8 |
| 434.8 | 434.8 | 435.1 | 437.6 |
| 440.3 | 440.3 | 440.3 | 440.3 |
| 440.3 | 442.6 | 442.7 | 442.7 |
| 442.7 | 442.8 | 444.1 | 444.7 |
| 445.2 | 445.8 | 445.2 | 446.6 |
| 447.4 | 447.4 | 447.6 | 447.4 |
| 453.5 | 453.5 | 461.6 | 453.5 |
| 461.6 | 462.1 | 472.7 | 461.9 |
| 472.8 | 479.4 | 472.8 | 479.4 |
| 479.4 | 490.5 | 481.0 | 490.5 |
| 490.5 | 500.7 | 490.5 | 500.7 |
| 500.7 | 506.7 | 506.0 | 506.7 |
| 506.7 | 542.7 | 557.0 | 528.4 |
| 558.5 | 558.5 | 560.5 | 558.5 |
| 560.5 | 576.1 | 574.7 | 574.8 |
| 579.5 | 591.9 | 579.5 | 601.0 |
| 608.7 | 619.4 | 608.7 | 619.4 |
| 619.4 | 628.9 | 619.4 | 620.2 |
| 629.0 | 629.2 | 629.0 | 629.5 |
| 634.6 | 634.6 | 635.6 | 634.6 |

The Lyddane–Sachs–Teller relation checks the bookkeeping: the product of the squared frequencies with the field, over that without it, has to equal ε(0)/ε∞ along q. Along x the product is 3.569, and 9.105/2.551 = 3.569. Along y the product is 4.200, and 10.492/2.498 = 4.200. Along z the product is 3.932, and 10.032/2.551 = 3.932.

Over all directions the highest polar vibration reaches 636 cm⁻¹, against 635 without the field.

### Error bars

The response was calculated again on the same structure on a mesh of 6×3×3, to see how much rests on the k-points. That run printed:

```
  ε∞ (high-frequency dielectric tensor):
        2.551783     0.000000    -0.035715
        0.000000     2.498978     0.000000
       -0.035715     0.000000     2.551607
  Born effective charges Z* (e; rows j = field, columns β = displacement):
    site 0:
        -0.98440    0.39679    0.30412
         0.34505   -1.60953   -0.25004
         0.31215   -0.32014   -1.13294
    site 1:
        -1.09217    0.08843    0.41718
         0.10463   -1.44601   -0.13832
         0.47065   -0.15922   -1.21384
    site 2:
        -1.40929    0.57223   -0.53823
         0.55827   -1.16542    0.47083
        -0.58050    0.52212   -1.21854
    site 3:
        -1.37575    0.56997   -0.55029
         0.52252   -1.15810    0.49258
        -0.55230    0.54324   -1.25539
    site 4:
        -1.37575   -0.56997   -0.55029
        -0.52252   -1.15810   -0.49258
        -0.55230   -0.54324   -1.25539
    site 5:
        -1.20037   -0.22409   -0.24594
        -0.27210   -1.22198   -0.50066
        -0.25412   -0.47112   -1.27642
    site 6:
        -1.13437   -0.44117    0.54822
        -0.45328   -1.14222    0.58249
         0.55135    0.58205   -1.51260
    site 7:
        -1.25478   -0.56717    0.60167
        -0.64965   -1.32218    0.65430
         0.59334    0.55781   -1.27399
    site 8:
        -1.92776   -0.10371   -0.92037
        -0.13632   -0.71984   -0.08503
        -0.94113   -0.07080   -1.36386
    site 9:
        -1.92776    0.10371   -0.92037
         0.13632   -0.71984    0.08503
        -0.94113    0.07080   -1.36386
    site 10:
        -1.15036    0.44947    0.55238
         0.47865   -1.14451   -0.58037
         0.55463   -0.55531   -1.51062
    site 11:
        -1.15036   -0.44947    0.55238
        -0.47865   -1.14451    0.58037
         0.55463    0.55531   -1.51062
    site 12:
        -0.98440   -0.39679    0.30412
        -0.34505   -1.60953    0.25004
         0.31215    0.32014   -1.13294
    site 13:
        -1.09217   -0.08843    0.41718
        -0.10463   -1.44601    0.13832
         0.47065    0.15922   -1.21384
    site 14:
        -1.11588    0.12519    0.42565
         0.13779   -1.35075   -0.21824
         0.45106   -0.25835   -1.22680
    site 15:
        -0.96272    0.39174    0.30213
         0.34200   -1.62484   -0.29756
         0.28381   -0.33730   -1.13165
    site 16:
        -1.20037    0.22409   -0.24594
         0.27210   -1.22198    0.50066
        -0.25412    0.47112   -1.27642
    site 17:
        -1.25368    0.20730   -0.22842
         0.24704   -1.19554    0.47717
        -0.24516    0.47437   -1.27305
    site 18:
        -1.25368   -0.20730   -0.22842
        -0.24704   -1.19554   -0.47717
        -0.24516   -0.47437   -1.27305
    site 19:
        -1.40929   -0.57223   -0.53823
        -0.55827   -1.16542   -0.47083
        -0.58050   -0.52212   -1.21854
    site 20:
        -1.28992   -0.58054    0.59900
        -0.68037   -1.29644    0.60457
         0.62624    0.54197   -1.28043
    site 21:
        -1.28992    0.58054    0.59900
         0.68037   -1.29644   -0.60457
         0.62624   -0.54197   -1.28043
    site 22:
        -1.88699    0.06781   -0.93459
         0.11380   -0.70851    0.06816
        -0.92303    0.04102   -1.39813
    site 23:
        -1.88699   -0.06781   -0.93459
        -0.11380   -0.70851   -0.06816
        -0.92303   -0.04102   -1.39813
    site 24:
        -1.25478    0.56717    0.60167
         0.64965   -1.32218   -0.65430
         0.59334   -0.55781   -1.27399
    site 25:
        -1.13437    0.44117    0.54822
         0.45328   -1.14222   -0.58249
         0.55135   -0.58205   -1.51260
    site 26:
        -1.11588   -0.12519    0.42565
        -0.13779   -1.35075    0.21824
         0.45106    0.25835   -1.22680
    site 27:
        -0.96272   -0.39174    0.30213
        -0.34200   -1.62484    0.29756
         0.28381    0.33730   -1.13165
    site 28:
         4.20567    0.16557   -0.15496
        -0.06285    3.87311    0.14170
        -0.10019    0.15598    4.08677
    site 29:
         4.20567   -0.16557   -0.15496
         0.06285    3.87311   -0.14170
        -0.10019   -0.15598    4.08677
    site 30:
         4.09782   -0.21479   -0.13182
         0.06869    3.79860   -0.11259
        -0.07604   -0.09087    4.08531
    site 31:
         4.09782    0.21479   -0.13182
        -0.06869    3.79860    0.11259
        -0.07604    0.09087    4.08531
    site 32:
         4.84913   -0.00600   -0.02620
         0.03807    4.72610    0.14339
        -0.07993   -0.26197    4.94822
    site 33:
         4.84913    0.00600   -0.02620
        -0.03807    4.72610   -0.14339
        -0.07993    0.26197    4.94822
    site 34:
         4.88584   -0.02846   -0.01954
         0.00609    4.70804   -0.21213
        -0.09084    0.21801    4.94797
    site 35:
         4.88584    0.02846   -0.01954
        -0.00609    4.70804    0.21213
        -0.09084   -0.21801    4.94797
  Z* charge neutrality: 1.649e-4 e pre-enforcement
```

Its mean ε∞ is 2.5341, and its Born charges differ from the first run's by at most 0.001 e.

The response was calculated again on the same structure in HSE06, from a mesh of 4×2×2, to see how much rests on the functional. That run printed:

```
  ε∞ (high-frequency dielectric tensor):
        2.451109     0.000000    -0.032545
        0.000000     2.402876     0.000000
       -0.032545     0.000000     2.451764
  Born effective charges Z* (e; rows j = field, columns β = displacement):
    site 0:
        -0.98041    0.38291    0.29436
         0.33401   -1.59066   -0.24054
         0.30168   -0.30815   -1.12967
    site 1:
        -1.08812    0.08367    0.40875
         0.10030   -1.43894   -0.13394
         0.45680   -0.15463   -1.20314
    site 2:
        -1.39477    0.55605   -0.52281
         0.54494   -1.15891    0.46021
        -0.56159    0.50699   -1.20827
    site 3:
        -1.36092    0.55275   -0.53330
         0.51149   -1.15161    0.48228
        -0.53618    0.52871   -1.24441
    site 4:
        -1.36092   -0.55275   -0.53330
        -0.51149   -1.15161   -0.48228
        -0.53618   -0.52871   -1.24441
    site 5:
        -1.20120   -0.22029   -0.24151
        -0.26646   -1.21368   -0.49087
        -0.24879   -0.46153   -1.26861
    site 6:
        -1.13004   -0.43139    0.53126
        -0.44128   -1.13568    0.56750
         0.53460    0.56802   -1.49482
    site 7:
        -1.24317   -0.55277    0.58392
        -0.62842   -1.31057    0.63235
         0.57751    0.54534   -1.26448
    site 8:
        -1.89365   -0.10117   -0.89361
        -0.13056   -0.72567   -0.08285
        -0.91091   -0.06915   -1.34781
    site 9:
        -1.89365    0.10117   -0.89361
         0.13056   -0.72567    0.08285
        -0.91091    0.06915   -1.34781
    site 10:
        -1.14751    0.43861    0.53571
         0.46400   -1.13825   -0.56342
         0.53764   -0.54135   -1.49285
    site 11:
        -1.14751   -0.43861    0.53571
        -0.46400   -1.13825    0.56342
         0.53764    0.54135   -1.49285
    site 12:
        -0.98041   -0.38291    0.29436
        -0.33401   -1.59066    0.24054
         0.30168    0.30815   -1.12967
    site 13:
        -1.08812   -0.08367    0.40875
        -0.10030   -1.43894    0.13394
         0.45680    0.15463   -1.20314
    site 14:
        -1.10996    0.11950    0.41457
         0.13335   -1.34498   -0.21311
         0.43737   -0.25062   -1.21553
    site 15:
        -0.95819    0.37788    0.29131
         0.33115   -1.60541   -0.28704
         0.27570   -0.32632   -1.12830
    site 16:
        -1.20120    0.22029   -0.24151
         0.26646   -1.21368    0.49087
        -0.24879    0.46153   -1.26861
    site 17:
        -1.25422    0.20306   -0.22449
         0.24045   -1.18755    0.46848
        -0.23902    0.46399   -1.26501
    site 18:
        -1.25422   -0.20306   -0.22449
        -0.24045   -1.18755   -0.46848
        -0.23902   -0.46399   -1.26501
    site 19:
        -1.39477   -0.55605   -0.52281
        -0.54494   -1.15891   -0.46021
        -0.56159   -0.50699   -1.20827
    site 20:
        -1.27850   -0.56625    0.58250
        -0.65689   -1.28464    0.58359
         0.60824    0.52766   -1.27067
    site 21:
        -1.27850    0.56625    0.58250
         0.65689   -1.28464   -0.58359
         0.60824   -0.52766   -1.27067
    site 22:
        -1.85371    0.06645   -0.90701
         0.10712   -0.71502    0.06583
        -0.89621    0.04157   -1.38130
    site 23:
        -1.85371   -0.06645   -0.90701
        -0.10712   -0.71502   -0.06583
        -0.89621   -0.04157   -1.38130
    site 24:
        -1.24317    0.55277    0.58392
         0.62842   -1.31057   -0.63235
         0.57751   -0.54534   -1.26448
    site 25:
        -1.13004    0.43139    0.53126
         0.44128   -1.13568   -0.56750
         0.53460   -0.56802   -1.49482
    site 26:
        -1.10996   -0.11950    0.41457
        -0.13335   -1.34498    0.21311
         0.43737    0.25062   -1.21553
    site 27:
        -0.95819   -0.37788    0.29131
        -0.33115   -1.60541    0.28704
         0.27570    0.32632   -1.12830
    site 28:
         4.16372    0.15278   -0.14956
        -0.05936    3.84949    0.13733
        -0.09800    0.15101    4.04835
    site 29:
         4.16372   -0.15278   -0.14956
         0.05936    3.84949   -0.13733
        -0.09800   -0.15101    4.04835
    site 30:
         4.05523   -0.19975   -0.12556
         0.06407    3.77559   -0.10741
        -0.07289   -0.08598    4.04578
    site 31:
         4.05523    0.19975   -0.12556
        -0.06407    3.77559    0.10741
        -0.07289    0.08598    4.04578
    site 32:
         4.81998   -0.00432   -0.02544
         0.03562    4.69787    0.13769
        -0.07826   -0.24283    4.91194
    site 33:
         4.81998    0.00432   -0.02544
        -0.03562    4.69787   -0.13769
        -0.07826    0.24283    4.91194
    site 34:
         4.85544   -0.02794   -0.01908
         0.00601    4.67864   -0.20445
        -0.08770    0.20146    4.90881
    site 35:
         4.85544    0.02794   -0.01908
        -0.00601    4.67864    0.20445
        -0.08770   -0.20146    4.90881
  Z* charge neutrality: 9.128e-6 e pre-enforcement
```

Its mean ε∞ is 2.4352, and its Born charges differ from the first run's by at most 0.043 e.

The mean of ε∞ is 2.53 ± 0.01. Worked out again, it changes by 0.001 with the field's response from the other k-mesh. With the field's response in HSE06 instead it is 2.44, which the error bar leaves out.

The mean static permittivity is 9.88 ± 0.03. Worked out again, it changes by 0.030 with every frequency raised by 0.16%, as the tests moved the first frozen mode, with its noise added in quadrature. With the field's response in HSE06 instead it is 9.70, which the error bar leaves out.

The error bars are numerical, and rounded up. They leave out the functional's own error, which is usually the larger, and all effects of temperature.

```
Our DFT code, r²SCAN, ε∞ and the Born charges: 36 atoms (C2 at rest), 4×2×2 k-points, 500 eV, 43 s on one NVIDIA H100 GPU
Our DFT code, HSE06, ε∞ and the Born charges: 36 atoms (C2 at rest), 4×2×2 k-points, 500 eV, 122 s on one NVIDIA H100 GPU
Our DFT code, r²SCAN, ε∞ and the Born charges on the finer mesh: 36 atoms (C2 at rest), 6×3×3 k-points, 500 eV, 107 s on one NVIDIA H100 GPU
```

### Limits

The static value is harmonic, at 0 K and fixed cell shape, and leaves out any conduction by ions or electrons.

Further known sources of error: the PAW files or their frozen cores.

## Raman spectrum: polymorph S42 of TbPrHf2F14

### The Raman tensors

A vibration scatters light if it changes the polarisability. The modes are from r²SCAN+rVV10. Third-order perturbation theory in r²SCAN, in our DFT code, gives how a shift of each atom changes the cell's polarisability. It bounds its own error by the change between its k-meshes and by a sum rule.

The log of the vibrations tells of the 4f electrons.

It returned these slopes of the polarisability in Å², for a shift of each atom along each axis, and 0.0708 Å² as the bound on any one's error. They were then made to sum to zero over the atoms, and averaged over the symmetry.

| Atom | Shift | xx | yy | zz | yz | xz | xy |
| --- | --- | --- | --- | --- | --- | --- | --- |
| F1 | x | 0.5975 | -0.6250 | 1.0061 | -0.0180 | -0.0475 | -0.1181 |
| F1 | y | -0.4998 | -0.9437 | -1.3182 | 0.3379 | 0.2560 | -0.4075 |
| F1 | z | 0.8160 | 1.2396 | -0.2361 | -0.3902 | 0.5511 | -0.0502 |
| F2 | x | -0.4500 | -1.7243 | -0.3730 | -0.0883 | -0.2766 | -0.1040 |
| F2 | y | -0.3342 | -0.0026 | -0.2388 | 1.2314 | 0.1966 | -0.6873 |
| F2 | z | -0.6580 | 1.6978 | 0.1050 | 0.0950 | 0.2189 | 0.0568 |
| F3 | x | -0.7026 | -0.6996 | -1.1020 | 0.1879 | -0.2073 | -0.0151 |
| F3 | y | -0.3290 | 0.6412 | 0.7487 | -0.3774 | 0.2558 | -0.4144 |
| F3 | z | 0.5219 | -0.2998 | -0.6744 | 0.3444 | -0.6081 | 0.0379 |
| F4 | x | 0.8115 | 0.5908 | 0.9943 | -0.1119 | 0.1039 | 0.0754 |
| F4 | y | 0.2514 | -0.6846 | -0.7551 | 0.2699 | -0.1584 | 0.2824 |
| F4 | z | -0.4657 | 0.2735 | 0.7241 | -0.2959 | 0.5148 | 0.0482 |
| F5 | x | -0.8115 | -0.5908 | -0.9943 | -0.1119 | -0.1039 | 0.0754 |
| F5 | y | 0.2514 | -0.6846 | -0.7551 | -0.2699 | -0.1584 | -0.2824 |
| F5 | z | 0.4657 | -0.2735 | -0.7241 | -0.2959 | -0.5148 | 0.0482 |
| F6 | x | 0.3078 | -0.0126 | -0.0828 | 0.0106 | 0.6559 | 0.7897 |
| F6 | y | 0.8857 | 0.1085 | -0.4666 | -0.0544 | -0.0864 | 0.0569 |
| F6 | z | 0.9343 | 0.2184 | 0.1107 | -0.2138 | -0.0457 | -0.1122 |
| F7 | x | -0.4838 | -0.2072 | 0.7075 | -0.0426 | 0.6333 | -0.4731 |
| F7 | y | -0.8590 | -0.6360 | 0.2340 | 0.3081 | 0.2418 | -0.3210 |
| F7 | z | 1.4635 | 0.6148 | 0.8330 | 0.0719 | -0.1071 | 0.2997 |
| F8 | x | 0.7215 | 0.3614 | 0.7048 | -0.0646 | -0.1941 | 0.0152 |
| F8 | y | 0.0949 | 0.7484 | 0.8613 | -0.2454 | -0.1639 | 0.0963 |
| F8 | z | 0.0390 | -0.1417 | -0.8073 | 0.6237 | 0.4923 | -0.0049 |
| F9 | x | 1.4452 | 0.4325 | 0.3458 | -0.4132 | 0.7246 | -0.3299 |
| F9 | y | 0.1449 | 0.8824 | 0.3099 | 0.2517 | -0.2265 | 0.1207 |
| F9 | z | 0.9648 | 0.3064 | 1.0172 | 0.0021 | 0.5211 | -0.3563 |
| F10 | x | -1.4452 | -0.4325 | -0.3458 | -0.4132 | -0.7246 | -0.3299 |
| F10 | y | 0.1449 | 0.8824 | 0.3099 | -0.2517 | -0.2265 | -0.1207 |
| F10 | z | -0.9648 | -0.3064 | -1.0172 | 0.0021 | -0.5211 | -0.3563 |
| F11 | x | -0.4941 | -0.2686 | 0.6944 | 0.0324 | 0.6651 | 0.5590 |
| F11 | y | 0.8623 | 0.6215 | -0.2639 | 0.3996 | -0.2696 | -0.4459 |
| F11 | z | 1.4837 | 0.6719 | 0.7835 | -0.0273 | -0.1515 | -0.3952 |
| F12 | x | 0.4941 | 0.2686 | -0.6944 | 0.0324 | -0.6651 | 0.5590 |
| F12 | y | 0.8623 | 0.6215 | -0.2639 | -0.3996 | -0.2696 | 0.4459 |
| F12 | z | -1.4837 | -0.6719 | -0.7835 | -0.0273 | 0.1515 | -0.3952 |
| F13 | x | -0.5975 | 0.6250 | -1.0061 | -0.0180 | 0.0475 | -0.1181 |
| F13 | y | -0.4998 | -0.9437 | -1.3182 | -0.3379 | 0.2560 | 0.4075 |
| F13 | z | -0.8160 | -1.2396 | 0.2361 | -0.3902 | -0.5511 | -0.0502 |
| F14 | x | 0.4500 | 1.7243 | 0.3730 | -0.0883 | 0.2766 | -0.1040 |
| F14 | y | -0.3342 | -0.0026 | -0.2388 | -1.2314 | 0.1966 | 0.6873 |
| F14 | z | 0.6580 | -1.6978 | -0.1050 | 0.0950 | -0.2189 | 0.0568 |
| F15 | x | 0.7540 | 1.5646 | 0.6570 | 0.1081 | 0.2222 | 0.1261 |
| F15 | y | 0.5406 | 0.0229 | 0.2563 | -1.0261 | -0.2623 | 0.5117 |
| F15 | z | 0.5312 | -1.5823 | -0.4164 | -0.1605 | -0.1727 | -0.0911 |
| F16 | x | -0.7078 | 0.5733 | -0.9166 | 0.0690 | 0.0149 | 0.1536 |
| F16 | y | 0.5469 | 0.9026 | 1.2526 | -0.3633 | -0.2061 | 0.3808 |
| F16 | z | -0.7324 | -1.2771 | 0.3399 | 0.3469 | -0.4715 | 0.0414 |
| F17 | x | -0.3078 | 0.0126 | 0.0828 | 0.0106 | -0.6559 | 0.7897 |
| F17 | y | 0.8857 | 0.1085 | -0.4666 | 0.0544 | -0.0864 | -0.0569 |
| F17 | z | -0.9343 | -0.2184 | -0.1107 | -0.2138 | 0.0457 | -0.1122 |
| F18 | x | 0.2957 | -0.0557 | -0.1747 | -0.0438 | 0.7913 | -0.8904 |
| F18 | y | -0.9316 | -0.0270 | 0.4997 | -0.0600 | 0.0914 | 0.0363 |
| F18 | z | 0.9944 | 0.1596 | 0.0398 | 0.1759 | -0.0055 | 0.1242 |
| F19 | x | -0.2957 | 0.0557 | 0.1747 | -0.0438 | -0.7913 | -0.8904 |
| F19 | y | -0.9316 | -0.0270 | 0.4997 | 0.0600 | 0.0914 | -0.0363 |
| F19 | z | -0.9944 | -0.1596 | -0.0398 | 0.1759 | 0.0055 | 0.1242 |
| F20 | x | 0.7026 | 0.6996 | 1.1020 | 0.1879 | 0.2073 | -0.0151 |
| F20 | y | -0.3290 | 0.6412 | 0.7487 | 0.3774 | 0.2558 | 0.4144 |
| F20 | z | -0.5219 | 0.2998 | 0.6744 | 0.3444 | 0.6081 | 0.0379 |
| F21 | x | -0.6316 | -0.3245 | -0.8941 | 0.1421 | 0.3066 | -0.0516 |
| F21 | y | -0.0889 | -0.7251 | -0.9596 | 0.2733 | 0.2435 | -0.1244 |
| F21 | z | -0.1016 | 0.0287 | 0.7917 | -0.7394 | -0.6673 | 0.0565 |
| F22 | x | 0.6316 | 0.3245 | 0.8941 | 0.1421 | -0.3066 | -0.0516 |
| F22 | y | -0.0889 | -0.7251 | -0.9596 | -0.2733 | 0.2435 | 0.1244 |
| F22 | z | 0.1016 | -0.0287 | -0.7917 | -0.7394 | 0.6673 | 0.0565 |
| F23 | x | 1.3103 | 0.4615 | 0.2001 | 0.4395 | 0.4919 | 0.2865 |
| F23 | y | -0.1177 | -0.8372 | -0.2659 | 0.3020 | 0.2378 | 0.1667 |
| F23 | z | 0.8146 | 0.3643 | 0.9372 | 0.0621 | 0.3293 | 0.3441 |
| F24 | x | -1.3103 | -0.4615 | -0.2001 | 0.4395 | -0.4919 | 0.2865 |
| F24 | y | -0.1177 | -0.8372 | -0.2659 | -0.3020 | 0.2378 | -0.1667 |
| F24 | z | -0.8146 | -0.3643 | -0.9372 | 0.0621 | -0.3293 | 0.3441 |
| F25 | x | -0.7215 | -0.3614 | -0.7048 | -0.0646 | 0.1941 | 0.0152 |
| F25 | y | 0.0949 | 0.7484 | 0.8613 | 0.2454 | -0.1639 | -0.0963 |
| F25 | z | -0.0390 | 0.1417 | 0.8073 | 0.6237 | -0.4923 | -0.0049 |
| F26 | x | 0.4838 | 0.2072 | -0.7075 | -0.0426 | -0.6333 | -0.4731 |
| F26 | y | -0.8590 | -0.6360 | 0.2340 | -0.3081 | 0.2418 | 0.3210 |
| F26 | z | -1.4635 | -0.6148 | -0.8330 | 0.0719 | 0.1071 | 0.2997 |
| F27 | x | -0.7540 | -1.5646 | -0.6570 | 0.1081 | -0.2222 | 0.1261 |
| F27 | y | 0.5406 | 0.0229 | 0.2563 | 1.0261 | -0.2623 | -0.5117 |
| F27 | z | -0.5312 | 1.5823 | 0.4164 | -0.1605 | 0.1727 | -0.0911 |
| F28 | x | 0.7078 | -0.5733 | 0.9166 | 0.0690 | -0.0149 | 0.1536 |
| F28 | y | 0.5469 | 0.9026 | 1.2526 | 0.3633 | -0.2061 | -0.3808 |
| F28 | z | 0.7324 | 1.2771 | -0.3399 | 0.3469 | 0.4715 | 0.0414 |
| Pr1 | x | 0.3955 | 0.0228 | -0.2021 | -0.3630 | 0.3511 | -0.0161 |
| Pr1 | y | 0.3191 | -0.4643 | 0.5579 | 0.5325 | 0.1173 | -0.7432 |
| Pr1 | z | 0.2780 | -0.5669 | 0.5506 | 0.4594 | 0.0583 | 0.4407 |
| Pr2 | x | -0.3955 | -0.0228 | 0.2021 | -0.3630 | -0.3511 | -0.0161 |
| Pr2 | y | 0.3191 | -0.4643 | 0.5579 | -0.5325 | 0.1173 | 0.7432 |
| Pr2 | z | -0.2780 | 0.5669 | -0.5506 | 0.4594 | -0.0583 | 0.4407 |
| Tb1 | x | 0.1813 | 0.1268 | -0.4356 | 0.3728 | 0.4404 | 0.0335 |
| Tb1 | y | -0.5212 | 0.2834 | -0.6900 | 0.5353 | -0.1154 | -0.6056 |
| Tb1 | z | 0.1566 | -0.5626 | 0.6485 | -0.3204 | -0.0256 | -0.6664 |
| Tb2 | x | -0.1813 | -0.1268 | 0.4356 | 0.3728 | -0.4404 | 0.0335 |
| Tb2 | y | -0.5212 | 0.2834 | -0.6900 | -0.5353 | -0.1154 | 0.6056 |
| Tb2 | z | -0.1566 | 0.5626 | -0.6485 | -0.3204 | 0.0256 | -0.6664 |
| Hf1 | x | -0.9992 | 0.5199 | -0.3555 | 0.4292 | 0.3732 | 0.2420 |
| Hf1 | y | 0.2670 | 0.9396 | 1.0915 | 0.5591 | -0.1393 | -0.5558 |
| Hf1 | z | 1.3365 | -0.2985 | 0.8277 | -0.1675 | -0.4930 | -0.0299 |
| Hf2 | x | 0.9992 | -0.5199 | 0.3555 | 0.4292 | -0.3732 | 0.2420 |
| Hf2 | y | 0.2670 | 0.9396 | 1.0915 | -0.5591 | -0.1393 | 0.5558 |
| Hf2 | z | -1.3365 | 0.2985 | -0.8277 | -0.1675 | 0.4930 | -0.0299 |
| Hf3 | x | -0.8448 | 0.3683 | -0.4235 | -0.6461 | 0.2598 | -0.2826 |
| Hf3 | y | -0.2314 | -0.8300 | -0.8539 | 0.5766 | -0.0123 | -0.6574 |
| Hf3 | z | 1.0945 | -0.1576 | 0.4953 | 0.1334 | -0.7785 | 0.2565 |
| Hf4 | x | 0.8448 | -0.3683 | 0.4235 | -0.6461 | -0.2598 | -0.2826 |
| Hf4 | y | -0.2314 | -0.8300 | -0.8539 | -0.5766 | -0.0123 | 0.6574 |
| Hf4 | z | -1.0945 | 0.1576 | -0.4953 | 0.1334 | 0.7785 | 0.2565 |

Summing over the atoms with a mode's eigenvector, over the roots of the masses, gives its Raman tensor, in Å²/√amu. A degenerate mode has one for each partner.

| cm⁻¹ | Symmetry | xx | yy | zz | yz | xz | xy |
| --- | --- | --- | --- | --- | --- | --- | --- |
| 43.3 | A | -0.066 | -0.049 | -0.023 | 0.000 | 0.030 | 0.000 |
| 61.8 | B | 0.000 | 0.000 | 0.000 | -0.013 | 0.000 | 0.021 |
| 66.5 | A | -0.072 | -0.008 | 0.030 | 0.000 | 0.018 | 0.000 |
| 73.8 | A | 0.073 | 0.015 | 0.000 | 0.000 | -0.012 | 0.000 |
| 79.7 | B | 0.000 | 0.000 | 0.000 | 0.061 | 0.000 | 0.019 |
| 83.0 | A | -0.024 | 0.015 | 0.000 | 0.000 | 0.008 | 0.000 |
| 88.3 | B | 0.000 | 0.000 | 0.000 | -0.078 | 0.000 | 0.028 |
| 96.6 | B | 0.000 | 0.000 | 0.000 | -0.010 | 0.000 | 0.117 |
| 100.4 | A | 0.030 | -0.027 | 0.016 | 0.000 | 0.000 | 0.000 |
| 106.1 | A | 0.020 | -0.085 | 0.061 | 0.000 | 0.035 | 0.000 |
| 106.1 | B | 0.000 | 0.000 | 0.000 | -0.071 | 0.000 | -0.061 |
| 113.5 | B | 0.000 | 0.000 | 0.000 | 0.038 | 0.000 | 0.000 |
| 116.6 | A | -0.003 | -0.012 | -0.033 | 0.000 | 0.003 | 0.000 |
| 121.0 | B | 0.000 | 0.000 | 0.000 | -0.020 | 0.000 | 0.030 |
| 129.4 | B | 0.000 | 0.000 | 0.000 | 0.004 | 0.000 | 0.030 |
| 130.4 | A | 0.022 | -0.042 | 0.036 | 0.000 | -0.006 | 0.000 |
| 136.2 | A | -0.037 | 0.056 | -0.080 | 0.000 | -0.019 | 0.000 |
| 137.2 | B | 0.000 | 0.000 | 0.000 | 0.005 | 0.000 | -0.011 |
| 139.3 | B | 0.000 | 0.000 | 0.000 | -0.114 | 0.000 | 0.021 |
| 142.9 | B | 0.000 | 0.000 | 0.000 | -0.043 | 0.000 | -0.011 |
| 143.2 | A | 0.014 | -0.114 | 0.012 | 0.000 | 0.017 | 0.000 |
| 149.3 | A | -0.058 | -0.016 | -0.066 | 0.000 | 0.017 | 0.000 |
| 154.3 | B | 0.000 | 0.000 | 0.000 | -0.065 | 0.000 | 0.073 |
| 155.5 | A | 0.001 | 0.059 | 0.129 | 0.000 | 0.100 | 0.000 |
| 159.1 | B | 0.000 | 0.000 | 0.000 | 0.045 | 0.000 | -0.003 |
| 161.6 | A | 0.088 | 0.005 | 0.045 | 0.000 | -0.040 | 0.000 |
| 162.5 | A | 0.042 | 0.031 | 0.093 | 0.000 | 0.030 | 0.000 |
| 163.8 | B | 0.000 | 0.000 | 0.000 | -0.012 | 0.000 | -0.005 |
| 168.1 | B | 0.000 | 0.000 | 0.000 | 0.062 | 0.000 | -0.051 |
| 172.3 | A | -0.161 | 0.049 | -0.018 | 0.000 | 0.064 | 0.000 |
| 174.2 | B | 0.000 | 0.000 | 0.000 | 0.075 | 0.000 | -0.068 |
| 178.1 | A | 0.002 | 0.077 | 0.086 | 0.000 | 0.021 | 0.000 |
| 184.0 | A | 0.147 | -0.066 | -0.096 | 0.000 | 0.001 | 0.000 |
| 186.5 | B | 0.000 | 0.000 | 0.000 | 0.015 | 0.000 | -0.020 |
| 192.0 | A | 0.032 | 0.024 | -0.062 | 0.000 | -0.053 | 0.000 |
| 196.4 | B | 0.000 | 0.000 | 0.000 | -0.015 | 0.000 | -0.016 |
| 197.8 | A | -0.052 | -0.129 | -0.098 | 0.000 | 0.002 | 0.000 |
| 201.0 | B | 0.000 | 0.000 | 0.000 | -0.015 | 0.000 | 0.041 |
| 203.7 | B | 0.000 | 0.000 | 0.000 | -0.058 | 0.000 | 0.017 |
| 204.5 | A | 0.157 | 0.177 | 0.105 | 0.000 | -0.035 | 0.000 |
| 211.3 | B | 0.000 | 0.000 | 0.000 | 0.024 | 0.000 | 0.010 |
| 212.9 | A | 0.302 | 0.363 | 0.155 | 0.000 | -0.082 | 0.000 |
| 214.6 | A | -0.063 | -0.137 | -0.012 | 0.000 | 0.070 | 0.000 |
| 217.2 | B | 0.000 | 0.000 | 0.000 | 0.033 | 0.000 | -0.078 |
| 225.3 | A | 0.120 | 0.007 | 0.002 | 0.000 | 0.026 | 0.000 |
| 226.9 | B | 0.000 | 0.000 | 0.000 | 0.010 | 0.000 | 0.051 |
| 231.1 | B | 0.000 | 0.000 | 0.000 | 0.227 | 0.000 | 0.028 |
| 233.1 | A | 0.220 | 0.156 | 0.111 | 0.000 | 0.052 | 0.000 |
| 240.8 | B | 0.000 | 0.000 | 0.000 | 0.098 | 0.000 | -0.010 |
| 243.2 | B | 0.000 | 0.000 | 0.000 | -0.221 | 0.000 | 0.060 |
| 244.7 | A | 0.200 | -0.269 | -0.198 | 0.000 | 0.122 | 0.000 |
| 259.6 | B | 0.000 | 0.000 | 0.000 | 0.050 | 0.000 | 0.025 |
| 260.2 | A | 0.129 | -0.034 | 0.072 | 0.000 | -0.014 | 0.000 |
| 263.9 | A | -0.039 | -0.116 | -0.149 | 0.000 | 0.034 | 0.000 |
| 267.8 | B | 0.000 | 0.000 | 0.000 | 0.186 | 0.000 | 0.159 |
| 268.0 | A | -0.211 | 0.002 | -0.229 | 0.000 | -0.052 | 0.000 |
| 273.3 | B | 0.000 | 0.000 | 0.000 | 0.009 | 0.000 | 0.014 |
| 281.4 | B | 0.000 | 0.000 | 0.000 | -0.029 | 0.000 | -0.014 |
| 286.9 | A | -0.002 | -0.190 | 0.052 | 0.000 | 0.383 | 0.000 |
| 294.4 | B | 0.000 | 0.000 | 0.000 | 0.074 | 0.000 | 0.140 |
| 300.4 | A | -0.032 | 0.002 | -0.009 | 0.000 | -0.061 | 0.000 |
| 305.8 | A | 0.506 | -0.292 | 0.195 | 0.000 | 0.047 | 0.000 |
| 307.1 | B | 0.000 | 0.000 | 0.000 | -0.133 | 0.000 | 0.092 |
| 313.2 | A | -0.461 | -0.185 | 0.333 | 0.000 | 0.001 | 0.000 |
| 319.7 | A | 0.018 | -0.004 | -0.030 | 0.000 | -0.046 | 0.000 |
| 320.7 | B | 0.000 | 0.000 | 0.000 | -0.036 | 0.000 | 0.029 |
| 328.6 | B | 0.000 | 0.000 | 0.000 | 0.019 | 0.000 | -0.168 |
| 329.1 | A | 0.023 | 0.010 | 0.003 | 0.000 | 0.035 | 0.000 |
| 332.4 | B | 0.000 | 0.000 | 0.000 | -0.027 | 0.000 | 0.056 |
| 342.6 | A | -0.023 | -0.100 | 0.162 | 0.000 | -0.022 | 0.000 |
| 342.7 | B | 0.000 | 0.000 | 0.000 | -0.010 | 0.000 | 0.190 |
| 349.0 | A | 0.132 | 0.114 | 0.391 | 0.000 | 0.084 | 0.000 |
| 350.4 | B | 0.000 | 0.000 | 0.000 | 0.057 | 0.000 | 0.085 |
| 352.8 | A | 0.093 | -0.080 | -0.045 | 0.000 | -0.063 | 0.000 |
| 357.3 | A | -0.286 | -0.005 | 0.272 | 0.000 | 0.096 | 0.000 |
| 363.7 | A | 0.249 | 0.221 | 0.357 | 0.000 | 0.103 | 0.000 |
| 365.9 | B | 0.000 | 0.000 | 0.000 | 0.122 | 0.000 | -0.242 |
| 381.4 | B | 0.000 | 0.000 | 0.000 | -0.001 | 0.000 | 0.006 |
| 385.9 | A | 0.128 | -0.716 | 0.246 | 0.000 | -0.336 | 0.000 |
| 390.1 | A | -0.120 | 0.100 | 0.056 | 0.000 | 0.014 | 0.000 |
| 392.2 | B | 0.000 | 0.000 | 0.000 | 0.207 | 0.000 | 0.039 |
| 411.2 | A | 0.058 | 0.320 | -0.139 | 0.000 | 0.111 | 0.000 |
| 414.6 | B | 0.000 | 0.000 | 0.000 | -0.036 | 0.000 | 0.064 |
| 426.2 | A | -0.193 | 0.433 | 0.243 | 0.000 | 0.180 | 0.000 |
| 430.9 | B | 0.000 | 0.000 | 0.000 | 0.275 | 0.000 | -0.272 |
| 434.8 | A | 0.119 | -0.468 | -0.216 | 0.000 | 0.114 | 0.000 |
| 440.3 | A | -0.032 | 0.142 | 0.104 | 0.000 | -0.007 | 0.000 |
| 440.3 | B | 0.000 | 0.000 | 0.000 | -0.356 | 0.000 | 0.293 |
| 442.7 | B | 0.000 | 0.000 | 0.000 | -0.149 | 0.000 | -0.240 |
| 445.2 | B | 0.000 | 0.000 | 0.000 | 0.061 | 0.000 | -0.136 |
| 447.4 | A | -0.325 | -0.178 | 0.306 | 0.000 | 0.038 | 0.000 |
| 453.5 | A | 0.091 | 0.048 | -0.106 | 0.000 | -0.074 | 0.000 |
| 461.6 | B | 0.000 | 0.000 | 0.000 | 0.109 | 0.000 | 0.073 |
| 472.8 | B | 0.000 | 0.000 | 0.000 | 0.023 | 0.000 | -0.009 |
| 479.4 | A | 0.582 | 0.159 | -0.165 | 0.000 | 0.092 | 0.000 |
| 490.5 | B | 0.000 | 0.000 | 0.000 | 0.265 | 0.000 | 0.092 |
| 500.7 | A | -0.109 | -0.076 | 0.041 | 0.000 | -0.253 | 0.000 |
| 506.7 | A | 0.016 | 0.046 | 0.035 | 0.000 | -0.375 | 0.000 |
| 558.5 | A | 0.020 | 0.007 | 0.024 | 0.000 | 0.074 | 0.000 |
| 560.5 | B | 0.000 | 0.000 | 0.000 | 0.043 | 0.000 | 0.027 |
| 579.5 | B | 0.000 | 0.000 | 0.000 | -0.096 | 0.000 | -0.022 |
| 608.7 | B | 0.000 | 0.000 | 0.000 | 0.006 | 0.000 | 0.027 |
| 619.4 | A | 0.919 | 0.879 | 1.006 | 0.000 | 0.042 | 0.000 |
| 629.0 | B | 0.000 | 0.000 | 0.000 | 0.082 | 0.000 | 0.042 |
| 634.6 | A | 0.214 | 0.180 | 0.175 | 0.000 | 0.026 | 0.000 |

### The lines of a powder

A powder sees only a tensor's mean a and its anisotropy γ, summed in squares over any partners. The activity, here for each primitive cell, is 45a² + 7γ², and the depolarisation ratio is 3γ²/(45a² + 4γ²), which is 0.75 unless the mode keeps the whole symmetry. For the strongest line, at 619 cm⁻¹ (A), a² = 0.8742 and γ² = 0.0179 Å⁴/amu, so 45a² + 7γ² = 39.46. A line's area is the activity times (ν₀ − ν)⁴ (n + 1)/ν, where ν₀ is the laser's 18,797 cm⁻¹ and n is the mode's occupation, here 0.054 at 300 K. These modes include polar ones. Light that is sent straight back makes a wave along its own path, whose field mixes those modes and moves some of their scattering to other frequencies. So the waves were found for 300 directions, and each one's scattering was shared among the modes that it is made of, with a weight of 1/(1 + (Δ/15 cm⁻¹)⁴) for its distance Δ from each. That usually lowers a polar line's activity, and mixing can raise it. The depolarisation ratios are those of the plain tensors. For this line the activity that is seen becomes 38.93. As the share of the light that is sent straight back, this line's is 9.22 × 10⁻⁹ per cm and steradian.

| cm⁻¹ | Symmetry | a² | γ² | Activity (Å⁴/amu) | Activity seen | Depolarisation | Area (strongest = 100) | Kinetic energy and motion |
| --- | --- | --- | --- | --- | --- | --- | --- | --- |
| 43.3 | A | 0.0021 | 0.0041 | 0.123 | 0.123 | 0.11 | 25.9 | Hf 41%, Tb 21%, Pr 20% |
| 61.8 | B | 0 | 0.0018 | 0.0123 | 0.0179 | 0.75 | 1.9 | F 53%, Hf 42% |
| 66.5 | A | 0.0003 | 0.0089 | 0.0753 | 0.0789 | 0.55 | 7.4 | Hf 40%, F 27%, Pr 23% |
| 73.8 | A | 0.0009 | 0.0049 | 0.0724 | 0.0612 | 0.25 | 4.7 | F 48%, Hf 27%, Tb 23% |
| 79.7 | B | 0 | 0.0123 | 0.0861 | 0.0857 | 0.75 | 5.7 | Hf 49%, F 33% |
| 83.0 | A | 0 | 0.0014 | 0.0100 | 0.0114 | 0.71 | 0.7 | Hf 48%, F 42% |
| 88.3 | B | 0 | 0.0204 | 0.143 | 0.143 | 0.75 | 7.9 | F 51%, Hf 39% |
| 96.6 | B | 0 | 0.0412 | 0.289 | 0.293 | 0.75 | 13.8 | Tb 46%, F 39% |
| 100.4 | A | 0 | 0.0027 | 0.0205 | 0.0265 | 0.64 | 1.2 | F 40%, Pr 32%, Hf 19% |
| 106.1 | A | 0 | 0.0206 | 0.144 | 0.147 | 0.75 | 5.9 | F 49%, Tb 24% |
| 106.1 | B | 0 | 0.0261 | 0.183 | 0.172 | 0.75 | 6.9 | F 48%, Pr 28%, Hf 17% |
| 113.5 | B | 0 | 0.0044 | 0.0306 | 0.0280 | 0.75 | 1.0 | Pr 34%, F 33%, Tb 20% |
| 116.6 | A | 0.0003 | 0.0007 | 0.0166 | 0.0170 | 0.15 | 0.6 | F 32%, Hf 27%, Pr 24% |
| 121.0 | B | 0 | 0.0038 | 0.0267 | 0.0248 | 0.75 | 0.8 | F 82% |
| 129.4 | B | 0 | 0.0028 | 0.0198 | 0.0198 | 0.75 | 0.6 | F 45%, Tb 32%, Pr 17% |
| 130.4 | A | 0 | 0.0053 | 0.0387 | 0.0378 | 0.71 | 1.0 | F 55%, Hf 21% |
| 136.2 | A | 0.0004 | 0.0156 | 0.128 | 0.116 | 0.58 | 3.0 | F 58%, Hf 22%, Tb 15% |
| 137.2 | B | 0 | 0.0005 | 0.0032 | 0.0558 | 0.75 | 1.4 | F 67%, Hf 20% |
| 139.3 | B | 0 | 0.0407 | 0.285 | 0.255 | 0.75 | 6.3 | F 49%, Tb 26% |
| 142.9 | B | 0 | 0.0060 | 0.0419 | 0.0574 | 0.75 | 1.4 | F 58%, Pr 25%, Hf 15% |
| 143.2 | A | 0.0009 | 0.0170 | 0.159 | 0.152 | 0.48 | 3.6 | F 73%, Tb 16% |
| 149.3 | A | 0.0022 | 0.0031 | 0.120 | 0.105 | 0.08 | 2.3 | F 38%, Pr 25%, Tb 20% |
| 154.3 | B | 0 | 0.0289 | 0.202 | 0.223 | 0.75 | 4.6 | F 79%, Hf 17% |
| 155.5 | A | 0.0040 | 0.0423 | 0.476 | 0.454 | 0.36 | 9.3 | F 69%, Hf 16% |
| 159.1 | B | 0 | 0.0062 | 0.0435 | 0.0504 | 0.75 | 1.0 | F 67%, Tb 23% |
| 161.6 | A | 0.0021 | 0.0100 | 0.167 | 0.141 | 0.22 | 2.7 | F 73%, Hf 16% |
| 162.5 | A | 0.0031 | 0.0060 | 0.180 | 0.193 | 0.11 | 3.7 | F 55%, Pr 18%, Tb 17% |
| 163.8 | B | 0 | 0.0005 | 0.0038 | 0.0723 | 0.75 | 1.4 | F 78% |
| 168.1 | B | 0 | 0.0192 | 0.134 | 0.199 | 0.75 | 3.6 | F 76% |
| 172.3 | A | 0.0019 | 0.0466 | 0.410 | 0.251 | 0.52 | 4.3 | F 72% |
| 174.2 | B | 0 | 0.0307 | 0.215 | 0.191 | 0.75 | 3.2 | F 78%, Hf 16% |
| 178.1 | A | 0.0030 | 0.0076 | 0.189 | 0.198 | 0.14 | 3.2 | F 65%, Hf 27% |
| 184.0 | A | 0 | 0.0527 | 0.370 | 0.276 | 0.75 | 4.2 | F 83% |
| 186.5 | B | 0 | 0.0019 | 0.0130 | 0.0686 | 0.75 | 1.0 | F 64%, Hf 18% |
| 192.0 | A | 0 | 0.0167 | 0.117 | 0.0988 | 0.75 | 1.4 | F 68% |
| 196.4 | B | 0 | 0.0015 | 0.0102 | 0.0946 | 0.75 | 1.3 | F 81%, Hf 15% |
| 197.8 | A | 0.0087 | 0.0044 | 0.422 | 0.411 | 0.03 | 5.6 | F 91% |
| 201.0 | B | 0 | 0.0058 | 0.0406 | 0.0735 | 0.75 | 1.0 | F 65% |
| 203.7 | B | 0 | 0.0109 | 0.0766 | 0.155 | 0.75 | 2.0 | F 70%, Hf 17% |
| 204.5 | A | 0.0213 | 0.0078 | 1.01 | 1.19 | 0.02 | 15.4 | F 77% |
| 211.3 | B | 0 | 0.0021 | 0.0144 | 0.211 | 0.75 | 2.6 | F 64%, Hf 18%, Pr 16% |
| 212.9 | A | 0.0747 | 0.0545 | 3.74 | 2.50 | 0.05 | 30.3 | F 94% |
| 214.6 | A | 0.0050 | 0.0267 | 0.413 | 0.882 | 0.24 | 10.5 | F 78% |
| 217.2 | B | 0 | 0.0214 | 0.150 | 0.188 | 0.75 | 2.2 | F 76% |
| 225.3 | A | 0.0019 | 0.0154 | 0.192 | 0.154 | 0.32 | 1.7 | F 90% |
| 226.9 | B | 0 | 0.0082 | 0.0576 | 0.178 | 0.75 | 1.9 | F 89% |
| 231.1 | B | 0 | 0.156 | 1.09 | 0.943 | 0.75 | 10.0 | F 91% |
| 233.1 | A | 0.0263 | 0.0171 | 1.31 | 1.26 | 0.04 | 13.2 | F 66% |
| 240.8 | B | 0 | 0.0291 | 0.203 | 0.428 | 0.75 | 4.3 | F 65%, Hf 17% |
| 243.2 | B | 0 | 0.157 | 1.10 | 0.956 | 0.75 | 9.4 | F 93% |
| 244.7 | A | 0.0080 | 0.236 | 2.01 | 1.86 | 0.54 | 18.1 | F 95% |
| 259.6 | B | 0 | 0.0094 | 0.0660 | 0.213 | 0.75 | 1.9 | F 89% |
| 260.2 | A | 0.0031 | 0.0213 | 0.288 | 0.248 | 0.28 | 2.2 | F 84% |
| 263.9 | A | 0.0103 | 0.0132 | 0.555 | 0.459 | 0.08 | 4.0 | F 94% |
| 267.8 | B | 0 | 0.180 | 1.26 | 1.24 | 0.75 | 10.5 | F 82% |
| 268.0 | A | 0.0214 | 0.0575 | 1.37 | 1.24 | 0.14 | 10.4 | F 88% |
| 273.3 | B | 0 | 0.0008 | 0.0056 | 0.110 | 0.75 | 0.9 | F 87% |
| 281.4 | B | 0 | 0.0030 | 0.0212 | 0.106 | 0.75 | 0.8 | F 79% |
| 286.9 | A | 0.0022 | 0.489 | 3.52 | 3.38 | 0.71 | 25.6 | F 94% |
| 294.4 | B | 0 | 0.0751 | 0.526 | 0.447 | 0.75 | 3.2 | F 92% |
| 300.4 | A | 0.0002 | 0.0121 | 0.0922 | 0.208 | 0.65 | 1.5 | F 89% |
| 305.8 | A | 0.0186 | 0.491 | 4.27 | 3.63 | 0.53 | 24.9 | F 79%, Hf 16% |
| 307.1 | B | 0 | 0.0789 | 0.553 | 0.778 | 0.75 | 5.3 | F 92% |
| 313.2 | A | 0.0109 | 0.488 | 3.91 | 3.85 | 0.60 | 25.5 | F 92% |
| 319.7 | A | 0 | 0.0081 | 0.0579 | 0.0801 | 0.72 | 0.5 | F 94% |
| 320.7 | B | 0 | 0.0064 | 0.0449 | 0.104 | 0.75 | 0.7 | F 96% |
| 328.6 | B | 0 | 0.0861 | 0.603 | 0.461 | 0.75 | 2.8 | F 94% |
| 329.1 | A | 0.0001 | 0.0041 | 0.0351 | 0.105 | 0.54 | 0.6 | F 99% |
| 332.4 | B | 0 | 0.0116 | 0.0813 | 0.235 | 0.75 | 1.4 | F 97% |
| 342.6 | A | 0.0002 | 0.0558 | 0.398 | 0.775 | 0.73 | 4.5 | F 91% |
| 342.7 | B | 0 | 0.108 | 0.758 | 0.631 | 0.75 | 3.7 | F 96% |
| 349.0 | A | 0.0451 | 0.0934 | 2.68 | 1.61 | 0.12 | 9.1 | F 82% |
| 350.4 | B | 0 | 0.0313 | 0.219 | 0.698 | 0.75 | 3.9 | F 98%; stretches Hf–F |
| 352.8 | A | 0.0001 | 0.0370 | 0.264 | 0.785 | 0.73 | 4.4 | F 91% |
| 357.3 | A | 0 | 0.261 | 1.83 | 1.79 | 0.75 | 9.8 | F 99% |
| 363.7 | A | 0.0761 | 0.0468 | 3.75 | 2.81 | 0.04 | 14.9 | F 96% |
| 365.9 | B | 0 | 0.220 | 1.54 | 1.61 | 0.75 | 8.5 | F 96% |
| 381.4 | B | 0 | 0.0001 | 0.0007 | 0.0939 | 0.75 | 0.5 | F 99% |
| 385.9 | A | 0.0130 | 1.17 | 8.74 | 8.72 | 0.67 | 42.6 | F 99% |
| 390.1 | A | 0.0001 | 0.0415 | 0.297 | 0.313 | 0.72 | 1.5 | F 97% |
| 392.2 | B | 0 | 0.133 | 0.929 | 0.832 | 0.75 | 4.0 | F 98% |
| 411.2 | A | 0.0063 | 0.196 | 1.66 | 1.58 | 0.55 | 7.0 | F 96%; stretches Hf–F |
| 414.6 | B | 0 | 0.0160 | 0.112 | 0.523 | 0.75 | 2.3 | F 97%; stretches Hf–F |
| 426.2 | A | 0.0259 | 0.406 | 4.01 | 3.53 | 0.44 | 15.0 | F 96%; stretches Hf–F |
| 430.9 | B | 0 | 0.448 | 3.14 | 3.43 | 0.75 | 14.3 | F 98%; stretches Hf–F |
| 434.8 | A | 0.0355 | 0.298 | 3.69 | 3.86 | 0.32 | 15.9 | F 97%; stretches Hf–F |
| 440.3 | A | 0.0051 | 0.0255 | 0.409 | 1.29 | 0.23 | 5.2 | F 97%; stretches Hf–F |
| 440.3 | B | 0 | 0.639 | 4.47 | 2.78 | 0.75 | 11.3 | F 97%; stretches Hf–F |
| 442.7 | B | 0 | 0.240 | 1.68 | 1.67 | 0.75 | 6.7 | F 93%; stretches Hf–F |
| 445.2 | B | 0 | 0.0669 | 0.468 | 0.528 | 0.75 | 2.1 | F 99%; stretches Hf–F |
| 447.4 | A | 0.0043 | 0.332 | 2.52 | 2.51 | 0.65 | 10.0 | F 99%; stretches Hf–F |
| 453.5 | A | 0.0001 | 0.0485 | 0.345 | 0.328 | 0.73 | 1.3 | F 98%; stretches Hf–F |
| 461.6 | B | 0 | 0.0518 | 0.363 | 0.271 | 0.75 | 1.0 | F 97%; stretches Hf–F |
| 472.8 | B | 0 | 0.0019 | 0.0130 | 0.315 | 0.75 | 1.2 | F 92%; stretches Hf–F |
| 479.4 | A | 0.0370 | 0.447 | 4.79 | 4.09 | 0.39 | 14.7 | F 89%; stretches Hf–F |
| 490.5 | B | 0 | 0.236 | 1.65 | 1.63 | 0.75 | 5.7 | F 96%; stretches Hf–F |
| 500.7 | A | 0.0023 | 0.210 | 1.58 | 0.867 | 0.67 | 3.0 | F 96%; stretches Hf–F |
| 506.7 | A | 0.0011 | 0.423 | 3.01 | 3.44 | 0.73 | 11.5 | F 97%; stretches Hf–F |
| 558.5 | A | 0.0003 | 0.0164 | 0.128 | 0.122 | 0.63 | 0.4 | F 91%; stretches Hf–F |
| 560.5 | B | 0 | 0.0077 | 0.0539 | 0.0564 | 0.75 | 0.2 | F 98%; stretches Hf–F |
| 579.5 | B | 0 | 0.0291 | 0.204 | 0.164 | 0.75 | 0.5 | F 94%; stretches Hf–F |
| 608.7 | B | 0 | 0.0023 | 0.0164 | 0.299 | 0.75 | 0.8 | F 99%; stretches Hf–F |
| 619.4 | A | 0.874 | 0.0179 | 39.5 | 38.9 | 0.00 | 100.0 | F 99%; stretches Hf–F |
| 629.0 | B | 0 | 0.0253 | 0.177 | 0.159 | 0.75 | 0.4 | F 94%; stretches Hf–F |
| 634.6 | A | 0.0359 | 0.0034 | 1.64 | 1.60 | 0.01 | 4.0 | F 94%; stretches Hf–F |

The Raman tensors are static ones, which hold for a laser well below the crystal's electronic transitions. The laser's 2.33 eV is 5.29 eV below the smallest calculated gap. The 4f levels of Pr and Tb are in the core, so the gaps and the tensors leave out their transitions. Any that lie near or below the laser's energy could add resonance, luminescence or electronic Raman lines to a measured spectrum.

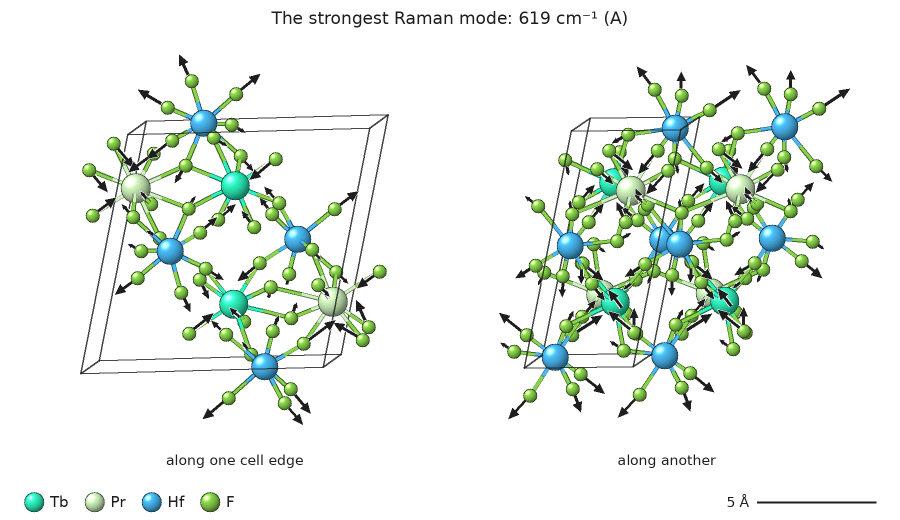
The strongest Raman mode of polymorph S42 of TbPrHf2F14, at 619 cm⁻¹ (A). Its kinetic energy and motion: F 99%; stretches Hf–F. The arrows give the atoms' displacements, much enlarged and seen along two edges of the cell. Those under 15% of the largest are left out.

With each line a Lorentzian of 6 cm⁻¹, an assumed width, the spectrum's peaks are as follows, in % of the tallest.

| cm⁻¹ | Height |
| --- | --- |
| 43 | 26.3 |
| 66 | 9.9 |
| 74 | 8.3 |
| 80 | 9.3 |
| 88 | 11.5 |
| 96 | 17.1 |
| 106 | 15.3 |
| 139 | 12.3 |
| 155 | 17.1 |
| 162 | 12.4 |
| 168 | 9.6 |
| 173 | 11.1 |
| 184 | 8.4 |
| 204 | 24.8 |
| 213 | 44.8 |
| 232 | 25.8 |
| 244 | 30.8 |
| 268 | 25.1 |
| 287 | 28.6 |
| 306 | 35.3 |
| 313 | 31.8 |
| 329 | 7.2 |
| 343 | 13.0 |
| 350 | 19.1 |
| 357 | 17.9 |
| 364 | 24.8 |
| 386 | 45.3 |
| 412 | 10.7 |
| 427 | 23.6 |
| 432 | 28.1 |
| 434 | 29.1 |
| 440 | 28.9 |
| 461 | 3.5 |
| 480 | 16.2 |
| 490 | 7.8 |
| 506 | 12.8 |
| 559 | 0.9 |
| 580 | 1.2 |
| 619 | 100.0 |
| 634 | 8.0 |

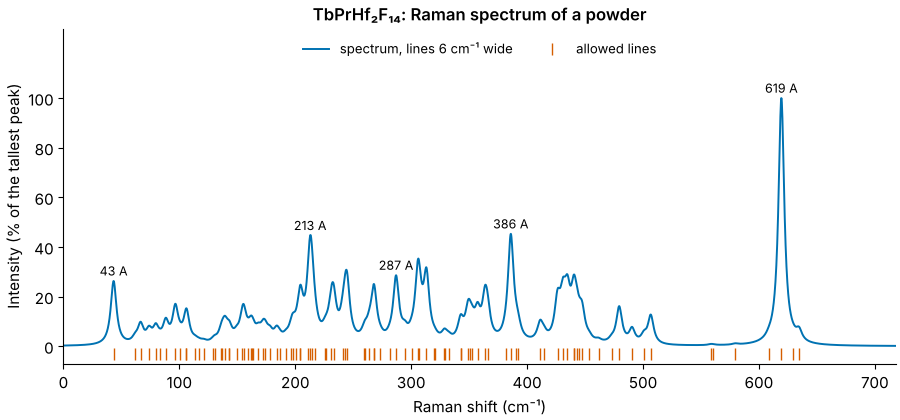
The Stokes Raman spectrum of a powder of polymorph S42 of TbPrHf2F14, for a laser at 532 nm and 300 K, with resonance left out, with an assumed width of 6 cm⁻¹. The ticks mark every real line that symmetry allows.

### Error bars

The program's bound of 0.0708 Å² is 4% of the largest slope, 1.72 Å². An area goes as a slope's square, so the strongest lines' areas are within about 9%, and weak lines' less well.

The error bars are numerical, and rounded up. They leave out the functional's own error, which is usually the larger, and all effects of temperature.

```
Our DFT code, r²SCAN, the Raman tensors by third-order perturbation theory: 36 atoms (C2 at rest), 4×2×2 k-points, 500 eV, 3.1 min on one NVIDIA H100 GPU
```

### Limits

The polarisability is the static one. Widths are assumed, and overtones and longitudinal lines are left out.

Further known sources of error: the mesh of k-points or wave vectors.

## Optical properties of TbPrHf2F14 in polymorph S42

It is one ordered structure, in space group C2.

#### Set-up

The cell has 36 atoms, and these vectors in Å, which fix the axes x, y and z and all fractional coordinates: a₁ = (0.0000, -4.6985, 0.0000); a₂ = (-9.9644, 2.3492, -0.0451); a₃ = (-1.7189, 2.3492, -9.8508). The 4f electrons of Pr and Tb are kept in the core, so their levels, moments and transitions are left out. The ground state is that of r²SCAN+rVV10 in VASP, at 600 eV on a 5×3×3 mesh, with 284 valence electrons.

```
       N       E                     dE             d eps       ncg     rms          rms(c)
DAV:   1    -0.543543866420E+03   -0.54354E+03   -0.11968E+01 10617   0.147E+01    0.830E+01
DAV:   2    -0.543172087538E+03    0.37178E+00   -0.15598E+00 12207   0.743E+00    0.529E+01
DAV:   3    -0.543177904265E+03   -0.58167E-02   -0.49517E-01 12153   0.293E+00    0.210E+00
DAV:   4    -0.543152520034E+03    0.25384E-01   -0.15943E-01 12324   0.240E+00    0.144E+00
DAV:   5    -0.543152098240E+03    0.42179E-03   -0.12780E-02 12495   0.616E-01    0.146E+00
DAV:   6    -0.543152061432E+03    0.36808E-04   -0.81780E-04 13575   0.181E-01    0.540E-02
DAV:   7    -0.543152050650E+03    0.10782E-04   -0.65789E-05 10074   0.529E-02
   1 F= -.54315205E+03 E0= -.54315205E+03  d E =-.196412E-15
```

Its density was then held while many empty bands were found on other meshes. ε₂ is the sum of the squared dipoles of all the vertical transitions at each energy, integrated by tetrahedra, and ε₁ follows from it by the Kramers–Kronig relation. This treats electrons and holes as independent, so it has no excitons, no local fields and no transitions that need a phonon. These are the optical run's main settings.

```
ENCUT = 600
NBANDS = 282
ISMEAR = -5
SIGMA = 0.03
METAGGA = R2SCAN
LUSE_VDW = True
BPARAM = 11.95
CPARAM = 0.0093
ICHARG = 11
LOPTICS = True
OMEGAMAX = 120
NEDOS = 12001
CSHIFT = 1e-06
```

#### Convergence

On the 4×2×2 mesh VASP's real part begins with the static tensor:

```
  frequency dependent      REAL DIELECTRIC FUNCTION (independent particle, no local field effects) density-density
     E(ev)        X           Y           Z          XY          YZ          ZX
    0.000000    2.459972    2.393713    2.455410    0.000000    0.000000   -0.016998
```

On the 5×3×3 mesh VASP's real part begins with the static tensor:

```
  frequency dependent      REAL DIELECTRIC FUNCTION (independent particle, no local field effects) density-density
     E(ev)        X           Y           Z          XY          YZ          ZX
    0.000000    2.477107    2.412963    2.473064    0.000000    0.000000   -0.017684
```

| Mesh | Distinct points | Bands | Complete to (eV) | Least direct gap (eV) | ε₁(0) along x | Along y | Along z | Mean |
| --- | --- | --- | --- | --- | --- | --- | --- | --- |
| 4×2×2 | 10 | 288 | 28.59 | 7.582 | 2.460 | 2.394 | 2.455 | 2.436 |
| 5×3×3 | 23 | 300 | 29.94 | 7.600 | 2.477 | 2.413 | 2.473 | 2.454 |

A run is complete up to its top band's lowest level, measured from the valence top. VASP rounds the number of bands up to suit its processors, so two meshes can have unlike numbers. The finer mesh is the one used from here on. As a check, the static limit was also summed directly from the dipoles at the mesh's points, as ε = 1 + (8π e²/V) Σ w r²/ΔE, where r² is the squared dipole as a mean over x, y and z, with e² = 14.400 eV Å, V = 460.83 Å³ and w each point's weight with its spins. That gives 2.451, against 2.454 from VASP. Up to 26 eV, where both runs are complete, this sum is 2.268 on the coarser mesh and 2.268 on the finer. The table shows how this sum and the oscillator strengths build up with the transitions' energy.

| Up to (eV) | ε₁(0) so far | Electrons' worth of strength |
| --- | --- | --- |
| 8 | 1.004 | 0.08 |
| 9 | 1.094 | 2.31 |
| 10 | 1.250 | 7.05 |
| 11 | 1.431 | 13.74 |
| 12 | 1.630 | 22.53 |
| 13 | 1.784 | 30.51 |
| 14 | 1.873 | 35.92 |
| 15 | 1.922 | 39.33 |
| 16 | 1.952 | 41.75 |
| 18 | 2.002 | 46.58 |
| 20 | 2.060 | 53.59 |
| 22 | 2.119 | 62.26 |
| 24 | 2.200 | 76.75 |
| 26 | 2.268 | 90.70 |
| 28 | 2.315 | 102.21 |
| 30 | 2.363 | 115.53 |
| all | 2.451 | 154.96 |

A complete set of bands would give about the cell's 284 electrons, so 129 are missing, all in transitions above 29.94 eV. One electron's strength at the energy ΔE adds (4π e² ħ²/mV)/ΔE² = 2.99 eV²/ΔE² to the static permittivity. So the permittivity here is too low, by at most 129 × 2.99/29.94² = 0.43, and by less as far as those transitions lie higher.

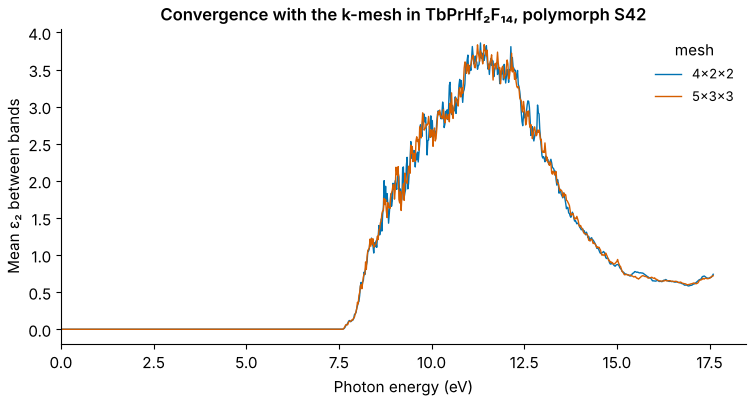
The mean ε₂ of transitions between bands on each k-mesh, as calculated, with no shift and no further smoothing.

#### The gap

The band edges were sought on the finer mesh and in a further run at the held density, at Γ and at the band edges' own points. These are VASP's levels in eV round the gap, where the edges and the least direct gap lie.

```
 k-point     1 :       0.0000    0.3333    0.3333
  band No.  band energies     occupation
    141      -0.4688      2.00000
    142      -0.4649      2.00000
    143       7.1355      0.00000
    144       7.2914      0.00000
```

So r²SCAN+rVV10 has the valence top at (0, 0.333, 0.333) and the conduction bottom at (0, 0.333, 0.333), and its gap is 7.1355 − (-0.4649) = 7.600 eV. The least direct gap is 7.600 eV, at (0, 0.333, 0.333).

A semilocal functional tends to make gaps too narrow, so the levels were calculated again in the hybrid HSE06. A gap needs fewer k-points than a spectrum does. It was run at 500 eV on a 3×2×2 mesh, with the band edges' own points added at no weight where the mesh lacks them. r²SCAN was run first with the same settings and no rVV10, to give the starting orbitals and a gap to compare with.

```
 k-point     7 :       0.0000    0.5000    0.5000
  band No.  band energies     occupation
    141      -0.4600      2.00000
    142      -0.4549      2.00000
    143       7.1424      0.00000
    144       7.2972      0.00000
```

Its gap is 7.1424 − (-0.4549) = 7.597 eV, and its least direct gap among these few points 7.597 eV. The hybrid then took these settings and cycles.

```
ENCUT = 500
NBANDS = 174
GGA = PE
LHFCALC = True
HFSCREEN = 0.20787
PRECFOCK = Fast
```

```
       N       E                     dE             d eps       ncg     rms          rms(c)
DAV:   1    -0.315838359790E+03   -0.31584E+03   -0.68666E+00  3546   0.103E+01    0.178E+02
DAV:   2    -0.315901637438E+03   -0.63278E-01   -0.47342E-01  4842   0.269E+00    0.181E+02
DAV:   3    -0.315886585595E+03    0.15052E-01   -0.29123E-02  4992   0.630E-01    0.146E+02
DAV:   4    -0.315879375294E+03    0.72103E-02   -0.83996E-03  3678   0.333E-01    0.113E+02
DAV:   5    -0.315876693667E+03    0.26816E-02   -0.43688E-03  3324   0.231E-01    0.868E+01
DAV:   6    -0.315875775035E+03    0.91863E-03   -0.20650E-03  2958   0.181E-01    0.662E+01
DAV:   7    -0.315875485718E+03    0.28932E-03   -0.11377E-03  2484   0.154E-01
   1 F= -.31587549E+03 E0= -.31587549E+03  d E =-.109653E-55
```

These are its levels at every point that was run.

```
 k-point     1 :       0.0000    0.0000    0.0000
  band No.  band energies     occupation
    141      -1.5762      2.00000
    142      -1.5691      2.00000
    143       7.6973      0.00000
    144       7.7927      0.00000
 k-point     2 :       0.3333    0.0000    0.0000
  band No.  band energies     occupation
    141      -1.6917      2.00000
    142      -1.6386      2.00000
    143       7.6620      0.00000
    144       7.7756      0.00000
 k-point     3 :       0.0000    0.5000    0.0000
  band No.  band energies     occupation
    141      -1.5828      2.00000
    142      -1.5745      2.00000
    143       7.6536      0.00000
    144       7.7258      0.00000
 k-point     4 :       0.3333    0.5000    0.0000
  band No.  band energies     occupation
    141      -1.7062      2.00000
    142      -1.6395      2.00000
    143       7.6919      0.00000
    144       7.7810      0.00000
 k-point     5 :       0.0000    0.0000    0.5000
  band No.  band energies     occupation
    141      -1.5796      2.00000
    142      -1.5777      2.00000
    143       7.7464      0.00000
    144       7.7518      0.00000
 k-point     6 :       0.3333    0.0000    0.5000
  band No.  band energies     occupation
    141      -1.6928      2.00000
    142      -1.6359      2.00000
    143       7.6900      0.00000
    144       7.7834      0.00000
 k-point     7 :       0.0000    0.5000    0.5000
  band No.  band energies     occupation
    141      -1.5665      2.00000
    142      -1.5602      2.00000
    143       7.5913      0.00000
    144       7.7422      0.00000
 k-point     8 :       0.3333    0.5000    0.5000
  band No.  band energies     occupation
    141      -1.6869      2.00000
    142      -1.6513      2.00000
    143       7.6701      0.00000
    144       7.7537      0.00000
 k-point     9 :       0.0000    0.3333    0.3333
  band No.  band energies     occupation
    141      -1.5664      2.00000
    142      -1.5619      2.00000
    143       7.6110      0.00000
    144       7.7618      0.00000
```

The valence top lies at (0, 0.5, 0.5) and the conduction bottom at (0, 0.5, 0.5), so the gap is 7.5913 − (-1.5602) = 9.152 eV. Among these points the least direct gap is 9.152 eV, at (0, 0.5, 0.5). At the same settings the hybrid thus changes the gap by +1.554 eV. Those settings, with no rVV10, a lower cutoff and fewer points, take the gap from r²SCAN+rVV10's 7.600 to 7.597 eV, which no error bar here covers. Against the gap of the spectrum's own bands, HSE06's lies 9.1515 − 7.6004 = 1.5511 eV higher. Moving all their empty levels up by that puts their least direct gap at 7.600 + 1.551 = 9.15 eV.

For an error bar both were run again on a 2×1×1 mesh. First r²SCAN, then HSE06:

```
 k-point     3 :       0.0000    0.3333    0.3333
  band No.  band energies     occupation
    141      -0.4596      2.00000
    142      -0.4556      2.00000
    143       7.1593      0.00000
    144       7.3136      0.00000
```

```
 k-point     3 :       0.0000    0.3333    0.3333
  band No.  band energies     occupation
    141      -1.5715      2.00000
    142      -1.5669      2.00000
    143       7.6119      0.00000
    144       7.7625      0.00000
```

Here the gaps are 7.1593 − (-0.4556) = 7.615 eV and 7.6119 − (-1.5669) = 9.179 eV, so the hybrid's change is +1.564 eV. HSE06's gaps on the two meshes differ by |9.1515 − 9.1788| = 0.0273 eV.

Heavy atoms' orbitals make up part of the band edges, so r²SCAN was also run with spinors and spin–orbit coupling, self-consistently on a 3×2×2 mesh with the band edges' own points added. Without the coupling it gave edges that are already printed above. These are the edges with it, where each level holds one electron.

```
 k-point    10 :       0.0000    0.5000    0.5000
  band No.  band energies     occupation
    281      -0.4605      1.00000
    282      -0.4605      1.00000
    283      -0.4548      1.00000
    284      -0.4548      1.00000
    285       7.0750      0.00000
    286       7.0750      0.00000
    287       7.2286      0.00000
    288       7.2286      0.00000
```

The gap goes from 7.1424 − (-0.4549) = 7.597 eV to 7.0750 − (-0.4548) = 7.530 eV, a change of -0.067 eV. Added to HSE06's gap, that gives 9.08 eV. The spectrum below leaves the coupling out.

#### Which transitions are allowed

A transition's oscillator strength along an axis is f = ΔE |r|² / (ħ²/2m), with r the dipole between its two states, read from VASP's file WAVEDER. It is added up over degenerate levels, for one spin. ħ²/2m is 3.810 eV Å². Here and below, physical constants are CODATA's. V1 is the highest filled band and C1 the lowest empty one. Here a transition counts as allowed if f reaches 0.05 along some axis, as forbidden if it stays under 0.001, and as weak in between. These are the lowest at the points of the further run, among those from at most the 11 highest filled bands to at most the 7 lowest empty ones, with r²SCAN+rVV10's own energies.

At (0, 0.333, 0.333):

| ΔE (eV) | From | To | r² along x, y, z (Å²) | f along x | f along y | f along z | Kind |
| --- | --- | --- | --- | --- | --- | --- | --- |
| 7.600 | V1 (F p 99%) | C1 (Hf d 74%) | 0.0001, 0.0008, 0.0001 | 0.0003 | 0.0015 | 0.0003 | weak |
| 7.604 | V2 (F p 99%) | C1 (Hf d 74%) | 0.0032, 0.0000, 0.0049 | 0.0064 | 0.0000 | 0.0097 | weak |
| 7.641 | V3 (F p 99%) | C1 (Hf d 74%) | 0.0001, 0.0015, 0.0000 | 0.0002 | 0.0030 | 0.0001 | weak |
| 7.655 | V4 (F p 99%) | C1 (Hf d 74%) | 0.0000, 0.0081, 0.0001 | 0.0000 | 0.0163 | 0.0001 | weak |
| 7.756 | V1 (F p 99%) | C2 (Hf d 74%) | 0.0015, 0.0000, 0.0072 | 0.0031 | 0.0000 | 0.0147 | weak |
| 7.760 | V2 (F p 99%) | C2 (Hf d 74%) | 0.0005, 0.0004, 0.0001 | 0.0009 | 0.0008 | 0.0002 | forbidden |
| 7.776 | V1 (F p 99%) | C3 (Hf d 76% and F p 12%) | 0.0002, 0.0001, 0.0022 | 0.0004 | 0.0002 | 0.0044 | weak |
| 7.780 | V2 (F p 99%) | C3 (Hf d 76% and F p 12%) | 0.0000, 0.0005, 0.0000 | 0.0000 | 0.0011 | 0.0000 | weak |
| 7.790 | V5 (F p 99%) | C1 (Hf d 74%) | 0.0000, 0.0001, 0.0010 | 0.0000 | 0.0002 | 0.0019 | weak |
| 7.797 | V3 (F p 99%) | C2 (Hf d 74%) | 0.0000, 0.0127, 0.0002 | 0.0000 | 0.0259 | 0.0004 | weak |
| 7.811 | V4 (F p 99%) | C2 (Hf d 74%) | 0.0003, 0.0007, 0.0006 | 0.0006 | 0.0015 | 0.0013 | weak |
| 7.816 | V3 (F p 99%) | C3 (Hf d 76% and F p 12%) | 0.0000, 0.0017, 0.0000 | 0.0000 | 0.0035 | 0.0000 | weak |

At Γ:

| ΔE (eV) | From | To | r² along x, y, z (Å²) | f along x | f along y | f along z | Kind |
| --- | --- | --- | --- | --- | --- | --- | --- |
| 7.684 | V1 (F p 99%) | C1 (Hf d 75% and F p 10%) | 0.0001, 0.0000, 0.0066 | 0.0002 | 0.0000 | 0.0134 | weak |
| 7.687 | V2 (F p 99%) | C1 (Hf d 75% and F p 10%) | 0.0005, 0.0000, 0.0034 | 0.0011 | 0.0000 | 0.0068 | weak |
| 7.694 | V3 (F p 99%) | C1 (Hf d 75% and F p 10%) | 0.0000, 0.0128, 0.0000 | 0.0000 | 0.0259 | 0.0000 | weak |
| 7.714 | V4 (F p 99%) | C1 (Hf d 75% and F p 10%) | 0.0000, 0.0030, 0.0000 | 0.0000 | 0.0061 | 0.0000 | weak |
| 7.768 | V1 (F p 99%) | C2 (Hf d 77% and F p 12%) | 0.0000, 0.0003, 0.0000 | 0.0000 | 0.0007 | 0.0000 | forbidden |
| 7.771 | V2 (F p 99%) | C2 (Hf d 77% and F p 12%) | 0.0000, 0.0023, 0.0000 | 0.0000 | 0.0048 | 0.0000 | weak |
| 7.778 | V3 (F p 99%) | C2 (Hf d 77% and F p 12%) | 0.0002, 0.0000, 0.0040 | 0.0004 | 0.0000 | 0.0081 | weak |
| 7.798 | V4 (F p 99%) | C2 (Hf d 77% and F p 12%) | 0.0030, 0.0000, 0.0011 | 0.0062 | 0.0000 | 0.0023 | weak |
| 7.816 | V1 (F p 99%) | C3 (Hf d 73% and F p 10%) | 0.0003, 0.0000, 0.0000 | 0.0006 | 0.0000 | 0.0000 | forbidden |
| 7.819 | V2 (F p 99%) | C3 (Hf d 73% and F p 10%) | 0.0003, 0.0000, 0.0007 | 0.0007 | 0.0000 | 0.0014 | weak |
| 7.826 | V3 (F p 99%) | C3 (Hf d 73% and F p 10%) | 0.0000, 0.0032, 0.0000 | 0.0000 | 0.0065 | 0.0000 | weak |
| 7.846 | V4 (F p 99%) | C3 (Hf d 73% and F p 10%) | 0.0000, 0.0024, 0.0000 | 0.0000 | 0.0050 | 0.0000 | weak |

The lowest transition, at (0, 0.333, 0.333), goes from F p 99% to Hf d 74%. It is weak, with f = 0.002 along y. None of the transitions listed is allowed.

#### The spectrum

These are rows of VASP's imaginary part, every 0.1 eV and then every 0.5, on the 5×3×3 mesh, from just under the gap, before any shift.

```
  frequency dependent IMAGINARY DIELECTRIC FUNCTION (independent particle, no local field effects) density-density
     E(ev)      X         Y         Z        XY        YZ        ZX
    7.400000    0.000000    0.000000    0.000000    0.000000    0.000000    0.000000
    7.500000    0.000000    0.000000    0.000000    0.000000    0.000000    0.000000
    7.600000    0.000000    0.000000    0.000000    0.000000    0.000000    0.000000
    7.700000    0.019795    0.100421    0.070460   -0.000000   -0.000000   -0.024086
    7.800000    0.032384    0.199888    0.080097   -0.000000   -0.000000   -0.018925
    7.900000    0.088433    0.190452    0.168272   -0.000000   -0.000000   -0.043258
    8.000000    0.387119    0.267695    0.664098    0.000000    0.000000   -0.109236
    8.100000    0.581324    0.672136    0.549663   -0.000000   -0.000000   -0.076199
    8.200000    0.801711    0.588663    0.683412    0.000000    0.000000   -0.033424
    8.300000    1.002653    1.228365    1.072084   -0.000000   -0.000000    0.052274
    8.400000    1.144690    1.132369    1.062937    0.000000    0.000000    0.208281
    8.500000    1.160065    1.045088    1.138918    0.000000    0.000000    0.326786
    8.600000    1.482409    1.266765    1.327607    0.000000    0.000000    0.536218
    8.700000    1.731649    1.105682    1.689904    0.000000    0.000000    0.376084
    8.800000    2.019774    0.980528    1.269026    0.000000    0.000000    0.085166
    8.900000    2.292911    1.344411    1.742109    0.000000    0.000000   -0.218038
    9.000000    1.912487    1.136762    1.371801    0.000000    0.000000    0.126342
    9.100000    3.125345    2.034022    2.116829    0.000000    0.000000    0.634757
    9.200000    2.079575    1.854189    1.638285    0.000000    0.000000    0.287870
    9.300000    2.292150    1.608286    2.041067    0.000000    0.000000    0.058214
    9.400000    2.381937    2.374427    2.055104    0.000000   -0.000000    0.055200
    9.500000    2.232952    2.089184    2.309124    0.000000    0.000000   -0.061357
    9.600000    3.035832    2.145738    2.652027    0.000000    0.000000   -0.045085
    9.700000    2.722547    2.193727    2.576770    0.000000    0.000000   -0.293222
    9.800000    2.720351    2.325808    2.868301    0.000000    0.000000   -0.127708
    9.900000    2.602139    2.610748    2.866254   -0.000000    0.000000   -0.149905
   10.000000    2.465903    2.529657    2.769700   -0.000000    0.000000   -0.136881
   10.100000    2.435954    2.560413    2.476073   -0.000000   -0.000000   -0.381244
   10.200000    2.742713    3.117607    2.659540   -0.000000   -0.000000   -0.464736
   10.300000    2.579212    2.860960    3.000663   -0.000000   -0.000000   -0.456927
   10.400000    2.812271    2.764176    3.088457   -0.000000   -0.000000   -0.328631
   10.500000    3.179899    2.913551    3.447840   -0.000000   -0.000000   -0.575001
   10.600000    3.029082    2.774167    3.140761   -0.000000   -0.000000   -0.556174
   10.700000    2.837624    3.207523    3.164685   -0.000000   -0.000000   -0.371808
   10.800000    3.066404    3.218548    3.110290   -0.000000   -0.000000   -0.521663
   10.900000    3.405289    3.730567    3.684920   -0.000000   -0.000000   -0.279488
   11.000000    3.220166    3.764375    3.216224   -0.000000   -0.000000   -0.513953
   11.100000    3.280165    4.111074    3.645934   -0.000000   -0.000000   -0.447271
   11.200000    3.442957    3.711897    3.522468   -0.000000   -0.000000   -0.339521
   11.300000    3.342620    3.806100    3.580999   -0.000000   -0.000000   -0.334376
   11.400000    3.621566    3.824717    3.735810   -0.000000   -0.000000   -0.492004
   11.500000    3.443319    4.045326    3.804297   -0.000000   -0.000000   -0.427485
   11.600000    3.616089    3.559379    3.802859   -0.000000   -0.000000   -0.667537
   11.700000    3.572960    3.167332    3.829303    0.000000    0.000000   -0.399592
   11.800000    3.779323    3.014825    3.930483    0.000000    0.000000   -0.066140
   11.900000    3.650398    3.041783    3.902465    0.000000    0.000000   -0.120156
   12.000000    3.451645    3.034530    3.700706    0.000000    0.000000   -0.098544
   12.100000    3.420241    2.880299    3.756954    0.000000    0.000000   -0.156243
   12.200000    3.563660    3.130674    3.806432    0.000000    0.000000    0.031475
   12.300000    3.352109    2.723628    3.793937    0.000000    0.000000    0.000941
   12.400000    3.137247    2.657321    3.388941    0.000000    0.000000   -0.155269
   12.500000    3.052963    2.552954    3.280139    0.000000    0.000000    0.152692
   12.600000    2.924918    2.579963    3.034895    0.000000    0.000000    0.227714
   12.700000    2.828026    2.566149    2.686998    0.000000    0.000000   -0.034595
   12.800000    2.675761    2.612797    2.757319   -0.000000    0.000000   -0.108675
   12.900000    2.729460    2.504782    2.862420    0.000000    0.000000   -0.012608
   13.000000    2.449793    2.204661    2.458778    0.000000    0.000000   -0.035149
   13.100000    2.253201    2.097368    2.473991    0.000000    0.000000    0.045757
   13.200000    2.339744    2.150336    2.273222    0.000000    0.000000    0.055053
   13.300000    2.200513    2.025697    2.154082    0.000000    0.000000    0.097044
   13.400000    2.064693    1.966311    1.899572    0.000000    0.000000    0.125161
   13.500000    1.854723    1.900540    1.888513    0.000000    0.000000    0.088634
   13.600000    1.860397    1.643421    1.888697    0.000000    0.000000    0.122548
   13.700000    1.696291    1.567622    1.772668    0.000000    0.000000    0.099403
   13.800000    1.690382    1.477032    1.522433    0.000000    0.000000    0.191187
   13.900000    1.517389    1.431521    1.475810    0.000000    0.000000    0.146530
   14.000000    1.426988    1.279568    1.426393    0.000000    0.000000    0.219644
   14.100000    1.312087    1.245469    1.384821    0.000000    0.000000    0.207496
   14.200000    1.276722    1.205654    1.314521    0.000000    0.000000    0.197102
   14.300000    1.225661    1.185908    1.242224    0.000000    0.000000    0.221805
   14.400000    1.246134    1.131704    1.091318    0.000000    0.000000    0.173605
   14.500000    1.170996    1.015138    1.103318    0.000000    0.000000    0.166935
   14.600000    1.102744    0.882871    0.982144    0.000000    0.000000    0.120440
   14.700000    1.188324    0.962197    0.950009    0.000000    0.000000    0.090341
   14.800000    1.038606    0.869763    0.883578    0.000000    0.000000    0.135230
   14.900000    1.023330    0.790029    0.811155    0.000000    0.000000    0.108191
   15.000000    1.086306    0.796557    0.867871    0.000000    0.000000    0.074003
   15.100000    0.965453    0.798654    0.783552    0.000000    0.000000    0.066762
   15.200000    0.811178    0.719686    0.672132    0.000000    0.000000    0.042053
   15.300000    0.810149    0.697601    0.678422    0.000000    0.000000    0.036823
   15.400000    0.761737    0.714831    0.672487    0.000000    0.000000    0.043382
   15.500000    0.729523    0.711747    0.691993    0.000000    0.000000    0.019456
   15.600000    0.707623    0.669726    0.673754    0.000000    0.000000    0.055789
   15.700000    0.731229    0.758885    0.688307    0.000000   -0.000000    0.042786
   15.800000    0.667657    0.743990    0.709417   -0.000000    0.000000    0.031046
   15.900000    0.640659    0.730371    0.707330   -0.000000    0.000000    0.023506
   16.000000    0.655547    0.711762    0.694622   -0.000000    0.000000    0.015782
   16.100000    0.642689    0.659021    0.684331   -0.000000    0.000000    0.000575
   16.200000    0.620991    0.638326    0.685234   -0.000000    0.000000   -0.016429
   16.300000    0.649827    0.651763    0.677254   -0.000000    0.000000   -0.009442
   16.400000    0.678777    0.638850    0.646774    0.000000    0.000000    0.003424
   16.500000    0.664207    0.637021    0.643603    0.000000    0.000000    0.004074
   16.600000    0.653195    0.619385    0.659512    0.000000    0.000000   -0.002840
   16.700000    0.657286    0.600555    0.643214    0.000000    0.000000   -0.002867
   16.800000    0.626507    0.607141    0.620161    0.000000    0.000000    0.008147
   16.900000    0.588070    0.596873    0.614064   -0.000000    0.000000   -0.000289
   17.000000    0.592809    0.612224    0.635173   -0.000000    0.000000   -0.005441
   17.100000    0.600093    0.623547    0.635723   -0.000000    0.000000   -0.007785
   17.200000    0.626189    0.632267    0.642142   -0.000000   -0.000000   -0.018073
   17.300000    0.658534    0.663177    0.679662   -0.000000   -0.000000   -0.020012
   17.400000    0.674628    0.682296    0.703215   -0.000000   -0.000000   -0.020750
   17.500000    0.699370    0.641233    0.724787    0.000000    0.000000   -0.009717
   17.600000    0.744053    0.685613    0.726746    0.000000    0.000000   -0.023166
   18.000000    0.855682    0.754675    0.777664    0.000000    0.000000    0.026754
   18.500000    0.856338    0.859464    0.869308   -0.000000   -0.000000   -0.013841
   19.000000    0.919395    0.899826    0.890280    0.000000    0.000000    0.036830
   19.500000    0.913918    0.870471    0.967735    0.000000    0.000000    0.072126
   20.000000    0.912727    0.852801    0.948769    0.000000    0.000000    0.051274
   20.500000    0.938966    0.897762    0.961545    0.000000    0.000000    0.077008
   21.000000    0.974850    0.974220    0.987669    0.000000    0.000000    0.058879
   21.500000    1.072477    0.918386    0.944755    0.000000   -0.000000   -0.039649
   22.000000    1.118278    1.027040    1.182159    0.000000    0.000000   -0.041020
   22.500000    1.070401    1.074452    1.056054   -0.000000   -0.000000   -0.012816
   23.000000    1.421341    1.451389    1.492944   -0.000000   -0.000000   -0.064285
```

Every transition under 30 eV was moved up by the 1.551 eV that brings the gap to HSE06's, with its dipole kept, and ε₁ was found again. That takes the mean static permittivity from 2.45 to 2.31, with principal values from 2.27 to 2.34.

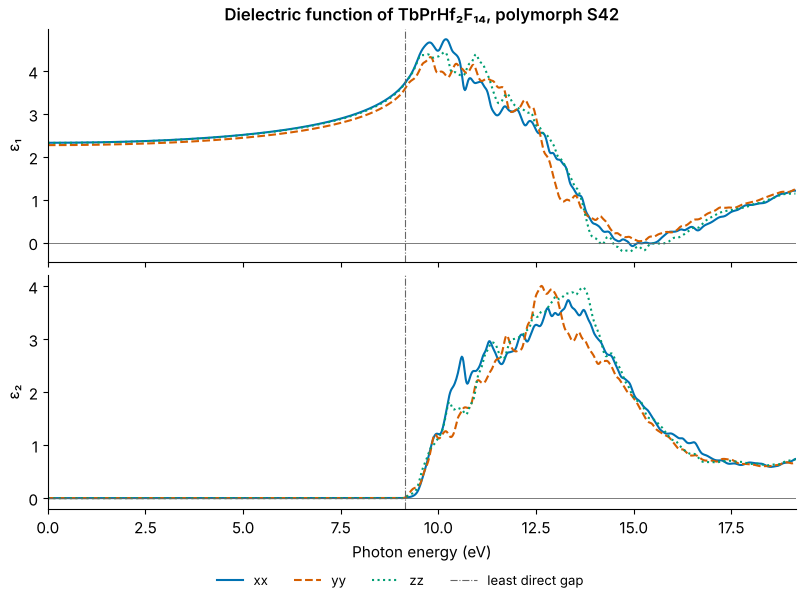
The real (top) and imaginary (bottom) diagonal parts of the dielectric tensor from independent transitions in r²SCAN+rVV10, moved up by 1.55 eV to HSE06's gap, smoothed by 0.05 eV.

The table gives the tensor that results, in the axes above, each value as a mean over 0.02 eV. The complex index is n + ik = √ε, the absorption coefficient is α = 4πk/λ, and the reflectance face on is |(√ε − 1)/(√ε + 1)|². In the table n, k and α are those of the mean of the tensor's diagonal, and R is the mean over its three principal polarisations.

| Energy (eV) | ε₁ xx | ε₁ yy | ε₁ zz | ε₁ xz | ε₂ xx | ε₂ yy | ε₂ zz | ε₂ xz | n | k | α (1/µm) | R (%) |
| --- | --- | --- | --- | --- | --- | --- | --- | --- | --- | --- | --- | --- |
| 0.0 | 2.33 | 2.27 | 2.33 | -0.02 | 0.00 | 0.00 | 0.00 | 0.00 | 1.520 | 0.000 | 0.00 | 4.3 |
| 0.5 | 2.33 | 2.28 | 2.33 | -0.02 | 0.00 | 0.00 | 0.00 | 0.00 | 1.520 | 0.000 | 0.00 | 4.3 |
| 1.0 | 2.34 | 2.28 | 2.33 | -0.02 | 0.00 | 0.00 | 0.00 | 0.00 | 1.522 | 0.000 | 0.00 | 4.3 |
| 1.5 | 2.34 | 2.29 | 2.34 | -0.02 | 0.00 | 0.00 | 0.00 | 0.00 | 1.524 | 0.000 | 0.00 | 4.3 |
| 2.0 | 2.35 | 2.30 | 2.35 | -0.02 | 0.00 | 0.00 | 0.00 | 0.00 | 1.528 | 0.000 | 0.00 | 4.4 |
| 2.5 | 2.37 | 2.31 | 2.37 | -0.02 | 0.00 | 0.00 | 0.00 | 0.00 | 1.533 | 0.000 | 0.00 | 4.4 |
| 3.0 | 2.39 | 2.33 | 2.39 | -0.02 | 0.00 | 0.00 | 0.00 | 0.00 | 1.539 | 0.000 | 0.00 | 4.5 |
| 3.5 | 2.41 | 2.35 | 2.41 | -0.02 | 0.00 | 0.00 | 0.00 | 0.00 | 1.546 | 0.000 | 0.00 | 4.6 |
| 4.0 | 2.44 | 2.38 | 2.44 | -0.02 | 0.00 | 0.00 | 0.00 | 0.00 | 1.555 | 0.000 | 0.00 | 4.7 |
| 4.5 | 2.47 | 2.41 | 2.47 | -0.02 | 0.00 | 0.00 | 0.00 | 0.00 | 1.565 | 0.000 | 0.00 | 4.9 |
| 5.0 | 2.51 | 2.45 | 2.51 | -0.02 | 0.00 | 0.00 | 0.00 | 0.00 | 1.578 | 0.000 | 0.00 | 5.0 |
| 5.5 | 2.56 | 2.49 | 2.56 | -0.02 | 0.00 | 0.00 | 0.00 | 0.00 | 1.593 | 0.000 | 0.00 | 5.2 |
| 6.0 | 2.62 | 2.54 | 2.61 | -0.02 | 0.00 | 0.00 | 0.00 | 0.00 | 1.610 | 0.000 | 0.00 | 5.5 |
| 6.5 | 2.69 | 2.61 | 2.68 | -0.02 | 0.00 | 0.00 | 0.00 | 0.00 | 1.632 | 0.000 | 0.00 | 5.8 |
| 7.0 | 2.78 | 2.69 | 2.77 | -0.02 | 0.00 | 0.00 | 0.00 | 0.00 | 1.658 | 0.000 | 0.00 | 6.1 |
| 7.5 | 2.89 | 2.79 | 2.88 | -0.02 | 0.00 | 0.00 | 0.00 | 0.00 | 1.690 | 0.000 | 0.00 | 6.6 |
| 8.0 | 3.04 | 2.93 | 3.02 | -0.02 | 0.00 | 0.00 | 0.00 | 0.00 | 1.731 | 0.000 | 0.00 | 7.2 |
| 8.2 | 3.11 | 2.99 | 3.10 | -0.02 | 0.00 | 0.00 | 0.00 | 0.00 | 1.752 | 0.000 | 0.00 | 7.5 |
| 8.3 | 3.16 | 3.03 | 3.14 | -0.02 | 0.00 | 0.00 | 0.00 | 0.00 | 1.763 | 0.000 | 0.00 | 7.6 |
| 8.4 | 3.20 | 3.07 | 3.18 | -0.02 | 0.00 | 0.00 | 0.00 | 0.00 | 1.775 | 0.000 | 0.00 | 7.8 |
| 8.5 | 3.25 | 3.12 | 3.23 | -0.02 | 0.00 | 0.00 | 0.00 | 0.00 | 1.788 | 0.000 | 0.00 | 8.0 |
| 8.6 | 3.30 | 3.16 | 3.28 | -0.02 | 0.00 | 0.00 | 0.00 | 0.00 | 1.802 | 0.000 | 0.00 | 8.2 |
| 8.7 | 3.36 | 3.22 | 3.33 | -0.02 | 0.00 | 0.00 | 0.00 | 0.00 | 1.817 | 0.000 | 0.00 | 8.4 |
| 8.8 | 3.42 | 3.28 | 3.40 | -0.02 | 0.00 | 0.00 | 0.00 | 0.00 | 1.834 | 0.000 | 0.00 | 8.7 |
| 8.9 | 3.49 | 3.34 | 3.47 | -0.02 | 0.00 | 0.00 | 0.00 | 0.00 | 1.853 | 0.000 | 0.00 | 8.9 |
| 9.0 | 3.57 | 3.42 | 3.55 | -0.02 | 0.00 | 0.00 | 0.00 | 0.00 | 1.875 | 0.000 | 0.00 | 9.3 |
| 9.1 | 3.67 | 3.52 | 3.66 | -0.02 | 0.00 | 0.00 | 0.00 | 0.00 | 1.902 | 0.000 | 0.00 | 9.7 |
| 9.2 | 3.79 | 3.68 | 3.81 | -0.04 | 0.01 | 0.02 | 0.04 | -0.02 | 1.939 | 0.006 | 0.59 | 10.2 |
| 9.3 | 3.93 | 3.79 | 3.92 | -0.02 | 0.03 | 0.14 | 0.08 | -0.03 | 1.970 | 0.020 | 1.90 | 10.7 |
| 9.4 | 4.11 | 3.83 | 4.08 | -0.01 | 0.06 | 0.19 | 0.11 | -0.03 | 2.001 | 0.031 | 2.91 | 11.1 |
| 9.5 | 4.35 | 3.99 | 4.33 | 0.01 | 0.15 | 0.24 | 0.26 | -0.04 | 2.055 | 0.053 | 5.08 | 12.0 |
| 9.6 | 4.55 | 4.26 | 4.37 | 0.09 | 0.41 | 0.42 | 0.59 | -0.06 | 2.099 | 0.113 | 10.95 | 12.7 |
| 9.7 | 4.64 | 4.26 | 4.44 | 0.15 | 0.65 | 0.55 | 0.78 | -0.07 | 2.114 | 0.156 | 15.31 | 13.0 |
| 9.8 | 4.72 | 4.37 | 4.38 | 0.17 | 0.89 | 0.79 | 0.96 | 0.07 | 2.129 | 0.207 | 20.57 | 13.4 |
| 9.9 | 4.52 | 4.12 | 4.31 | 0.24 | 1.20 | 1.36 | 0.96 | 0.11 | 2.097 | 0.280 | 28.05 | 13.3 |
| 10.0 | 4.41 | 3.94 | 4.30 | 0.13 | 1.16 | 1.08 | 1.10 | 0.23 | 2.072 | 0.268 | 27.21 | 12.8 |
| 10.1 | 4.69 | 3.95 | 4.41 | 0.18 | 1.23 | 1.23 | 1.25 | 0.43 | 2.106 | 0.293 | 30.01 | 13.5 |
| 10.2 | 4.78 | 3.88 | 4.50 | -0.15 | 1.65 | 1.36 | 1.50 | 0.45 | 2.124 | 0.354 | 36.55 | 14.1 |
| 10.3 | 4.61 | 3.87 | 3.93 | -0.37 | 2.06 | 1.08 | 2.00 | 0.45 | 2.075 | 0.412 | 43.01 | 13.9 |
| 10.4 | 4.44 | 4.04 | 3.96 | -0.52 | 2.09 | 1.21 | 1.65 | -0.09 | 2.074 | 0.398 | 41.90 | 13.6 |
| 10.5 | 4.40 | 4.14 | 3.90 | 0.12 | 2.35 | 1.61 | 1.76 | -0.02 | 2.086 | 0.457 | 48.62 | 14.3 |
| 10.6 | 4.08 | 4.12 | 3.88 | -0.08 | 3.09 | 1.70 | 1.67 | 0.35 | 2.073 | 0.520 | 55.84 | 14.8 |
| 10.7 | 3.51 | 3.97 | 3.98 | -0.35 | 2.07 | 1.73 | 1.51 | 0.27 | 2.004 | 0.442 | 47.89 | 13.2 |
| 10.8 | 3.81 | 4.02 | 4.19 | -0.33 | 2.26 | 1.60 | 1.72 | 0.19 | 2.052 | 0.453 | 49.64 | 13.9 |
| 10.9 | 3.74 | 4.27 | 4.29 | -0.44 | 2.44 | 1.92 | 1.68 | 0.01 | 2.082 | 0.484 | 53.46 | 14.5 |
| 11.0 | 3.82 | 3.93 | 4.38 | -0.47 | 2.51 | 2.30 | 2.48 | 0.12 | 2.093 | 0.581 | 64.76 | 15.5 |
| 11.1 | 3.82 | 3.73 | 4.18 | -0.41 | 2.51 | 2.12 | 2.32 | -0.09 | 2.056 | 0.564 | 63.43 | 14.8 |
| 11.2 | 3.58 | 3.81 | 4.00 | -0.51 | 2.62 | 2.14 | 2.73 | -0.17 | 2.042 | 0.610 | 69.29 | 15.2 |
| 11.3 | 3.42 | 3.86 | 3.97 | -0.34 | 3.21 | 2.37 | 2.91 | -0.18 | 2.055 | 0.689 | 78.88 | 16.2 |
| 11.4 | 3.14 | 3.82 | 3.49 | -0.21 | 2.87 | 2.41 | 2.92 | -0.18 | 1.989 | 0.687 | 79.41 | 15.5 |
| 11.5 | 2.89 | 3.57 | 3.18 | -0.31 | 2.68 | 2.59 | 2.79 | -0.03 | 1.924 | 0.698 | 81.34 | 14.9 |
| 11.6 | 3.01 | 3.69 | 3.33 | -0.52 | 2.45 | 2.60 | 2.61 | -0.24 | 1.943 | 0.656 | 77.16 | 14.5 |
| 11.7 | 3.29 | 3.71 | 3.50 | -0.37 | 2.62 | 3.07 | 2.60 | -0.34 | 1.995 | 0.693 | 82.14 | 15.5 |
| 11.8 | 3.02 | 3.03 | 3.46 | -0.27 | 2.75 | 2.97 | 2.90 | -0.44 | 1.930 | 0.745 | 89.07 | 15.5 |
| 11.9 | 2.99 | 3.04 | 3.18 | -0.11 | 2.75 | 2.78 | 2.96 | -0.38 | 1.904 | 0.743 | 89.61 | 15.2 |
| 12.0 | 3.15 | 3.10 | 3.12 | -0.20 | 2.82 | 2.79 | 2.98 | -0.32 | 1.918 | 0.747 | 90.80 | 15.4 |
| 12.1 | 2.90 | 3.05 | 3.02 | -0.22 | 3.26 | 2.86 | 3.05 | -0.36 | 1.906 | 0.802 | 98.32 | 16.1 |
| 12.2 | 2.71 | 3.36 | 3.10 | -0.09 | 3.19 | 3.00 | 3.11 | -0.48 | 1.925 | 0.806 | 99.66 | 16.4 |
| 12.3 | 2.91 | 3.20 | 3.00 | -0.06 | 2.99 | 3.44 | 3.28 | -0.52 | 1.933 | 0.837 | 104.37 | 16.9 |
| 12.4 | 2.81 | 3.26 | 3.14 | 0.04 | 3.10 | 3.29 | 3.33 | -0.36 | 1.941 | 0.836 | 105.01 | 16.9 |
| 12.5 | 2.61 | 2.87 | 2.69 | -0.12 | 3.20 | 3.92 | 3.28 | -0.44 | 1.889 | 0.919 | 116.40 | 17.7 |
| 12.6 | 2.52 | 2.61 | 2.75 | 0.12 | 3.14 | 4.01 | 3.52 | -0.41 | 1.877 | 0.947 | 120.99 | 18.1 |
| 12.7 | 2.52 | 1.96 | 2.50 | 0.16 | 3.41 | 3.94 | 3.38 | -0.47 | 1.815 | 0.985 | 126.74 | 18.5 |
| 12.8 | 2.24 | 1.97 | 2.45 | 0.07 | 3.83 | 3.88 | 3.65 | -0.32 | 1.818 | 1.041 | 135.07 | 19.5 |
| 12.9 | 2.04 | 1.71 | 2.25 | 0.11 | 3.33 | 4.01 | 3.72 | -0.51 | 1.760 | 1.047 | 136.95 | 19.2 |
| 13.0 | 1.87 | 1.38 | 2.15 | 0.21 | 3.56 | 3.78 | 3.91 | -0.38 | 1.727 | 1.086 | 143.15 | 19.9 |
| 13.1 | 1.99 | 1.00 | 2.01 | 0.14 | 3.42 | 3.45 | 3.68 | -0.41 | 1.667 | 1.055 | 140.06 | 19.2 |
| 13.2 | 1.72 | 0.86 | 1.83 | 0.49 | 3.47 | 3.18 | 3.74 | -0.41 | 1.617 | 1.071 | 143.24 | 19.5 |
| 13.3 | 1.82 | 1.09 | 1.60 | 0.58 | 3.75 | 3.10 | 3.78 | -0.26 | 1.636 | 1.083 | 146.01 | 19.7 |
| 13.4 | 1.30 | 0.90 | 1.48 | 0.36 | 3.47 | 2.92 | 3.89 | -0.11 | 1.560 | 1.099 | 149.28 | 19.7 |
| 13.5 | 1.16 | 1.11 | 1.17 | 0.39 | 3.49 | 2.94 | 3.86 | -0.21 | 1.543 | 1.111 | 152.02 | 19.9 |
| 13.6 | 1.04 | 0.89 | 1.13 | 0.39 | 3.40 | 3.34 | 4.07 | -0.08 | 1.543 | 1.168 | 160.94 | 21.2 |
| 13.7 | 1.08 | 0.85 | 0.90 | 0.36 | 3.66 | 2.98 | 4.14 | 0.09 | 1.526 | 1.177 | 163.45 | 21.4 |
| 13.8 | 0.69 | 0.60 | 0.54 | 0.24 | 3.39 | 2.92 | 3.91 | -0.10 | 1.426 | 1.195 | 167.11 | 21.9 |
| 13.9 | 0.56 | 0.59 | 0.15 | 0.20 | 3.37 | 2.82 | 3.58 | -0.06 | 1.363 | 1.195 | 168.37 | 22.2 |
| 14.0 | 0.47 | 0.53 | 0.14 | 0.37 | 2.99 | 2.66 | 3.18 | -0.06 | 1.293 | 1.137 | 161.40 | 21.2 |
| 14.1 | 0.41 | 0.63 | 0.07 | 0.30 | 2.89 | 2.37 | 3.05 | -0.01 | 1.258 | 1.101 | 157.36 | 20.3 |
| 14.2 | 0.26 | 0.52 | -0.11 | 0.11 | 2.84 | 2.60 | 2.79 | 0.07 | 1.220 | 1.126 | 162.02 | 21.4 |
| 14.3 | 0.29 | 0.56 | 0.21 | 0.11 | 2.74 | 2.60 | 2.63 | -0.04 | 1.232 | 1.079 | 156.41 | 19.9 |
| 14.4 | 0.28 | 0.35 | 0.16 | 0.24 | 2.74 | 2.50 | 2.70 | -0.19 | 1.209 | 1.095 | 159.78 | 20.4 |
| 14.5 | 0.06 | 0.17 | -0.11 | 0.23 | 2.58 | 2.38 | 2.70 | 0.00 | 1.139 | 1.121 | 164.69 | 21.9 |
| 14.6 | 0.02 | 0.30 | -0.03 | 0.34 | 2.46 | 2.36 | 2.50 | 0.01 | 1.127 | 1.083 | 160.19 | 21.1 |
| 14.7 | 0.09 | 0.17 | -0.23 | 0.26 | 2.21 | 2.17 | 2.36 | 0.08 | 1.062 | 1.058 | 157.57 | 21.1 |
| 14.8 | 0.00 | 0.10 | -0.16 | 0.26 | 2.20 | 2.00 | 2.11 | 0.08 | 1.020 | 1.030 | 154.54 | 20.9 |
| 14.9 | -0.05 | 0.20 | -0.25 | 0.22 | 2.27 | 1.98 | 2.10 | 0.17 | 1.021 | 1.037 | 156.63 | 21.2 |
| 15.0 | -0.10 | 0.07 | -0.14 | 0.14 | 1.94 | 1.83 | 1.91 | 0.05 | 0.958 | 0.988 | 150.23 | 20.4 |
| 15.1 | 0.00 | 0.03 | -0.06 | 0.18 | 1.85 | 1.75 | 1.76 | 0.09 | 0.942 | 0.948 | 145.03 | 19.5 |
| 15.2 | -0.04 | 0.06 | -0.17 | 0.20 | 1.77 | 1.63 | 1.81 | 0.09 | 0.918 | 0.945 | 145.59 | 19.9 |
| 15.3 | 0.00 | 0.02 | -0.21 | 0.23 | 1.68 | 1.48 | 1.55 | 0.16 | 0.869 | 0.904 | 140.17 | 19.9 |
| 15.4 | -0.06 | 0.14 | -0.04 | 0.15 | 1.61 | 1.40 | 1.49 | 0.12 | 0.870 | 0.861 | 134.46 | 18.1 |
| 15.5 | -0.04 | 0.11 | -0.04 | 0.18 | 1.51 | 1.41 | 1.51 | 0.16 | 0.862 | 0.856 | 134.42 | 18.3 |
| 15.6 | 0.00 | 0.19 | -0.02 | 0.12 | 1.38 | 1.28 | 1.44 | 0.21 | 0.844 | 0.810 | 128.07 | 17.1 |
| 15.7 | 0.11 | 0.21 | 0.01 | 0.10 | 1.26 | 1.24 | 1.36 | 0.22 | 0.838 | 0.768 | 122.17 | 15.8 |
| 15.8 | 0.17 | 0.24 | -0.02 | 0.06 | 1.20 | 1.18 | 1.22 | 0.22 | 0.817 | 0.733 | 117.33 | 15.1 |
| 15.9 | 0.25 | 0.24 | -0.01 | 0.00 | 1.20 | 1.16 | 1.16 | 0.18 | 0.821 | 0.715 | 115.29 | 14.3 |
| 16.0 | 0.24 | 0.24 | 0.11 | 0.00 | 1.21 | 1.05 | 1.08 | 0.18 | 0.814 | 0.683 | 110.73 | 13.4 |
| 16.1 | 0.25 | 0.27 | 0.10 | -0.04 | 1.17 | 0.97 | 1.09 | 0.12 | 0.806 | 0.667 | 108.83 | 13.0 |
| 16.2 | 0.32 | 0.40 | 0.14 | -0.01 | 1.11 | 0.91 | 0.97 | 0.12 | 0.814 | 0.612 | 100.54 | 11.3 |
| 16.3 | 0.25 | 0.38 | 0.19 | 0.00 | 1.10 | 0.90 | 0.90 | 0.14 | 0.801 | 0.606 | 100.04 | 11.4 |
| 16.4 | 0.35 | 0.43 | 0.27 | -0.05 | 1.03 | 0.82 | 0.85 | 0.13 | 0.812 | 0.556 | 92.47 | 9.6 |
| 16.5 | 0.39 | 0.52 | 0.36 | -0.06 | 1.04 | 0.79 | 0.82 | 0.09 | 0.837 | 0.530 | 88.56 | 8.4 |
| 16.6 | 0.26 | 0.53 | 0.33 | -0.06 | 1.03 | 0.82 | 0.81 | 0.07 | 0.818 | 0.543 | 91.42 | 9.2 |
| 16.7 | 0.30 | 0.55 | 0.37 | -0.06 | 0.86 | 0.75 | 0.71 | 0.06 | 0.801 | 0.485 | 82.05 | 8.1 |
| 16.8 | 0.41 | 0.62 | 0.49 | -0.04 | 0.82 | 0.71 | 0.68 | 0.04 | 0.836 | 0.442 | 75.19 | 6.3 |
| 16.9 | 0.44 | 0.69 | 0.55 | -0.03 | 0.79 | 0.71 | 0.68 | 0.04 | 0.860 | 0.423 | 72.48 | 5.6 |
| 17.0 | 0.48 | 0.72 | 0.60 | -0.04 | 0.75 | 0.70 | 0.68 | 0.03 | 0.874 | 0.405 | 69.77 | 5.0 |
| 17.1 | 0.54 | 0.74 | 0.64 | -0.01 | 0.71 | 0.69 | 0.66 | 0.04 | 0.890 | 0.386 | 66.93 | 4.4 |
| 17.2 | 0.60 | 0.83 | 0.70 | -0.03 | 0.71 | 0.71 | 0.70 | 0.04 | 0.926 | 0.381 | 66.45 | 4.0 |
| 17.3 | 0.60 | 0.81 | 0.73 | -0.04 | 0.70 | 0.74 | 0.69 | 0.04 | 0.928 | 0.384 | 67.26 | 4.0 |
| 17.4 | 0.65 | 0.81 | 0.74 | -0.04 | 0.64 | 0.72 | 0.71 | 0.03 | 0.935 | 0.369 | 65.08 | 3.7 |
| 17.5 | 0.72 | 0.81 | 0.76 | -0.04 | 0.65 | 0.74 | 0.70 | 0.02 | 0.948 | 0.369 | 65.38 | 3.5 |
| 17.6 | 0.75 | 0.81 | 0.78 | -0.04 | 0.66 | 0.68 | 0.69 | 0.01 | 0.950 | 0.355 | 63.41 | 3.3 |
| 17.7 | 0.78 | 0.85 | 0.81 | -0.03 | 0.62 | 0.65 | 0.69 | -0.01 | 0.963 | 0.339 | 60.75 | 2.9 |
| 17.8 | 0.85 | 0.90 | 0.81 | -0.01 | 0.62 | 0.65 | 0.68 | -0.01 | 0.981 | 0.332 | 59.83 | 2.7 |
| 17.9 | 0.88 | 0.92 | 0.83 | 0.00 | 0.66 | 0.64 | 0.65 | 0.00 | 0.992 | 0.329 | 59.63 | 2.7 |
| 18.0 | 0.87 | 0.94 | 0.87 | 0.00 | 0.67 | 0.64 | 0.64 | 0.01 | 1.000 | 0.325 | 59.35 | 2.6 |
| 18.1 | 0.89 | 0.96 | 0.91 | -0.01 | 0.66 | 0.63 | 0.65 | 0.00 | 1.011 | 0.318 | 58.36 | 2.5 |
| 18.2 | 0.91 | 0.98 | 0.91 | -0.01 | 0.65 | 0.60 | 0.64 | 0.00 | 1.017 | 0.311 | 57.37 | 2.3 |
| 18.3 | 0.92 | 1.03 | 0.94 | 0.00 | 0.65 | 0.60 | 0.63 | 0.00 | 1.026 | 0.305 | 56.64 | 2.3 |
| 18.4 | 0.94 | 1.06 | 0.98 | -0.01 | 0.61 | 0.60 | 0.62 | 0.00 | 1.039 | 0.294 | 54.88 | 2.1 |
| 18.5 | 1.00 | 1.10 | 1.03 | -0.01 | 0.58 | 0.60 | 0.62 | 0.00 | 1.060 | 0.285 | 53.47 | 2.0 |
| 18.6 | 1.06 | 1.13 | 1.05 | -0.01 | 0.60 | 0.62 | 0.64 | -0.01 | 1.078 | 0.287 | 54.15 | 2.0 |
| 18.7 | 1.10 | 1.16 | 1.08 | -0.01 | 0.60 | 0.62 | 0.62 | -0.01 | 1.093 | 0.281 | 53.31 | 2.0 |
| 18.8 | 1.14 | 1.19 | 1.13 | 0.00 | 0.66 | 0.66 | 0.67 | -0.02 | 1.114 | 0.297 | 56.63 | 2.2 |
| 18.9 | 1.15 | 1.18 | 1.13 | 0.01 | 0.66 | 0.68 | 0.69 | -0.01 | 1.116 | 0.303 | 58.13 | 2.3 |
| 19.0 | 1.19 | 1.18 | 1.15 | 0.02 | 0.67 | 0.66 | 0.71 | -0.02 | 1.123 | 0.304 | 58.45 | 2.3 |
| 19.1 | 1.22 | 1.24 | 1.14 | 0.01 | 0.73 | 0.66 | 0.73 | -0.02 | 1.139 | 0.310 | 59.94 | 2.5 |
| 19.5 | 1.21 | 1.26 | 1.20 | 0.06 | 0.84 | 0.75 | 0.77 | 0.01 | 1.158 | 0.341 | 67.35 | 3.0 |
| 20.0 | 1.23 | 1.35 | 1.21 | 0.01 | 0.83 | 0.85 | 0.88 | -0.02 | 1.180 | 0.361 | 73.14 | 3.3 |
| 20.5 | 1.20 | 1.26 | 1.22 | 0.06 | 0.92 | 0.89 | 0.88 | 0.04 | 1.173 | 0.383 | 79.56 | 3.6 |
| 21.0 | 1.23 | 1.26 | 1.30 | 0.02 | 0.93 | 0.86 | 0.93 | 0.08 | 1.187 | 0.382 | 81.20 | 3.7 |
| 21.5 | 1.19 | 1.29 | 1.21 | -0.01 | 0.91 | 0.84 | 0.95 | 0.04 | 1.174 | 0.383 | 83.57 | 3.7 |
| 22.0 | 1.23 | 1.32 | 1.18 | -0.03 | 0.97 | 0.93 | 0.97 | 0.07 | 1.185 | 0.404 | 89.99 | 4.0 |
| 22.5 | 1.21 | 1.31 | 1.21 | -0.06 | 0.95 | 0.98 | 0.99 | 0.05 | 1.188 | 0.410 | 93.41 | 4.1 |
| 23.0 | 1.30 | 1.34 | 1.18 | -0.08 | 1.00 | 0.95 | 0.95 | -0.04 | 1.198 | 0.404 | 94.08 | 4.1 |
| 23.5 | 1.41 | 1.50 | 1.50 | 0.00 | 0.99 | 0.98 | 1.02 | -0.07 | 1.273 | 0.390 | 92.92 | 4.3 |
| 24.0 | 1.10 | 1.27 | 1.06 | 0.01 | 1.14 | 1.09 | 1.20 | -0.01 | 1.176 | 0.486 | 118.21 | 5.4 |
| 24.5 | 2.29 | 2.48 | 2.46 | 0.11 | 1.38 | 1.49 | 1.45 | 0.18 | 1.614 | 0.446 | 110.73 | 8.2 |
| 25.0 | 0.98 | 1.55 | 0.63 | -0.25 | 1.46 | 1.57 | 1.26 | 0.02 | 1.191 | 0.601 | 152.27 | 8.5 |

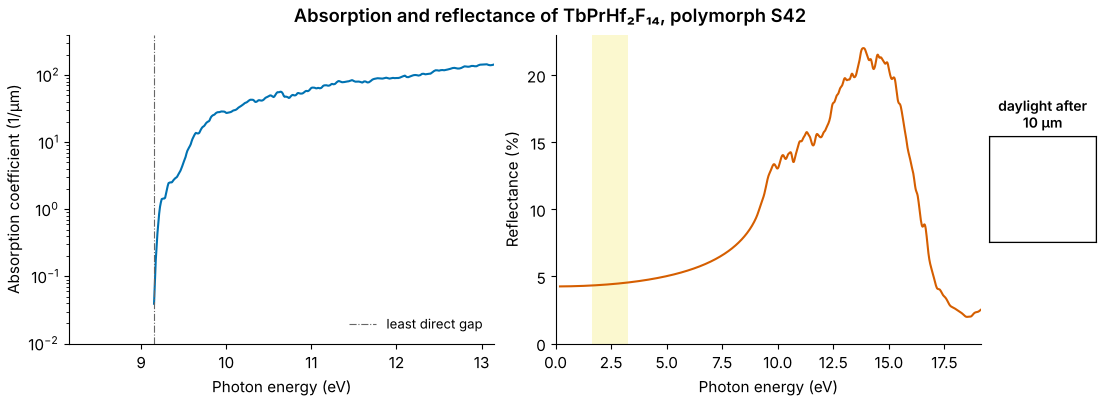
The absorption coefficient of the mean permittivity (left), and the reflectance face on as a mean over polarisations, smoothed by 0.05 eV (middle), moved up by 1.55 eV to HSE06's gap. Yellow marks the visible range. The square is the colour of daylight after 10 µm of the crystal, with no loss to reflection.

Daylight that has passed 10 µm of the crystal has the CIELAB coordinates L* 100, a* 0, b* 0, which is colourless. With no shift it has L* 100, a* 0, b* 0, which is colourless. Daylight and the eye are the CIE's standards, D65 and the observer of 1931.

These are the most prominent peaks of the mean ε₂ between bands below 19 eV, after smoothing by 0.1 eV. The shares are those of the transitions within 0.25 eV of each, by the shells on which they start and end.

| Energy (eV) | ε₂ | Largest shares |
| --- | --- | --- |
| 12.92 | 3.69 | F p → Hf d 26%, F p → Tb d 24% and F p → Pr d 22% |

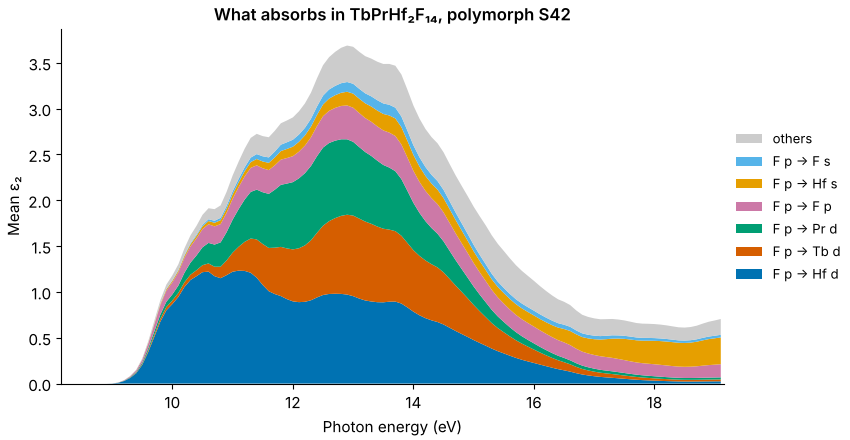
The mean ε₂, moved up by 1.55 eV to HSE06's gap, smoothed by 0.1 eV and split by the shells on which its transitions start and end. The shares are those at the coarser mesh's points, by the states' weights in the atoms' spheres.

#### Energy loss and films

A fast electron loses energy in proportion to −Im(1/ε), which peaks at a plasmon, where ε₁ passes through zero. A peak at which ε₁ stays far from zero comes from transitions between bands, and the main plasmon can lie above the range shown. Local fields, which are left out, move such peaks, and transitions above 30 eV count here only by their static part.

A free-standing film of thickness d passes the share |(1 − r²) e^(iδ) / (1 − r² e^(2iδ))|² of the light, with r = (√ε − 1)/(√ε + 1) and δ = 2π √ε d/λ. The table gives it in %, for the mean permittivity.

| Wavelength (nm) | 50 nm | 200 nm | 1000 nm |
| --- | --- | --- | --- |
| 193 | 94.6 | 82.0 | 96.2 |
| 248 | 84.4 | 82.1 | 88.5 |
| 355 | 83.8 | 90.4 | 88.8 |
| 405 | 85.4 | 83.5 | 84.9 |
| 486 | 88.0 | 90.6 | 88.3 |
| 589 | 90.8 | 99.7 | 94.2 |
| 656 | 92.2 | 99.1 | 87.1 |
| 1064 | 96.6 | 84.9 | 96.8 |
| 1550 | 98.3 | 85.8 | 99.7 |
| 2500 | 99.3 | 91.8 | 93.2 |

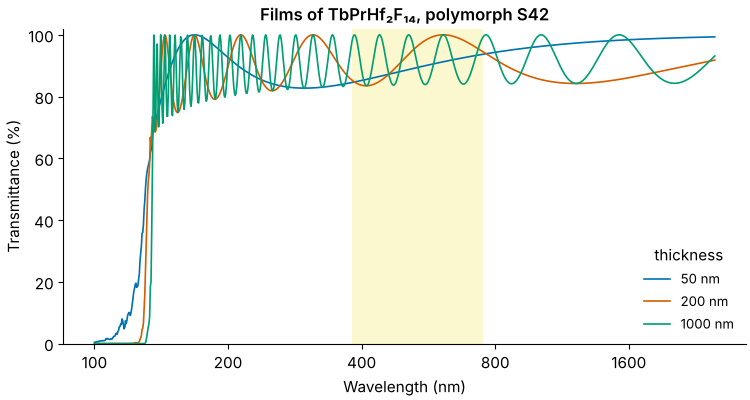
The transmittance of free-standing films of fine grains, with their interference fringes, moved up by 1.55 eV to HSE06's gap. Yellow marks the visible range.

#### Refractive index

Under the gap the principal indices are the roots of the tensor's eigenvalues, and the birefringence is the greatest less the least. The lattice's part, which lowers the index in the infrared, is left out.

| Wavelength (nm) | Least | Middle | Greatest | Mean | Birefringence |
| --- | --- | --- | --- | --- | --- |
| 193 | 1.612 | 1.630 | 1.642 | 1.628 | 0.030 |
| 248 | 1.564 | 1.579 | 1.591 | 1.578 | 0.027 |
| 355 | 1.533 | 1.547 | 1.558 | 1.546 | 0.025 |
| 405 | 1.527 | 1.540 | 1.551 | 1.540 | 0.024 |
| 486 | 1.521 | 1.534 | 1.545 | 1.533 | 0.024 |
| 589 | 1.517 | 1.530 | 1.540 | 1.529 | 0.023 |
| 656 | 1.515 | 1.528 | 1.538 | 1.527 | 0.023 |
| 1064 | 1.511 | 1.523 | 1.534 | 1.523 | 0.023 |
| 1550 | 1.509 | 1.522 | 1.532 | 1.521 | 0.023 |
| 2500 | 1.509 | 1.521 | 1.531 | 1.520 | 0.023 |
| 5000 | 1.508 | 1.521 | 1.531 | 1.520 | 0.023 |

The Abbe number is (n₅₈₉ − 1)/(n₄₈₆ − n₆₅₆) = 0.5289/0.00616 = 86. Infrared phonons and excitons, which are missing, would both lower it.

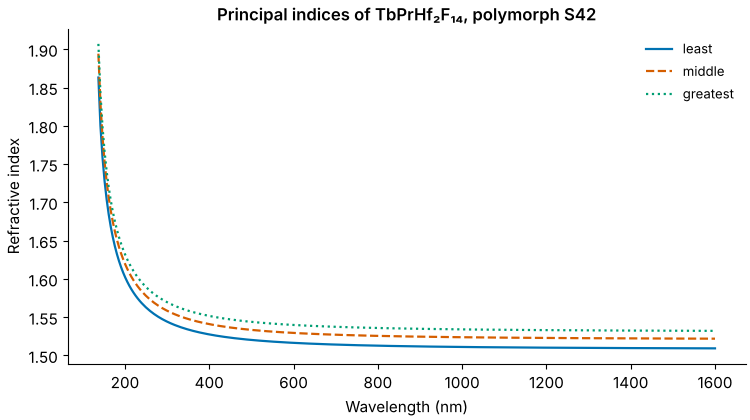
The three principal refractive indices where the crystal doesn't absorb by direct transitions, moved up by 1.55 eV to HSE06's gap. The lattice's part is left out.

Up to 6.86 eV the mean permittivity fits Sellmeier's form n² = 1.4314 + 0.8791 λ²/(λ² − 0.01040), with λ in µm, and misses by 1.9e-04 as a root mean square. From it come the group index, n − λ dn/dλ, and the dispersion of the group velocity, λ³/(2πc²) d²n/dλ². The lattice's part, which turns the dispersion negative in the infrared, is left out.

| Wavelength (nm) | Index | Group index | Dispersion (fs²/mm) |
| --- | --- | --- | --- |
| 193 | 1.628 | 1.919 | 434 |
| 248 | 1.578 | 1.714 | 224 |
| 355 | 1.546 | 1.602 | 117 |
| 405 | 1.539 | 1.581 | 96 |
| 486 | 1.533 | 1.561 | 75 |
| 589 | 1.529 | 1.547 | 59 |
| 656 | 1.527 | 1.542 | 52 |
| 1064 | 1.523 | 1.528 | 31 |
| 1550 | 1.521 | 1.524 | 21 |
| 2500 | 1.520 | 1.521 | 13 |

#### Excitons

The band structure's run gave the edges' curvatures along x, y and z, as inverse masses in units of the free electron's: 0.055, 0.215, 0.092 for holes and 0.357, 0.042, 0.199 for electrons. Their means are 0.121 and 0.199, so the reduced mass is μ = 1/(0.121 + 0.199) = 3.125. With the electronic permittivity ε = 2.31, the hydrogen model binds an exciton by 13.606 eV × μ/ε² = 7966 meV, at a radius of 0.529 Å × ε/μ = 0.4 Å. That radius is under 8 Å, the least at which the model is trusted here, so the number only says that the exciton is tightly bound.

#### Error bars

Each value was found again from the coarser mesh's spectrum, and with the gap raised by its own error bar. Its error bar is the root of the sum of the two changes' squares. That covers the sampling of the Brillouin zone alone. The last column has each value with r²SCAN+rVV10's own gap, and so shows how much it hangs on the functional. Neither covers excitons, local fields or the lattice's motion.

|  | Finer mesh | Coarser mesh | Gap raised by its error bar | ± | With no shift |
| --- | --- | --- | --- | --- | --- |
| Mean electronic permittivity after the shift | 2.310 | 2.308 | 2.308 | 0.003 | 2.454 |
| Least principal permittivity | 2.274 | 2.272 | 2.272 | 0.003 | 2.413 |
| Greatest principal permittivity | 2.344 | 2.342 | 2.341 | 0.003 | 2.493 |
| Mean index at 589 nm | 1.5289 | 1.5283 | 1.5281 | 0.0010 | 1.5796 |
| Birefringence at 589 nm without local fields | 0.0234 | 0.0234 | 0.0233 | 0.0001 | 0.0264 |
| Abbe number | 85.9 | 85.9 | 86.3 | 0.4 | 64.3 |
| Energy at which absorption first reaches 1 per µm (eV) | 9.217 | 9.231 | 9.245 | 0.031 | 7.675 |
| Absorption 0.5 eV above the least direct gap (1/µm) | 13.63 | 14.06 | 14.01 | 0.58 | 11.74 |
| Absorption 1 eV above the least direct gap (1/µm) | 33.24 | 32.00 | 33.01 | 1.26 | 27.66 |
| Reflectance at 589 nm (%) | 4.37 | 4.37 | 4.36 | 0.01 | 5.05 |

The error bar of HSE06's gaps is the 0.0273 eV between its two meshes, and covers the mesh alone.

#### Limits

The shift rests on HSE06. Another hybrid can give another gap, which the error bars don't cover.

The exciton's radius is too small for the hydrogen model, so its binding is only a rough size.

Local fields differ between the axes, so they can change the birefringence by far more than its error bar here. A self-consistent response to a field includes them, and this spectrum doesn't.

Further known sources of error: the limited number of empty bands.

## Carrier masses and polarons of TbPrHf2F14 (S42)

The bands are VASP's, in r²SCAN, with a Hubbard U where the polymorph has one.

The values are those of state S42, which stands for the polymorph.

### The bands

The cell, in Å, is the one relaxed in r²SCAN+rVV10, with 36 atoms. Tensors below are in its Cartesian frame, directions in square brackets are the nearest short multiples of its vectors, within 8°, and k-points are fractions of its reciprocal vectors.

```
    0.0000    -4.6985     0.0000
   -9.9644     2.3492    -0.0451
   -1.7189     2.3492    -9.8508
```

The density was found in r²SCAN without spin–orbit coupling, in VASP, with plane waves to 500 eV on a 6×6×6 mesh. rVV10, which serves the forces, is left out.

VASP printed these iterations, with the energy, its change and the residuals:

```
       N       E                     dE             d eps       ncg     rms          rms(c)
DAV:   1    -0.553150752534E+03   -0.55315E+03   -0.11270E+01 31800   0.137E+01    0.756E+01
DAV:   2    -0.552857104166E+03    0.29365E+00   -0.13414E+00 35380   0.614E+00    0.480E+01
DAV:   3    -0.552859846546E+03   -0.27424E-02   -0.38509E-01 34900   0.239E+00    0.178E+00
DAV:   4    -0.552842026049E+03    0.17820E-01   -0.13002E-01 35350   0.195E+00    0.989E-01
DAV:   5    -0.552841074856E+03    0.95119E-03   -0.97902E-03 34870   0.467E-01    0.101E+00
DAV:   6    -0.552841146050E+03   -0.71194E-04   -0.59882E-04 33410   0.140E-01    0.507E-02
DAV:   7    -0.552841120771E+03    0.25279E-04   -0.47506E-05 18250   0.385E-02    0.211E-02
DAV:   8    -0.552841117036E+03    0.37348E-05   -0.19497E-05 17000   0.339E-02
   1 F= -.55284112E+03 E0= -.55284112E+03  d E =-.204649E-20
```

Transport needs the bands' slopes within a few kT of each edge, which a uniform mesh smooths over where a valley is narrow. So the levels were found on a 10×10×10 mesh. No band bends sharply enough near an edge to need a finer spacing there. The mesh has 282 distinct k-points. 33 valence and 11 conduction bands come within 1.2 eV of the edges, and BoltzTraP2 fitted each by a Fourier series that reaches 182 Å in real space.

These are the levels in eV that VASP returned at the 160 k-points that come nearest to either edge, with the nearest first. V1 is the highest valence level and C1 the lowest conduction level.

| k | V3 | V2 | V1 | C1 | C2 | C3 |
| --- | --- | --- | --- | --- | --- | --- |
| (0, 0.5, 0.5) | −0.4972 | −0.4598 | −0.4547 | 7.1425 | 7.2973 | 7.3194 |
| (0, 0.4, 0.4) | −0.4972 | −0.4598 | −0.4552 | 7.1486 | 7.3037 | 7.3245 |
| (0, 0.4, 0.5) | −0.4969 | −0.4617 | −0.4554 | 7.1492 | 7.2992 | 7.3249 |
| (0, 0.5, 0.4) | −0.4955 | −0.4612 | −0.4556 | 7.1460 | 7.2960 | 7.3247 |
| (0, 0.3, 0.4) | −0.4975 | −0.4616 | −0.4559 | 7.1642 | 7.3135 | 7.3333 |
| (0, 0.3, 0.3) | −0.4950 | −0.4604 | −0.4565 | 7.1661 | 7.3194 | 7.3352 |
| (0, 0.4, 0.3) | −0.4940 | −0.4616 | −0.4565 | 7.1547 | 7.3038 | 7.3337 |
| (0, 0.4, −0.4) | −0.4930 | −0.4659 | −0.4574 | 7.1564 | 7.2936 | 7.3336 |
| (0, 0.3, 0.5) | −0.4957 | −0.4662 | −0.4575 | 7.1685 | 7.3063 | 7.3360 |
| (0, 0.2, 0.3) | −0.4946 | −0.4621 | −0.4576 | 7.1886 | 7.3288 | 7.3440 |
| (0, 0.5, 0.3) | −0.4913 | −0.4656 | −0.4579 | 7.1557 | 7.2921 | 7.3388 |
| (0, 0.3, 0.2) | −0.4890 | −0.4640 | −0.4580 | 7.1735 | 7.3170 | 7.3463 |
| (0, 0.2, 0.2) | −0.4881 | −0.4625 | −0.4583 | 7.1917 | 7.3372 | 7.3409 |
| (0, 0.2, 0.4) | −0.4968 | −0.4661 | −0.4584 | 7.1908 | 7.3199 | 7.3469 |
| (0, 0.4, 0.2) | −0.4890 | −0.4669 | −0.4587 | 7.1658 | 7.2986 | 7.3505 |
| (0.1, 0, 0) | −0.4982 | −0.4905 | −0.4596 | 7.2215 | 7.3162 | 7.3775 |
| (0, 0.1, 0.2) | −0.4870 | −0.4636 | −0.4597 | 7.2170 | 7.3250 | 7.3579 |
| (0, 0.1, 0.3) | −0.4931 | −0.4657 | −0.4599 | 7.2188 | 7.3175 | 7.3629 |
| (0.1, 0, −0.1) | −0.4970 | −0.4930 | −0.4600 | 7.2253 | 7.3130 | 7.3778 |
| (0.1, 0.4, 0.4) | −0.5129 | −0.4764 | −0.4669 | 7.1480 | 7.3140 | 7.3256 |
| (0, 0.3, 0.1) | −0.4822 | −0.4699 | −0.4603 | 7.1846 | 7.3080 | 7.3625 |
| (0, 0.3, −0.4) | −0.4905 | −0.4717 | −0.4603 | 7.1783 | 7.2988 | 7.3440 |
| (0, 0.4, −0.3) | −0.4872 | −0.4712 | −0.4603 | 7.1684 | 7.2874 | 7.3492 |
| (0, 0.2, 0.1) | −0.4801 | −0.4674 | −0.4605 | 7.1990 | 7.3273 | 7.3543 |
| (0, 0.5, 0.2) | −0.4866 | −0.4710 | −0.4606 | 7.1691 | 7.2855 | 7.3583 |
| (0, 0.2, 0.5) | −0.4943 | −0.4712 | −0.4611 | 7.1979 | 7.3132 | 7.3475 |
| (0, 0.1, 0.1) | −0.4788 | −0.4654 | −0.4614 | 7.2192 | 7.3271 | 7.3569 |
| (0, 0.4, 0.1) | −0.4851 | −0.4720 | −0.4614 | 7.1790 | 7.2896 | 7.3697 |
| (0, 0, 0.2) | −0.4856 | −0.4661 | −0.4616 | 7.2408 | 7.3059 | 7.3678 |
| (0.1, 0, 0.1) | −0.5039 | −0.4863 | −0.4618 | 7.2220 | 7.3131 | 7.3788 |
| (0, 0.1, 0.4) | −0.4953 | −0.4701 | −0.4621 | 7.2244 | 7.3094 | 7.3669 |
| (0.1, 0.4, 0.5) | −0.5121 | −0.4778 | −0.4672 | 7.1501 | 7.3128 | 7.3266 |
| (0.1, 0.1, 0) | −0.4995 | −0.4879 | −0.4623 | 7.2096 | 7.3204 | 7.3655 |
| (0.1, 0, −0.2) | −0.5028 | −0.4899 | −0.4625 | 7.2331 | 7.3046 | 7.3789 |
| (0, 0, 0.1) | −0.4782 | −0.4657 | −0.4626 | 7.2357 | 7.3132 | 7.3652 |
| (0, 0.4, −0.2) | −0.4822 | −0.4759 | −0.4628 | 7.1818 | 7.2809 | 7.3678 |
| (0, 0.5, 0.1) | −0.4852 | −0.4740 | −0.4628 | 7.1818 | 7.2780 | 7.3773 |
| (0.1, 0.1, −0.1) | −0.4975 | −0.4931 | −0.4628 | 7.2190 | 7.3115 | 7.3686 |
| (0, 0.2, 0) | −0.4743 | −0.4727 | −0.4631 | 7.2088 | 7.3154 | 7.3648 |
| (0, 0.3, 0) | −0.4783 | −0.4741 | −0.4631 | 7.1960 | 7.2968 | 7.3759 |
| (0, 0, 0.3) | −0.4915 | −0.4688 | −0.4632 | 7.2483 | 7.2963 | 7.3727 |
| (0, 0.3, −0.3) | −0.4848 | −0.4756 | −0.4632 | 7.1906 | 7.2911 | 7.3569 |
| (0, 0.4, 0) | −0.4838 | −0.4741 | −0.4635 | 7.1893 | 7.2806 | 7.3832 |
| (0.1, 0.1, 0.1) | −0.5036 | −0.4827 | −0.4635 | 7.2034 | 7.3227 | 7.3645 |
| (0, 0.1, 0) | −0.4735 | −0.4688 | −0.4636 | 7.2249 | 7.3212 | 7.3604 |
| (0, 0, 0) | −0.4731 | −0.4671 | −0.4637 | 7.2339 | 7.3160 | 7.3646 |
| (0, 0.5, 0) | −0.4868 | −0.4740 | −0.4637 | 7.1874 | 7.2743 | 7.3858 |
| (0, 0.4, −0.1) | −0.4817 | −0.4758 | −0.4640 | 7.1906 | 7.2772 | 7.3822 |
| (0, 0.2, −0.4) | −0.4906 | −0.4745 | −0.4642 | 7.2085 | 7.3060 | 7.3499 |
| (0, 0.1, −0.1) | −0.4781 | −0.4677 | −0.4643 | 7.2334 | 7.3111 | 7.3624 |
| (0, 0.3, −0.1) | −0.4785 | −0.4753 | −0.4647 | 7.2031 | 7.2879 | 7.3789 |
| (0, 0.3, −0.2) | −0.4808 | −0.4763 | −0.4648 | 7.2009 | 7.2861 | 7.3706 |
| (0, 0.1, −0.2) | −0.4848 | −0.4684 | −0.4649 | 7.2422 | 7.3007 | 7.3618 |
| (0, 0.2, −0.1) | −0.4784 | −0.4711 | −0.4650 | 7.2183 | 7.3040 | 7.3677 |
| (0.1, 0.1, −0.2) | −0.5010 | −0.4929 | −0.4653 | 7.2289 | 7.3013 | 7.3697 |
| (0.1, 0.4, 0.3) | −0.5100 | −0.4773 | −0.4682 | 7.1532 | 7.3162 | 7.3268 |
| (0, 0.1, 0.5) | −0.4947 | −0.4732 | −0.4657 | 7.2330 | 7.3025 | 7.3667 |
| (0.1, 0, 0.2) | −0.5104 | −0.4841 | −0.4660 | 7.2269 | 7.3052 | 7.3827 |
| (0.1, 0.1, 0.2) | −0.5100 | −0.4797 | −0.4662 | 7.2016 | 7.3176 | 7.3683 |
| (0, 0.2, −0.2) | −0.4833 | −0.4714 | −0.4663 | 7.2228 | 7.2972 | 7.3633 |
| (0, 0.2, −0.3) | −0.4873 | −0.4734 | −0.4664 | 7.2186 | 7.2988 | 7.3561 |
| (0, 0, 0.4) | −0.4944 | −0.4711 | −0.4666 | 7.2562 | 7.2869 | 7.3793 |
| (0.1, 0.2, 0) | −0.5008 | −0.4862 | −0.4668 | 7.1985 | 7.3122 | 7.3617 |
| (0.1, 0.2, 0.1) | −0.5029 | −0.4807 | −0.4670 | 7.1874 | 7.3220 | 7.3531 |
| (0, 0.1, −0.3) | −0.4900 | −0.4698 | −0.4673 | 7.2465 | 7.2948 | 7.3613 |
| (0.1, 0.2, −0.1) | −0.4999 | −0.4915 | −0.4673 | 7.2100 | 7.3001 | 7.3684 |
| (0.1, 0, −0.3) | −0.5088 | −0.4881 | −0.4674 | 7.2433 | 7.2934 | 7.3814 |
| (0.1, 0.2, 0.2) | −0.5082 | −0.4765 | −0.4679 | 7.1798 | 7.3218 | 7.3517 |
| (0, 0.1, −0.4) | −0.4932 | −0.4720 | −0.4683 | 7.2421 | 7.2968 | 7.3634 |
| (0.1, 0.3, 0.4) | −0.5142 | −0.4767 | −0.4685 | 7.1587 | 7.3116 | 7.3395 |
| (0.1, 0.3, 0.3) | −0.5118 | −0.4749 | −0.4688 | 7.1596 | 7.3160 | 7.3381 |
| (0.1, 0.4, −0.4) | −0.5086 | −0.4814 | −0.4689 | 7.1589 | 7.3093 | 7.3334 |
| (0.1, 0.2, −0.2) | −0.4995 | −0.4945 | −0.4690 | 7.2161 | 7.2935 | 7.3688 |
| (0.1, 0.3, 0.5) | −0.5122 | −0.4809 | −0.4693 | 7.1644 | 7.3101 | 7.3401 |
| (0.1, 0.1, −0.3) | −0.5063 | −0.4912 | −0.4696 | 7.2338 | 7.2958 | 7.3693 |
| (0.1, 0.3, 0.2) | −0.5066 | −0.4768 | −0.4696 | 7.1668 | 7.3184 | 7.3397 |
| (0, 0, 0.5) | −0.4954 | −0.4709 | −0.4697 | 7.2603 | 7.2822 | 7.3827 |
| (0.1, 0.2, 0.3) | −0.5139 | −0.4755 | −0.4698 | 7.1774 | 7.3153 | 7.3556 |
| (0.1, 0.4, 0.2) | −0.5056 | −0.4804 | −0.4704 | 7.1645 | 7.3082 | 7.3399 |
| (0.1, 0.1, 0.3) | −0.5152 | −0.4794 | −0.4705 | 7.2043 | 7.3104 | 7.3734 |
| (0.1, 0.3, 0.1) | −0.5029 | −0.4811 | −0.4707 | 7.1789 | 7.3091 | 7.3520 |
| (0.1, 0.3, −0.4) | −0.5076 | −0.4862 | −0.4707 | 7.1756 | 7.3057 | 7.3460 |
| (0.1, 0.2, 0.4) | −0.5155 | −0.4789 | −0.4711 | 7.1807 | 7.3112 | 7.3570 |
| (0.1, 0.2, −0.3) | −0.5032 | −0.4929 | −0.4712 | 7.2118 | 7.2969 | 7.3637 |
| (0.1, 0.4, −0.3) | −0.5044 | −0.4856 | −0.4713 | 7.1728 | 7.2988 | 7.3486 |
| (0.1, 0.3, 0) | −0.5033 | −0.4856 | −0.4716 | 7.1929 | 7.2953 | 7.3658 |
| (0.1, 0.3, −0.3) | −0.5027 | −0.4907 | −0.4717 | 7.1898 | 7.2954 | 7.3585 |
| (0.1, 0, 0.3) | −0.5148 | −0.4837 | −0.4718 | 7.2352 | 7.2954 | 7.3889 |
| (0.1, 0.3, −0.1) | −0.5030 | −0.4895 | −0.4719 | 7.2030 | 7.2848 | 7.3731 |
| (0.1, 0.3, −0.2) | −0.5008 | −0.4923 | −0.4721 | 7.2015 | 7.2854 | 7.3699 |
| (0.1, 0.2, 0.5) | −0.5127 | −0.4845 | −0.4722 | 7.1891 | 7.3092 | 7.3560 |
| (0.1, 0.2, −0.4) | −0.5078 | −0.4895 | −0.4722 | 7.2007 | 7.3048 | 7.3576 |
| (0.1, 0.4, 0.1) | −0.5038 | −0.4840 | −0.4731 | 7.1796 | 7.2945 | 7.3574 |
| (0.1, 0, −0.4) | −0.5131 | −0.4869 | −0.4732 | 7.2527 | 7.2829 | 7.3867 |
| (0.1, 0.1, −0.4) | −0.5104 | −0.4892 | −0.4734 | 7.2299 | 7.2973 | 7.3701 |
| (0.1, 0.4, −0.2) | −0.5031 | −0.4882 | −0.4736 | 7.1881 | 7.2854 | 7.3653 |
| (0.1, 0.1, 0.4) | −0.5162 | −0.4821 | −0.4742 | 7.2112 | 7.3050 | 7.3758 |
| (0.1, 0.4, 0) | −0.5060 | −0.4858 | −0.4748 | 7.1935 | 7.2812 | 7.3716 |
| (0.2, −0.1, −0.1) | −0.5492 | −0.5346 | −0.4749 | 7.2090 | 7.3173 | 7.4137 |
| (0.1, 0.4, −0.1) | −0.5059 | −0.4874 | −0.4750 | 7.1976 | 7.2769 | 7.3750 |
| (0.1, 0.1, 0.5) | −0.5138 | −0.4861 | −0.4754 | 7.2207 | 7.3012 | 7.3736 |
| (0.2, 0.4, 0.4) | −0.5504 | −0.5236 | −0.4968 | 7.1644 | 7.3059 | 7.3840 |
| (0.2, −0.1, 0) | −0.5515 | −0.5326 | −0.4770 | 7.2119 | 7.3141 | 7.4096 |
| (0.1, 0, 0.4) | −0.5162 | −0.4839 | −0.4771 | 7.2453 | 7.2861 | 7.3946 |
| (0.2, 0, −0.1) | −0.5501 | −0.5331 | −0.4773 | 7.2088 | 7.3158 | 7.3965 |
| (0.1, 0, 0.5) | −0.5155 | −0.4851 | −0.4778 | 7.2538 | 7.2798 | 7.3934 |
| (0.2, 0, −0.2) | −0.5501 | −0.5342 | −0.4789 | 7.2170 | 7.3097 | 7.3967 |
| (0.2, 0, 0) | −0.5527 | −0.5292 | −0.4794 | 7.2054 | 7.3155 | 7.3972 |
| (0.2, 0.4, 0.3) | −0.5489 | −0.5234 | −0.4976 | 7.1678 | 7.3090 | 7.3774 |
| (0.2, 0.3, 0.3) | −0.5516 | −0.5197 | −0.4988 | 7.1691 | 7.3059 | 7.3837 |
| (0.2, 0.3, 0.4) | −0.5522 | −0.5222 | −0.4976 | 7.1698 | 7.3056 | 7.3873 |
| (0.2, −0.1, 0.1) | −0.5559 | −0.5284 | −0.4827 | 7.2201 | 7.3056 | 7.4054 |
| (0.2, 0.1, −0.1) | −0.5509 | −0.5302 | −0.4835 | 7.2095 | 7.3089 | 7.3817 |
| (0.2, 0, −0.3) | −0.5532 | −0.5311 | −0.4841 | 7.2278 | 7.3005 | 7.3973 |
| (0.2, 0.1, −0.2) | −0.5494 | −0.5336 | −0.4847 | 7.2206 | 7.3001 | 7.3848 |
| (0.2, 0, 0.1) | −0.5570 | −0.5244 | −0.4850 | 7.2075 | 7.3092 | 7.3992 |
| (0.2, 0.1, 0) | −0.5522 | −0.5250 | −0.4855 | 7.2000 | 7.3137 | 7.3813 |
| (0.2, 0.3, 0.2) | −0.5488 | −0.5175 | −0.5010 | 7.1749 | 7.3106 | 7.3719 |
| (0.2, 0.1, −0.3) | −0.5502 | −0.5324 | −0.4884 | 7.2275 | 7.2955 | 7.3872 |
| (0.2, 0.3, 0.5) | −0.5498 | −0.5244 | −0.4975 | 7.1767 | 7.3104 | 7.3784 |
| (0.2, 0.4, 0.2) | −0.5463 | −0.5229 | −0.4999 | 7.1778 | 7.3134 | 7.3655 |
| (0.2, 0.1, 0.1) | −0.5549 | −0.5200 | −0.4902 | 7.1951 | 7.3108 | 7.3865 |
| (0.2, −0.1, 0.2) | −0.5595 | −0.5241 | −0.4907 | 7.2324 | 7.2941 | 7.4044 |
| (0.2, 0, −0.4) | −0.5567 | −0.5265 | −0.4912 | 7.2374 | 7.2921 | 7.3991 |
| (0.2, 0, 0.2) | −0.5607 | −0.5203 | −0.4924 | 7.2147 | 7.3002 | 7.4024 |
| (0.2, 0.2, −0.1) | −0.5514 | −0.5269 | −0.4926 | 7.2130 | 7.2949 | 7.3769 |
| (0.2, 0.2, 0.3) | −0.5565 | −0.5159 | −0.5005 | 7.1805 | 7.3032 | 7.3937 |
| (0.2, 0.2, −0.2) | −0.5493 | −0.5309 | −0.4929 | 7.2228 | 7.2869 | 7.3811 |
| (0.2, 0.2, 0.2) | −0.5537 | −0.5144 | −0.5000 | 7.1811 | 7.3071 | 7.3836 |
| (0.2, 0.1, −0.4) | −0.5530 | −0.5282 | −0.4934 | 7.2253 | 7.2980 | 7.3897 |
| (0.2, 0.2, 0) | −0.5504 | −0.5216 | −0.4943 | 7.1988 | 7.3070 | 7.3717 |
| (0.2, 0.2, −0.3) | −0.5475 | −0.5317 | −0.4943 | 7.2188 | 7.2937 | 7.3803 |
| (0.2, 0.1, 0.2) | −0.5589 | −0.5164 | −0.4961 | 7.1955 | 7.3042 | 7.3948 |
| (0.2, 0.2, −0.4) | −0.5493 | −0.5284 | −0.4961 | 7.2066 | 7.3055 | 7.3789 |
| (0.2, 0.2, 0.4) | −0.5559 | −0.5197 | −0.4996 | 7.1852 | 7.3041 | 7.3956 |
| (0.2, 0.2, 0.1) | −0.5508 | −0.5168 | −0.4974 | 7.1874 | 7.3112 | 7.3735 |
| (0.2, 0.2, 0.5) | −0.5528 | −0.5240 | −0.4978 | 7.1943 | 7.3080 | 7.3864 |
| (0.2, 0.1, 0.5) | −0.5562 | −0.5228 | −0.4980 | 7.2175 | 7.3004 | 7.3968 |
| (0.2, 0, 0.5) | −0.5596 | −0.5211 | −0.4983 | 7.2407 | 7.2873 | 7.4046 |
| (0.2, 0.3, −0.4) | −0.5466 | −0.5266 | −0.4983 | 7.1892 | 7.3116 | 7.3688 |
| (0.2, −0.1, 0.3) | −0.5616 | −0.5191 | −0.4985 | 7.2465 | 7.2817 | 7.4080 |
| (0.2, 0.3, 0.1) | −0.5473 | −0.5170 | −0.5027 | 7.1867 | 7.3099 | 7.3650 |
| (0.2, 0.3, −0.3) | −0.5460 | −0.5278 | −0.4995 | 7.2055 | 7.2975 | 7.3729 |
| (0.2, 0, 0.3) | −0.5619 | −0.5168 | −0.4997 | 7.2253 | 7.2922 | 7.4073 |
| (0.2, 0.1, 0.3) | −0.5605 | −0.5151 | −0.5008 | 7.2005 | 7.2997 | 7.4027 |
| (0.2, 0.3, −0.2) | −0.5500 | −0.5264 | −0.5008 | 7.2205 | 7.2793 | 7.3804 |
| (0.2, 0.1, 0.4) | −0.5592 | −0.5178 | −0.5014 | 7.2084 | 7.2993 | 7.4049 |
| (0.2, 0.3, −0.1) | −0.5530 | −0.5233 | −0.5019 | 7.2194 | 7.2787 | 7.3796 |
| (0.2, 0, 0.4) | −0.5613 | −0.5166 | −0.5026 | 7.2355 | 7.2876 | 7.4112 |
| (0.2, 0.3, 0) | −0.5495 | −0.5194 | −0.5028 | 7.2032 | 7.2955 | 7.3711 |
| (0.2, −0.1, 0.4) | −0.5622 | −0.5159 | −0.5028 | 7.2556 | 7.2735 | 7.4137 |
| (0.2, 0.4, 0.1) | −0.5460 | −0.5221 | −0.5029 | 7.1934 | 7.3045 | 7.3657 |
| (0.2, 0.4, 0) | −0.5500 | −0.5212 | −0.5057 | 7.2121 | 7.2838 | 7.3764 |
| (0.2, 0.4, −0.1) | −0.5547 | −0.5207 | −0.5068 | 7.2237 | 7.2707 | 7.3822 |
| (0.3, −0.2, −0.1) | −0.6072 | −0.5808 | −0.5081 | 7.2079 | 7.3259 | 7.4152 |
| (0.3, −0.2, −0.2) | −0.6087 | −0.5795 | −0.5086 | 7.2060 | 7.3255 | 7.4170 |
| (0.3, −0.2, 0) | −0.6077 | −0.5771 | −0.5115 | 7.2155 | 7.3217 | 7.4084 |
| (0.3, 0, −0.2) | −0.6064 | −0.5799 | −0.5120 | 7.2143 | 7.3217 | 7.4026 |
| (0.3, −0.2, −0.3) | −0.6109 | −0.5744 | −0.5131 | 7.2103 | 7.3203 | 7.4118 |
| (0.3, 0, −0.3) | −0.6041 | −0.5786 | −0.5137 | 7.2233 | 7.3176 | 7.4014 |

BoltzTraP2 returned −0.4547 eV for the valence band's top and 7.1425 eV for the conduction band's bottom. Their difference is a gap of 7.597 eV, against 7.601 eV in the run that relaxed the cell, which had rVV10 and other settings. The gap is left as it is, with no hybrid's correction.

A series can swing between its points, so 24 further k-points beside the edges were calculated and kept out of the fit:

| k | V1 calculated | V1 fitted | C1 calculated | C1 fitted |
| --- | --- | --- | --- | --- |
| (0.003, 0.293, 0.396) | −0.4561 | −0.4560 | 7.1655 | 7.1654 |
| (−0.016, 0.295, 0.411) | −0.4566 | −0.4566 | 7.1672 | 7.1673 |
| (−0.01, 0.319, 0.372) | −0.4560 | −0.4559 | 7.1614 | 7.1614 |
| (−0.041, 0.335, 0.423) | −0.4582 | −0.4582 | 7.1616 | 7.1615 |
| (0.003, 0.393, 0.396) | −0.4553 | −0.4552 | 7.1493 | 7.1492 |
| (−0.016, 0.395, 0.411) | −0.4555 | −0.4555 | 7.1500 | 7.1499 |
| (−0.01, 0.419, 0.372) | −0.4557 | −0.4557 | 7.1490 | 7.1490 |
| (−0.041, 0.435, 0.423) | −0.4574 | −0.4573 | 7.1479 | 7.1479 |
| (0.003, 0.393, 0.496) | −0.4554 | −0.4555 | 7.1499 | 7.1498 |
| (−0.016, 0.395, −0.489) | −0.4559 | −0.4560 | 7.1513 | 7.1512 |
| (−0.01, 0.419, 0.472) | −0.4550 | −0.4551 | 7.1467 | 7.1467 |
| (−0.041, 0.435, −0.477) | −0.4575 | −0.4574 | 7.1480 | 7.1480 |
| (0.003, 0.493, 0.396) | −0.4556 | −0.4556 | 7.1460 | 7.1460 |
| (−0.016, 0.495, 0.411) | −0.4558 | −0.4557 | 7.1455 | 7.1455 |
| (−0.01, −0.481, 0.372) | −0.4566 | −0.4566 | 7.1496 | 7.1495 |
| (−0.041, −0.465, 0.423) | −0.4577 | −0.4578 | 7.1472 | 7.1472 |
| (0.003, 0.493, 0.496) | −0.4547 | −0.4547 | 7.1425 | 7.1425 |
| (−0.016, 0.495, −0.489) | −0.4551 | −0.4550 | 7.1427 | 7.1427 |
| (−0.01, −0.481, 0.472) | −0.4551 | −0.4550 | 7.1432 | 7.1433 |
| (−0.041, −0.465, −0.477) | −0.4568 | −0.4568 | 7.1432 | 7.1432 |
| (0.103, 0.393, 0.396) | −0.4676 | −0.4676 | 7.1486 | 7.1486 |
| (0.084, 0.395, 0.411) | −0.4635 | −0.4636 | 7.1474 | 7.1474 |
| (0.09, 0.419, 0.372) | −0.4650 | −0.4650 | 7.1479 | 7.1478 |
| (0.059, 0.435, 0.423) | −0.4591 | −0.4591 | 7.1447 | 7.1447 |

Over all the bands, weighted by how near each level is to its edge, the root mean square miss is 0.2 meV. The series doesn't overshoot the calculated edges.

### Valleys and band edges

A valley is a minimum of a band's distance from the gap. Minima with a barrier of under 15 meV between them count as one valley, which is placed at a point of symmetry if it holds one, and its depth is that of its lowest point. These lie within 0.3 eV of their edge. Copies are those that symmetry makes, less any that are joined in that way, and more copies or bands hold more carriers at the same energy.

| Carriers | k | Depth (eV) | Copies | Bands |
| --- | --- | --- | --- | --- |
| holes | (0, 0.5, 0.5) | 0.000 | 1 | 2 |
| holes | (0, 0, 0) | 0.018 | 1 | 1 |
| holes | (0, 0, 0) | 0.039 | 1 | 1 |
| holes | (0.214, 0.393, 0.393) | 0.163 | 2 | 1 |
| holes | (0, 0, 0.5) | 0.226 | 1 | 1 |
| holes | (0, 0, 0.5) | 0.269 | 1 | 1 |
| holes | (0, 0.5, 0.5) | 0.294 | 1 | 1 |
| electrons | (0, 0.5, 0.5) | 0.000 | 1 | 1 |
| electrons | (0, 0.5, 0) | 0.127 | 1 | 1 |
| electrons | (0, 0, 0.5) | 0.131 | 1 | 1 |
| electrons | (0, 0.5, 0.5) | 0.176 | 1 | 1 |
| electrons | (0, 0, 0) | 0.265 | 1 | 1 |

The highest valence band is 0.11 eV wide among the calculated points, and the lowest conduction band 0.14 eV.

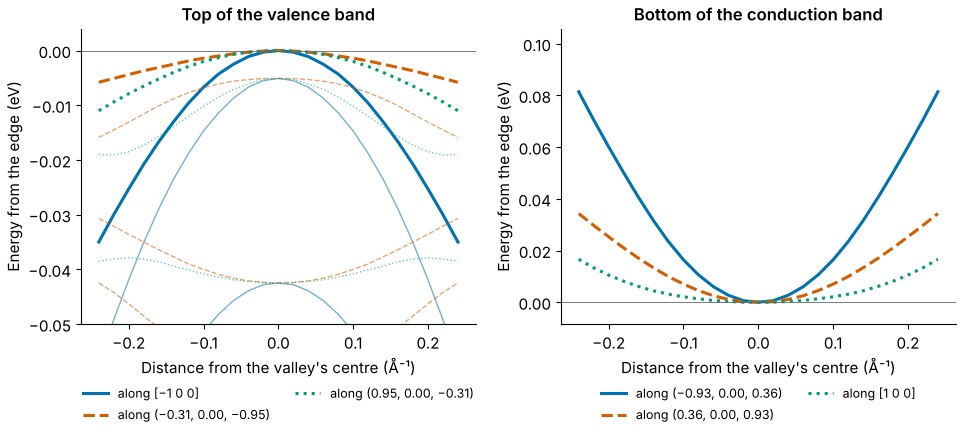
The interpolated bands of TbPrHf2F14 (S42) near each edge, in r²SCAN, along the three principal axes of that side's conductivity. Thick lines are the band at the edge, and thin ones any of the next three that come into view. The two panels have their own scales.

The band at the holes' edge, in eV from that edge, through k = (0, 0.5, 0.5):

| Distance (Å⁻¹) | Along [−1 0 0] | Along (−0.31, 0.00, −0.95) | Along (0.95, 0.00, −0.31) |
| --- | --- | --- | --- |
| −0.24 | −0.0350 | −0.0058 | −0.0110 |
| −0.22 | −0.0300 | −0.0051 | −0.0094 |
| −0.20 | −0.0253 | −0.0044 | −0.0079 |
| −0.18 | −0.0208 | −0.0037 | −0.0065 |
| −0.16 | −0.0167 | −0.0031 | −0.0052 |
| −0.14 | −0.0130 | −0.0025 | −0.0040 |
| −0.12 | −0.0096 | −0.0019 | −0.0029 |
| −0.10 | −0.0067 | −0.0014 | −0.0020 |
| −0.08 | −0.0043 | −0.0010 | −0.0013 |
| −0.06 | −0.0025 | −0.0006 | −0.0007 |
| −0.04 | −0.0011 | −0.0003 | −0.0003 |
| −0.02 | −0.0003 | −0.0001 | −0.0001 |
| 0.00 | 0.0000 | 0.0000 | 0.0000 |
| 0.02 | −0.0003 | −0.0001 | −0.0001 |
| 0.04 | −0.0011 | −0.0003 | −0.0003 |
| 0.06 | −0.0025 | −0.0006 | −0.0007 |
| 0.08 | −0.0043 | −0.0010 | −0.0013 |
| 0.10 | −0.0067 | −0.0014 | −0.0020 |
| 0.12 | −0.0096 | −0.0019 | −0.0029 |
| 0.14 | −0.0130 | −0.0025 | −0.0040 |
| 0.16 | −0.0167 | −0.0031 | −0.0052 |
| 0.18 | −0.0208 | −0.0037 | −0.0065 |
| 0.20 | −0.0253 | −0.0044 | −0.0079 |
| 0.22 | −0.0300 | −0.0051 | −0.0094 |
| 0.24 | −0.0350 | −0.0058 | −0.0110 |

Its rise is its mean move away from the gap at ±0.04 Å⁻¹, and a parabola has m/mₑ = 3.81 eV Å² × k² over that rise. These masses are the fitted series' at this one point, and the next section's average over all the warm carriers.

| Along | Rise (meV) | Mass (mₑ) |
| --- | --- | --- |
| [−1 0 0] | 1.10 | 5.5 |
| (−0.31, 0.00, −0.95) | 0.30 | 20 |
| (0.95, 0.00, −0.31) | 0.30 | 20 |

The band at the electrons' edge, in eV from that edge, through k = (0, 0.5, 0.5):

| Distance (Å⁻¹) | Along (−0.93, 0.00, 0.36) | Along (0.36, 0.00, 0.93) | Along [1 0 0] |
| --- | --- | --- | --- |
| −0.24 | 0.0814 | 0.0343 | 0.0166 |
| −0.22 | 0.0705 | 0.0297 | 0.0133 |
| −0.20 | 0.0601 | 0.0253 | 0.0105 |
| −0.18 | 0.0501 | 0.0210 | 0.0081 |
| −0.16 | 0.0405 | 0.0170 | 0.0061 |
| −0.14 | 0.0315 | 0.0133 | 0.0044 |
| −0.12 | 0.0234 | 0.0099 | 0.0031 |
| −0.10 | 0.0164 | 0.0070 | 0.0021 |
| −0.08 | 0.0106 | 0.0045 | 0.0013 |
| −0.06 | 0.0060 | 0.0025 | 0.0007 |
| −0.04 | 0.0027 | 0.0011 | 0.0003 |
| −0.02 | 0.0006 | 0.0002 | 0.0000 |
| 0.00 | 0.0000 | 0.0000 | 0.0000 |
| 0.02 | 0.0006 | 0.0002 | 0.0000 |
| 0.04 | 0.0027 | 0.0011 | 0.0003 |
| 0.06 | 0.0060 | 0.0025 | 0.0007 |
| 0.08 | 0.0106 | 0.0045 | 0.0013 |
| 0.10 | 0.0164 | 0.0070 | 0.0021 |
| 0.12 | 0.0234 | 0.0099 | 0.0031 |
| 0.14 | 0.0315 | 0.0133 | 0.0044 |
| 0.16 | 0.0405 | 0.0170 | 0.0061 |
| 0.18 | 0.0501 | 0.0210 | 0.0081 |
| 0.20 | 0.0601 | 0.0253 | 0.0105 |
| 0.22 | 0.0705 | 0.0297 | 0.0133 |
| 0.24 | 0.0814 | 0.0343 | 0.0166 |

Its rises and masses are found in the same way.

| Along | Rise (meV) | Mass (mₑ) |
| --- | --- | --- |
| (−0.93, 0.00, 0.36) | 2.70 | 2.3 |
| (0.36, 0.00, 0.93) | 1.10 | 5.5 |
| [1 0 0] | 0.30 | 20 |

### Effective masses

The mass that counts for conduction averages over every valley and band that the carriers occupy. With one time τ between collisions, σ = ne²τ/m, so the calculated σ/τ and n give the tensor 1/m without any knowledge of τ.

For holes at 300 K, BoltzTraP2 returned these densities and conductivities, with σ/τ in 10¹⁶ S/(m s):

| Fermi level into the band (eV) | Holes per cm³ | xx | xy | xz | yy | yz | zz |
| --- | --- | --- | --- | --- | --- | --- | --- |
| −0.310 | 1.30×10¹⁶ | 0.0004 | 0.0000 | 0.0000 | 0.0056 | 0.0000 | 0.0005 |
| −0.290 | 2.82×10¹⁶ | 0.0008 | 0.0000 | 0.0001 | 0.0122 | 0.0000 | 0.0011 |
| −0.270 | 6.12×10¹⁶ | 0.0018 | 0.0000 | 0.0002 | 0.0265 | 0.0000 | 0.0024 |
| −0.250 | 1.33×10¹⁷ | 0.0040 | 0.0000 | 0.0005 | 0.0574 | 0.0000 | 0.0052 |
| −0.230 | 2.88×10¹⁷ | 0.0087 | 0.0000 | 0.0010 | 0.1243 | 0.0000 | 0.0114 |
| −0.210 | 6.24×10¹⁷ | 0.0188 | 0.0000 | 0.0022 | 0.2695 | 0.0000 | 0.0246 |
| −0.190 | 1.35×10¹⁸ | 0.0407 | 0.0000 | 0.0047 | 0.5840 | 0.0000 | 0.0534 |
| −0.170 | 2.93×10¹⁸ | 0.0882 | 0.0000 | 0.0101 | 1.2654 | 0.0000 | 0.1157 |
| −0.150 | 6.35×10¹⁸ | 0.1910 | 0.0000 | 0.0220 | 2.7409 | 0.0000 | 0.2506 |
| −0.130 | 1.37×10¹⁹ | 0.4130 | 0.0000 | 0.0480 | 5.9315 | 0.0000 | 0.5419 |
| −0.110 | 2.97×10¹⁹ | 0.8909 | −0.0001 | 0.1051 | 12.8117 | −0.0001 | 1.1687 |
| −0.090 | 6.38×10¹⁹ | 1.9108 | −0.0002 | 0.2324 | 27.5593 | −0.0002 | 2.5061 |

Between those rows, the 1.0×10¹⁷ holes per cm³ of a net doping of 10¹⁷ have this σ/τ, in the same unit:

```
    0.003009     0.000000     0.000346
    0.000000     0.043205     0.000000
    0.000346     0.000000     0.003950
```

Dividing by ne²/mₑ = 0.2818, also in that unit, gives 1/m in 1/mₑ:

```
    0.01068     0.00000     0.00123
    0.00000     0.15332     0.00000
    0.00123     0.00000     0.01402
```

Its principal masses are 6.5 along [−1 0 0], over 30 along (0.31, 0.00, 0.95) and over 30 along (0.95, 0.00, −0.31). The conductivity mass of grains side by side is their harmonic mean, 16.9 mₑ. The Fermi level lies 0.257 eV from the edge, inside the gap, where one parabolic band of free electrons would hold 1.19×10¹⁵ per cm³. The density-of-states mass is therefore (1.00×10¹⁷/1.19×10¹⁵)^(2/3) = 19.1 mₑ.

With four different tenths of the k-points left out of the fit, though never the two at the edges, the conductivity mass is 16.86, 16.86, 16.85 and 16.85. Its largest change, 0.0079 mₑ, is taken as the error from the sampling.

For electrons at 300 K, BoltzTraP2 returned these densities and conductivities, with σ/τ in 10¹⁶ S/(m s):

| Fermi level into the band (eV) | Electrons per cm³ | xx | xy | xz | yy | yz | zz |
| --- | --- | --- | --- | --- | --- | --- | --- |
| −0.270 | 1.27×10¹⁶ | 0.0072 | 0.0000 | −0.0018 | 0.0024 | 0.0000 | 0.0034 |
| −0.250 | 2.74×10¹⁶ | 0.0157 | 0.0000 | −0.0038 | 0.0051 | 0.0000 | 0.0075 |
| −0.230 | 5.95×10¹⁶ | 0.0341 | 0.0000 | −0.0083 | 0.0111 | 0.0000 | 0.0162 |
| −0.210 | 1.29×10¹⁷ | 0.0738 | 0.0000 | −0.0179 | 0.0241 | 0.0000 | 0.0351 |
| −0.190 | 2.80×10¹⁷ | 0.1600 | 0.0000 | −0.0388 | 0.0522 | 0.0000 | 0.0761 |
| −0.170 | 6.06×10¹⁷ | 0.3468 | 0.0000 | −0.0842 | 0.1131 | 0.0000 | 0.1648 |
| −0.150 | 1.31×10¹⁸ | 0.7512 | 0.0000 | −0.1823 | 0.2451 | 0.0000 | 0.3570 |
| −0.130 | 2.84×10¹⁸ | 1.6255 | 0.0000 | −0.3946 | 0.5305 | 0.0000 | 0.7725 |
| −0.110 | 6.15×10¹⁸ | 3.5108 | −0.0001 | −0.8524 | 1.1467 | 0.0001 | 1.6680 |
| −0.090 | 1.33×10¹⁹ | 7.5510 | −0.0002 | −1.8341 | 2.4704 | 0.0001 | 3.5856 |
| −0.070 | 2.84×10¹⁹ | 16.0981 | −0.0005 | −3.9135 | 5.2854 | 0.0002 | 7.6349 |
| −0.050 | 6.03×10¹⁹ | 33.7048 | −0.0010 | −8.2087 | 11.1475 | 0.0005 | 15.9456 |

Between those rows, the 1.0×10¹⁷ electrons per cm³ of a net doping of 10¹⁷ have this σ/τ, in the same unit:

```
    0.057256    -0.000002    -0.013898
   -0.000002     0.018672     0.000001
   -0.013898     0.000001     0.027216
```

Dividing by ne²/mₑ = 0.2818, also in that unit, gives 1/m in 1/mₑ:

```
    0.20318    -0.00001    -0.04932
   -0.00001     0.06626     0.00000
   -0.04932     0.00000     0.09658
```

Its principal masses are 4.5 along (0.93, 0.00, −0.36), 13 along (0.36, 0.00, 0.93) and 15 along [−1 0 0]. The conductivity mass of grains side by side is their harmonic mean, 8.20 mₑ. The Fermi level lies 0.217 eV from the edge, inside the gap, where one parabolic band of free electrons would hold 5.77×10¹⁵ per cm³. The density-of-states mass is therefore (1.00×10¹⁷/5.77×10¹⁵)^(2/3) = 6.70 mₑ.

With four different tenths of the k-points left out of the fit, though never the two at the edges, the conductivity mass is 8.206, 8.205, 8.197 and 8.195. Its largest change, 0.010 mₑ, is taken as the error from the sampling. BoltzTraP2's four fits and sums, for both carriers, took 55 s on 4 CPUs (Intel Xeon @ 2.80GHz).

Hotter carriers reach further from the edge, where a band is no longer a parabola and other valleys begin:

| Carriers | T (K) | Lightest | Middle | Heaviest | Conductivity mass | Density-of-states mass |
| --- | --- | --- | --- | --- | --- | --- |
| holes | 300 | 6.52 | over 30 | over 30 | 16.9 | 19.1 |
| holes | 600 | 8.72 | over 30 | over 30 | 22.8 | 15.7 |
| holes | 900 | 12.0 | over 30 | over 30 | over 30 | 14.0 |
| electrons | 300 | 4.49 | 12.9 | 15.1 | 8.20 | 6.70 |
| electrons | 600 | 9.72 | 26.8 | 27.0 | 16.9 | 7.24 |
| electrons | 900 | 17.0 | over 30 | over 30 | 28.0 | 7.39 |

### Polarons

A carrier in a polar crystal polarises the ions round it, and drags that cloud along. The coupling comes from the gap between the electronic permittivity ε∞ and the static one ε₀, which were calculated with the infrared response:

```
    2.552     0.000    -0.036
    0.000     2.498     0.000
   -0.036     0.000     2.551
```

```
    9.118     0.000    -1.419
    0.000    10.492     0.000
   -1.419     0.000    10.019
```

For long waves along x, y and z the longitudinal modes are the zeros of ε(ω), and each contributes a part of 1/ε∞ − 1/ε₀, here divided by three for the mean over the directions. The strongest are:

| Wave along | Energy (meV) | Frequency (THz) | Part of 1/ε∞ − 1/ε₀ |
| --- | --- | --- | --- |
| y | 71.3 | 17.23 | 0.0448 |
| z | 76.9 | 18.59 | 0.0241 |
| y | 34.6 | 8.37 | 0.0167 |
| z | 65.6 | 15.85 | 0.0165 |
| x | 78.0 | 18.86 | 0.0143 |
| x | 78.0 | 18.85 | 0.0140 |
| x | 73.4 | 17.75 | 0.0130 |
| x | 67.3 | 16.26 | 0.0122 |
| z | 74.5 | 18.02 | 0.0121 |
| z | 38.8 | 9.38 | 0.0095 |
| y | 45.9 | 11.10 | 0.0062 |
| y | 31.6 | 7.65 | 0.0054 |
| z | 22.1 | 5.33 | 0.0046 |
| z | 8.2 | 1.98 | 0.0044 |
| y | 58.6 | 14.17 | 0.0043 |
| z | 42.0 | 10.16 | 0.0041 |
| x | 36.0 | 8.69 | 0.0038 |
| y | 69.1 | 16.70 | 0.0034 |
| x | 71.4 | 17.27 | 0.0033 |
| x | 25.7 | 6.21 | 0.0033 |
| x | 44.0 | 10.63 | 0.0031 |
| x | 29.1 | 7.04 | 0.0027 |
| z | 71.3 | 17.23 | 0.0024 |
| x | 41.9 | 10.14 | 0.0021 |
| y | 44.6 | 10.79 | 0.0021 |
| z | 31.3 | 7.57 | 0.0021 |
| z | 43.8 | 10.59 | 0.0020 |
| x | 33.3 | 8.06 | 0.0019 |
| z | 55.4 | 13.38 | 0.0019 |
| x | 18.6 | 4.51 | 0.0019 |

All of them add up to 0.2931. They are replaced by the one phonon that a slow carrier would absorb as often, which is 44.9 meV at 300 K.

For holes, with their conductivity mass at 300 K, Fröhlich's coupling is α = (1/ε∞ − 1/ε₀) √(m Ry/ħω) = 0.2931 × √(16.9 × 13.606/0.0449) = 20.95. Feynman's model ties the carrier by a spring to a second particle that stands for the cloud, and chooses its two frequencies v and w, in units of ω, to make the energy least. At 0 K they are 60.31 and 1.04, which binds the polaron by 2220 meV. At 300 K the free energy is least for 63.16 and 1.17. The length √(ħ/mω) is 3.2 Å, so the radius is 3.2 × √(3v/(2(v² − w²))) = 0.49 Å. That is under 5 Å, no more than a few bonds, so the continuum fails: its binding isn't to be believed, and its mass and mobility aren't given. Such a carrier is likely to trap itself on one site and move by hopping.

For electrons, with their conductivity mass at 300 K, Fröhlich's coupling is α = (1/ε∞ − 1/ε₀) √(m Ry/ħω) = 0.2931 × √(8.20 × 13.606/0.0449) = 14.61. Feynman's model ties the carrier by a spring to a second particle that stands for the cloud, and chooses its two frequencies v and w, in units of ω, to make the energy least. At 0 K they are 28.44 and 1.08, which binds the polaron by 1140 meV. At 300 K the free energy is least for 31.46 and 1.35. The length √(ħ/mω) is 4.6 Å, so the radius is 4.6 × √(3v/(2(v² − w²))) = 0.99 Å. That is under 5 Å, no more than a few bonds, so the continuum fails: its binding isn't to be believed, and its mass and mobility aren't given. Such a carrier is likely to trap itself on one site and move by hopping.

| Carriers | T (K) | Phonon (meV) | α | v | w | Radius (Å) |
| --- | --- | --- | --- | --- | --- | --- |
| holes | 300 | 44.9 | 20.95 | 63.16 | 1.17 | 0.49 |
| holes | 600 | 46.9 | 20.50 | 62.34 | 1.78 | 0.48 |
| holes | 900 | 47.1 | 20.45 | 63.95 | 2.88 | 0.47 |
| electrons | 300 | 44.9 | 14.61 | 31.46 | 1.35 | 0.99 |
| electrons | 600 | 46.9 | 14.30 | 32.31 | 2.47 | 0.96 |
| electrons | 900 | 47.1 | 14.26 | 34.63 | 4.30 | 0.93 |

The model takes one round, parabolic band, with its mass at 300 K in every row, and one phonon, and leaves out the short-range pull of the lattice, which can trap a carrier even where the radius is large.

### The undoped crystal, and its dopants

A band holds carriers as N = 2(m kT/2πħ²)^(3/2) levels at its edge would, with m the density-of-states mass above. Heat then excites nᵢ = √(N_c N_v) exp(−E_g/2kT) of each kind. The gap is 7.597 eV, as these bands have it, with no hybrid's correction, which may make nᵢ too high, and is kept at its value for atoms at rest.

| T (K) | N_c (per cm³) | N_v (per cm³) | E_g/2kT | nᵢ (per cm³) | Fermi level above the valence top (eV) |
| --- | --- | --- | --- | --- | --- |
| 300 | 4.35×10²⁰ | 2.10×10²¹ | 146.94 | 1.47×10⁻⁴³ | 3.819 |
| 600 | 1.38×10²¹ | 4.43×10²¹ | 73.47 | 3.07×10⁻¹¹ | 3.829 |
| 900 | 2.62×10²¹ | 6.81×10²¹ | 48.98 | 2.26 | 3.836 |

A singly charged acceptor that kept the band's shape would hold one of its holes as a hydrogen atom does. With the mean static permittivity of 9.876, it is bound by 13.606 eV × 16.9/9.876² = 2350 meV, at a radius of 0.529 Å × 9.876/16.9 = 0.31 Å. That is under 5 Å, too small for this picture, so the real level depends on the dopant and is likely to be deep.

A singly charged donor that kept the band's shape would hold one of its electrons as a hydrogen atom does. With the mean static permittivity of 9.876, it is bound by 13.606 eV × 8.20/9.876² = 1140 meV, at a radius of 0.529 Å × 9.876/8.20 = 0.64 Å. That is under 5 Å, too small for this picture, so the real level depends on the dopant and is likely to be deep.

### Limits

A mass's error bar is its largest change when a tenth of the k-points is left out of the fit. That covers the sampling alone, and not the functional or the model. Two of the holes' bands meet within 0.1 eV of the edge. The series rounds such a crossing, which can move the mass by more than its error bar. Spin–orbit coupling is left out of S42, though heavy elements make up much of a band edge in the run that relaxed the cell, so that side's mass is uncertain. The 4f electrons are held in the core, so their levels and moments, which may trap or scatter carriers, are left out. No Boltzmann mobility is given for holes. The holes' conductivity mass is over 3 electron masses, so they would go only about an atomic spacing between collisions, and band transport doesn't describe them. No Boltzmann mobility is given for electrons. The electrons' conductivity mass is over 3 electron masses, so they would go only about an atomic spacing between collisions, and band transport doesn't describe them. Whether the crystal can be doped is a question for its defects.

## The gap against temperature of TbPrHf2F14 in polymorph S42

Structure: S42 (C2), 36 atoms

Atoms move even at 0 K, and that moves the band edges. The shift is found here by freezing the motion. In a supercell every phonon is given its root mean square amplitude at a temperature, with a random sign, and DFT gives the levels of that one arrangement. Each pattern of signs is calculated forward and reversed, which cancels every term that is odd in the displacements, and several patterns show how much is left of the cross terms between modes. The same signs serve at every temperature. Freezing the atoms is sound between levels that lie far more than a phonon's energy apart, and is rough for closer ones.

The levels are from VASP with r²SCAN+rVV10 at a cutoff of 500 eV. The density is summed at the one wave vector (¼, ¼, ¼) of the supercell, which can split degenerate levels a little, and the wave vectors of the band edges are added with no weight. The weighted point alone sets the Fermi level, so the occupations that VASP prints at the others mean nothing, and the edges are found by counting bands. Only differences from the same supercell at rest are used. A single edge's shift is measured from the cell's mean electrostatic potential, and only the gap's is free of that reference.

### The supercells and their phonons

A displaced supercell samples only the phonons whose waves fit it, so it should be wide in every direction. Among the multiples of the cell of its size, the roundest was taken, and a smaller one to show how much the size matters.

| Supercell | Atoms | Rows, in the cell's vectors | Lengths (Å) | Volume (Å³) |
| --- | --- | --- | --- | --- |
| Main | 108 | 1 −1 0; 2 1 0; −1 0 1 | 12.21, 12.21, 12.23 | 1382 |
| Small | 36 | 1 0 0; 0 1 0; 0 0 1 | 4.70, 10.24, 10.27 | 461 |

The phonons come from PET-MAD, a potential learned from r²SCAN, which is the one meant here unless another is named, by displacements of 0.02 Å at DFT's lattice. Its atoms were first relaxed, and moved by at most 0.146 Å. The modes are then laid on DFT's own positions. The main supercell has 321 modes besides the translations, all real. Their frequencies in THz are:

```
1.17 1.30 1.30 1.45 1.45 1.58 1.58 1.61 1.62 1.62 1.88 1.95 1.95 2.10 2.10 2.16
2.19 2.19 2.25 2.39 2.48 2.48 2.50 2.50 2.53 2.53 2.55 2.55 2.60 2.62 2.68 2.84
2.84 2.94 3.02 3.02 3.02 3.08 3.08 3.11 3.15 3.15 3.19 3.19 3.31 3.33 3.38 3.38
3.44 3.44 3.49 3.49 3.51 3.61 3.61 3.68 3.72 3.72 3.74 3.76 3.76 3.82 3.91 3.94
3.94 3.99 4.03 4.10 4.10 4.17 4.17 4.25 4.32 4.34 4.34 4.38 4.39 4.39 4.41 4.50
4.59 4.59 4.68 4.68 4.71 4.75 4.75 4.77 4.78 4.88 4.91 4.91 4.93 4.93 4.93 5.01
5.01 5.09 5.11 5.11 5.21 5.21 5.23 5.23 5.33 5.33 5.34 5.38 5.49 5.49 5.59 5.60
5.64 5.64 5.66 5.66 5.66 5.74 5.77 5.84 5.92 5.92 5.99 6.12 6.12 6.14 6.17 6.17
6.23 6.23 6.26 6.28 6.35 6.35 6.41 6.41 6.47 6.47 6.50 6.57 6.57 6.63 6.71 6.75
6.75 6.75 6.81 6.81 6.91 6.93 6.93 6.94 6.94 6.94 7.05 7.05 7.05 7.31 7.31 7.36
7.36 7.39 7.39 7.40 7.49 7.49 7.57 7.64 7.69 7.70 7.73 7.87 7.87 7.97 7.97 8.02
8.08 8.18 8.18 8.25 8.27 8.27 8.29 8.29 8.39 8.39 8.45 8.52 8.52 8.55 8.58 8.72
8.72 8.73 8.73 8.78 8.78 8.88 9.04 9.10 9.10 9.14 9.17 9.17 9.21 9.21 9.29 9.31
9.38 9.38 9.55 9.55 9.61 9.81 9.82 9.82 9.87 9.88 9.88 9.93 9.93 9.96 10.07 10.07
10.12 10.12 10.26 10.34 10.37 10.39 10.39 10.39 10.39 10.52 10.56 10.56 10.64 11.11 11.17 11.17
11.26 11.26 11.30 11.47 11.51 11.55 11.55 11.68 11.68 11.86 11.94 11.94 12.03 12.03 12.04 12.19
12.19 12.21 12.21 12.22 12.30 12.30 12.30 12.35 12.35 12.42 12.47 12.53 12.53 12.60 12.65 12.67
12.69 12.69 12.80 13.01 13.01 13.01 13.01 13.09 13.19 13.32 13.32 13.35 13.35 13.40 13.45 13.53
13.53 13.64 13.64 13.92 13.92 13.93 13.94 14.11 14.11 14.56 14.56 14.65 14.77 14.77 15.02 15.07
15.13 15.13 15.46 15.46 15.63 17.52 17.76 17.76 17.82 17.82 17.93 17.97 17.97 18.00 18.00 18.21
18.34
```

A mode of angular frequency ω has the mean square amplitude σ² = (ħ/2ω) coth(ħω/2kT), in coordinates weighted by the square root of the mass. Summed over the modes, that gives each element's root mean square displacement along one axis, in pm:

| T (K) | F | Pr | Tb | Hf |
| --- | --- | --- | --- | --- |
| 0 | 6.3 | 3.2 | 3.1 | 2.9 |
| 75 | 6.8 | 3.9 | 3.9 | 3.6 |
| 150 | 8.1 | 5.0 | 5.1 | 4.7 |
| 300 | 10.7 | 6.9 | 7.1 | 6.5 |
| 600 | 14.8 | 9.7 | 10.0 | 9.2 |

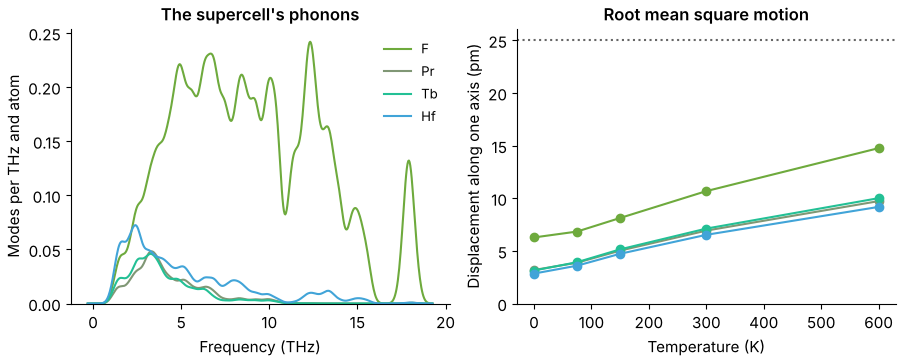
The phonons from which the supercell of 108 atoms is displaced, divided among the elements by their shares of each mode's kinetic energy (left), and each element's harmonic motion (right). Temperatures at which any element passes the dotted line aren't used.

Harmonic motion is taken as a guide only up to 25 pm, and the supercells are displaced as at 0, 300 and 600 K.

### The main supercell, of 108 atoms

At rest its 852 electrons fill 426 bands. VASP's settings, its cycles and its levels round the gap were:

```
ENCUT = 500
EDIFF = 3.24e-05
NBANDS = 524
ISMEAR = 0
SIGMA = 0.02
METAGGA = R2SCAN
LUSE_VDW = True
BPARAM = 11.95
CPARAM = 0.0093
ISYM = -1
```

```
       N       E                     dE             d eps       ncg     rms          rms(c)
DAV:   1    -0.163070422339E+04   -0.16307E+04   -0.34669E+01  2775   0.135E+01    0.133E+02
DAV:   2    -0.162973006798E+04    0.97416E+00   -0.42895E+00  3120   0.631E+00    0.847E+01
DAV:   3    -0.162974099380E+04   -0.10926E-01   -0.12417E+00  3000   0.242E+00    0.347E+00
DAV:   4    -0.162968161643E+04    0.59377E-01   -0.40619E-01  3060   0.194E+00    0.173E+00
DAV:   5    -0.162967926667E+04    0.23498E-02   -0.33259E-02  3060   0.482E-01    0.183E+00
DAV:   6    -0.162967945329E+04   -0.18662E-03   -0.25355E-03  3480   0.164E-01    0.988E-02
DAV:   7    -0.162967934181E+04    0.11148E-03   -0.20151E-04  2460   0.464E-02    0.584E-02
DAV:   8    -0.162967934087E+04    0.93976E-06   -0.47041E-05  1695   0.279E-02    0.526E-02
DAV:   9    -0.162967936113E+04   -0.20257E-04   -0.18830E-05  1500   0.110E-02    0.559E-03
DAV:  10    -0.162967936598E+04   -0.48538E-05   -0.62006E-06  1500   0.116E-02    0.421E-03
DAV:  11    -0.162967937012E+04   -0.41378E-05   -0.29204E-06  1455   0.509E-03    0.545E-03
DAV:  12    -0.162967937009E+04    0.32756E-07   -0.18174E-06  1410   0.525E-03
   1 F= -.16296794E+04 E0= -.16296794E+04  d E =-.873933E-23
```

```
 k-point     2 :      -0.3333    0.3333    0.3333
  band No.  band energies     occupation
    421      -0.5418      2.00000
    422      -0.5418      2.00000
    423      -0.5201      2.00000
    424      -0.5054      2.00000
    425      -0.4689      2.00000
    426      -0.4649      2.00000
    427       7.1352      0.00000
    428       7.1923      0.00000
    429       7.1923      0.00000
    430       7.2909      0.00000
    431       7.2969      0.00000
    432       7.2970      0.00000
```
The first 8 valence levels, from the gap outwards: −0.4649 −0.4689 −0.5054 −0.5201 −0.5418 −0.5418 −0.5925 −0.5927

In the supercell's zone the valence edge lies at (−0.333, 0.333, 0.333), and the conduction edge at (−0.333, 0.333, 0.333). The gap at rest is 7.1352 − (−0.4649) = 7.6001 eV, the energy is −1629.6794 eV, and the root mean square force 0.017 eV/Å.

Vibrations mix levels that are closer than a phonon's energy, which here reaches 76 meV. So each edge is followed as the mean of a group of levels, cut off at the widest spacing that starts within 76 meV of the edge and ends beyond 35 meV. That is the mean of 2 levels within 0.004 eV for the valence edge, at −0.4669 eV, and the mean of 3 levels within 0.057 eV for the conduction edge, at 7.1733 eV. Their separation at rest is 7.6402 eV, and its change is taken as the gap's shift.

#### Main supercell at 0 K

Pattern 1, forward: 12 cycles, energy −1626.7733 eV, root mean square force 0.543 eV/Å.

```
 k-point     2 :      -0.3333    0.3333    0.3333
  band No.  band energies     occupation
    421      -0.4251      2.00000
    422      -0.3714      2.00000
    423      -0.3501      2.00000
    424      -0.3188      2.00000
    425      -0.2872      2.00000
    426      -0.1819      2.00000
    427       6.8551      0.00000
    428       6.9052      0.00000
    429       7.0025      0.00000
    430       7.0635      0.00000
    431       7.0952      0.00000
    432       7.1516      0.00000
```
The first 8 valence levels, from the gap outwards: −0.1819 −0.2872 −0.3188 −0.3501 −0.3714 −0.4251 −0.4402 −0.4603

Pattern 1, reversed: 12 cycles, energy −1626.7429 eV, root mean square force 0.546 eV/Å.

```
 k-point     2 :      -0.3333    0.3333    0.3333
  band No.  band energies     occupation
    421      -0.3814      2.00000
    422      -0.3739      2.00000
    423      -0.3563      2.00000
    424      -0.3335      2.00000
    425      -0.3256      2.00000
    426      -0.1303      2.00000
    427       7.0261      0.00000
    428       7.0804      0.00000
    429       7.1148      0.00000
    430       7.1382      0.00000
    431       7.1776      0.00000
    432       7.2085      0.00000
```
The first 8 valence levels, from the gap outwards: −0.1303 −0.3256 −0.3335 −0.3563 −0.3739 −0.3814 −0.4405 −0.4530

Pattern 2, forward: 12 cycles, energy −1626.6634 eV, root mean square force 0.554 eV/Å.

```
 k-point     2 :      -0.3333    0.3333    0.3333
  band No.  band energies     occupation
    421      -0.3976      2.00000
    422      -0.3705      2.00000
    423      -0.3590      2.00000
    424      -0.2842      2.00000
    425      -0.2586      2.00000
    426      -0.0573      2.00000
    427       6.8004      0.00000
    428       6.8889      0.00000
    429       7.0391      0.00000
    430       7.0724      0.00000
    431       7.1334      0.00000
    432       7.1603      0.00000
```
The first 8 valence levels, from the gap outwards: −0.0573 −0.2586 −0.2842 −0.3590 −0.3705 −0.3976 −0.4289 −0.4695

Pattern 2, reversed: 12 cycles, energy −1626.7081 eV, root mean square force 0.545 eV/Å.

```
 k-point     2 :      -0.3333    0.3333    0.3333
  band No.  band energies     occupation
    421      -0.4288      2.00000
    422      -0.3561      2.00000
    423      -0.2999      2.00000
    424      -0.2186      2.00000
    425      -0.1989      2.00000
    426      -0.0768      2.00000
    427       6.7078      0.00000
    428       6.8014      0.00000
    429       6.9959      0.00000
    430       7.0492      0.00000
    431       7.1154      0.00000
    432       7.1767      0.00000
```
The first 8 valence levels, from the gap outwards: −0.0768 −0.1989 −0.2186 −0.2999 −0.3561 −0.4288 −0.4498 −0.4640

Pattern 3, forward: 12 cycles, energy −1626.6012 eV, root mean square force 0.576 eV/Å.

```
 k-point     2 :      -0.3333    0.3333    0.3333
  band No.  band energies     occupation
    421      -0.3393      2.00000
    422      -0.3245      2.00000
    423      -0.2931      2.00000
    424      -0.2745      2.00000
    425      -0.1980      2.00000
    426      -0.0690      2.00000
    427       6.9584      0.00000
    428       7.1044      0.00000
    429       7.1244      0.00000
    430       7.1554      0.00000
    431       7.2050      0.00000
    432       7.2552      0.00000
```
The first 8 valence levels, from the gap outwards: −0.0690 −0.1980 −0.2745 −0.2931 −0.3245 −0.3393 −0.3642 −0.3740

Pattern 3, reversed: 12 cycles, energy −1626.6912 eV, root mean square force 0.530 eV/Å.

```
 k-point     2 :      -0.3333    0.3333    0.3333
  band No.  band energies     occupation
    421      -0.4637      2.00000
    422      -0.3464      2.00000
    423      -0.3137      2.00000
    424      -0.2435      2.00000
    425      -0.1679      2.00000
    426      -0.1160      2.00000
    427       6.9205      0.00000
    428       7.0323      0.00000
    429       7.0433      0.00000
    430       7.0957      0.00000
    431       7.1205      0.00000
    432       7.1494      0.00000
```
The first 8 valence levels, from the gap outwards: −0.1160 −0.1679 −0.2435 −0.3137 −0.3464 −0.4637 −0.4960 −0.5125

| Pattern | Separation, forward (eV) | Reversed (eV) | Their mean (eV) | Less that at rest (meV) | Valence edge's shift (meV) | Conduction edge's shift (meV) |
| --- | --- | --- | --- | --- | --- | --- |
| 1 | 7.1555 | 7.3017 | 7.2286 | −411.6 | +235.6 | −175.9 |
| 2 | 7.0674 | 6.9729 | 7.0201 | −620.0 | +319.0 | −301.0 |
| 3 | 7.1959 | 7.1406 | 7.1683 | −471.9 | +329.2 | −142.7 |

The mean shift of the gap is −501.2 meV, with a standard error of 61.9 meV over the 3 patterns.

#### Main supercell at 300 K

Pattern 1, forward: 12 cycles, energy −1624.2434 eV, root mean square force 0.674 eV/Å.

```
 k-point     2 :      -0.3333    0.3333    0.3333
  band No.  band energies     occupation
    421      -0.2851      2.00000
    422      -0.2617      2.00000
    423      -0.2337      2.00000
    424      -0.2077      2.00000
    425      -0.1461      2.00000
    426      -0.0125      2.00000
    427       6.7373      0.00000
    428       6.8422      0.00000
    429       6.9767      0.00000
    430       7.0313      0.00000
    431       7.1009      0.00000
    432       7.1157      0.00000
```
The first 8 valence levels, from the gap outwards: −0.0125 −0.1461 −0.2077 −0.2337 −0.2617 −0.2851 −0.3073 −0.3276

Pattern 1, reversed: 12 cycles, energy −1624.2632 eV, root mean square force 0.668 eV/Å.

```
 k-point     2 :      -0.3333    0.3333    0.3333
  band No.  band energies     occupation
    421      -0.2685      2.00000
    422      -0.2388      2.00000
    423      -0.2237      2.00000
    424      -0.1838      2.00000
    425      -0.1734      2.00000
    426       0.0684      2.00000
    427       6.9216      0.00000
    428       7.0066      0.00000
    429       7.0328      0.00000
    430       7.0999      0.00000
    431       7.1402      0.00000
    432       7.1854      0.00000
```
The first 8 valence levels, from the gap outwards: 0.0684 −0.1734 −0.1838 −0.2237 −0.2388 −0.2685 −0.2836 −0.3185

Pattern 2, forward: 12 cycles, energy −1623.9936 eV, root mean square force 0.688 eV/Å.

```
 k-point     2 :      -0.3333    0.3333    0.3333
  band No.  band energies     occupation
    421      -0.2878      2.00000
    422      -0.2401      2.00000
    423      -0.2183      2.00000
    424      -0.1651      2.00000
    425      -0.1477      2.00000
    426       0.1616      2.00000
    427       6.6373      0.00000
    428       6.7249      0.00000
    429       6.8785      0.00000
    430       6.9643      0.00000
    431       7.0617      0.00000
    432       7.1244      0.00000
```
The first 8 valence levels, from the gap outwards: 0.1616 −0.1477 −0.1651 −0.2183 −0.2401 −0.2878 −0.3239 −0.3405

Pattern 2, reversed: 12 cycles, energy −1624.1385 eV, root mean square force 0.666 eV/Å.

```
 k-point     2 :      -0.3333    0.3333    0.3333
  band No.  band energies     occupation
    421      -0.2902      2.00000
    422      -0.2075      2.00000
    423      -0.1200      2.00000
    424      -0.0181      2.00000
    425       0.0729      2.00000
    426       0.1092      2.00000
    427       6.6082      0.00000
    428       6.6913      0.00000
    429       6.8905      0.00000
    430       6.9254      0.00000
    431       7.0832      0.00000
    432       7.1135      0.00000
```
The first 8 valence levels, from the gap outwards: 0.1092 0.0729 −0.0181 −0.1200 −0.2075 −0.2902 −0.3195 −0.3306

Pattern 3, forward: 12 cycles, energy −1623.9951 eV, root mean square force 0.718 eV/Å.

```
 k-point     2 :      -0.3333    0.3333    0.3333
  band No.  band energies     occupation
    421      -0.2145      2.00000
    422      -0.1692      2.00000
    423      -0.1648      2.00000
    424      -0.1485      2.00000
    425      -0.0216      2.00000
    426       0.0575      2.00000
    427       6.8528      0.00000
    428       7.0113      0.00000
    429       7.0589      0.00000
    430       7.1125      0.00000
    431       7.1698      0.00000
    432       7.2152      0.00000
```
The first 8 valence levels, from the gap outwards: 0.0575 −0.0216 −0.1485 −0.1648 −0.1692 −0.2145 −0.2414 −0.2478

Pattern 3, reversed: 12 cycles, energy −1624.0456 eV, root mean square force 0.656 eV/Å.

```
 k-point     2 :      -0.3333    0.3333    0.3333
  band No.  band energies     occupation
    421      -0.3508      2.00000
    422      -0.2173      2.00000
    423      -0.1895      2.00000
    424      -0.1272      2.00000
    425       0.0207      2.00000
    426       0.0792      2.00000
    427       6.7874      0.00000
    428       6.9695      0.00000
    429       7.0106      0.00000
    430       7.0520      0.00000
    431       7.0683      0.00000
    432       7.0862      0.00000
```
The first 8 valence levels, from the gap outwards: 0.0792 0.0207 −0.1272 −0.1895 −0.2173 −0.3508 −0.3786 −0.4252

| Pattern | Separation, forward (eV) | Reversed (eV) | Their mean (eV) | Less that at rest (meV) | Valence edge's shift (meV) | Conduction edge's shift (meV) |
| --- | --- | --- | --- | --- | --- | --- |
| 1 | 6.9314 | 7.0395 | 6.9854 | −654.7 | +401.0 | −253.7 |
| 2 | 6.7400 | 6.6390 | 6.6895 | −950.7 | +515.9 | −434.8 |
| 3 | 6.9564 | 6.8725 | 6.9145 | −725.7 | +500.9 | −224.8 |

The mean shift of the gap is −777.0 meV, with a standard error of 89.2 meV over the 3 patterns.

#### Main supercell at 600 K

Pattern 1, forward: 12 cycles, energy −1619.7463 eV, root mean square force 0.909 eV/Å.

```
 k-point     2 :      -0.3333    0.3333    0.3333
  band No.  band energies     occupation
    421      -0.0707      2.00000
    422      -0.0567      2.00000
    423      -0.0334      2.00000
    424       0.0026      2.00000
    425       0.1825      2.00000
    426       0.2691      2.00000
    427       6.5368      0.00000
    428       6.7422      0.00000
    429       6.8682      0.00000
    430       6.9506      0.00000
    431       6.9780      0.00000
    432       7.0622      0.00000
```
The first 8 valence levels, from the gap outwards: 0.2691 0.1825 0.0026 −0.0334 −0.0567 −0.0707 −0.1405 −0.1518

Pattern 1, reversed: 12 cycles, energy −1619.8210 eV, root mean square force 0.896 eV/Å.

```
 k-point     2 :      -0.3333    0.3333    0.3333
  band No.  band energies     occupation
    421      -0.0518      2.00000
    422      -0.0391      2.00000
    423       0.0543      2.00000
    424       0.0601      2.00000
    425       0.0780      2.00000
    426       0.3348      2.00000
    427       6.7244      0.00000
    428       6.8543      0.00000
    429       6.9263      0.00000
    430       7.0127      0.00000
    431       7.0745      0.00000
    432       7.1371      0.00000
```
The first 8 valence levels, from the gap outwards: 0.3348 0.0780 0.0601 0.0543 −0.0391 −0.0518 −0.1179 −0.1286

Pattern 2, forward: 12 cycles, energy −1619.1908 eV, root mean square force 0.938 eV/Å.

```
 k-point     2 :      -0.3333    0.3333    0.3333
  band No.  band energies     occupation
    421      -0.0595      2.00000
    422      -0.0382      2.00000
    423       0.0056      2.00000
    424       0.0394      2.00000
    425       0.0708      2.00000
    426       0.5010      2.00000
    427       6.4025      0.00000
    428       6.5499      0.00000
    429       6.6515      0.00000
    430       6.8316      0.00000
    431       6.9890      0.00000
    432       7.0520      0.00000
```
The first 8 valence levels, from the gap outwards: 0.5010 0.0708 0.0394 0.0056 −0.0382 −0.0595 −0.0842 −0.1226

Pattern 2, reversed: 12 cycles, energy −1619.5503 eV, root mean square force 0.894 eV/Å.

```
 k-point     2 :      -0.3333    0.3333    0.3333
  band No.  band energies     occupation
    421      -0.1013      2.00000
    422       0.0309      2.00000
    423       0.1454      2.00000
    424       0.2273      2.00000
    425       0.3519      2.00000
    426       0.4667      2.00000
    427       6.4062      0.00000
    428       6.4706      0.00000
    429       6.6850      0.00000
    430       6.7946      0.00000
    431       6.9811      0.00000
    432       7.0232      0.00000
```
The first 8 valence levels, from the gap outwards: 0.4667 0.3519 0.2273 0.1454 0.0309 −0.1013 −0.1540 −0.1929

Pattern 3, forward: 12 cycles, energy −1619.3070 eV, root mean square force 0.991 eV/Å.

```
 k-point     2 :      -0.3333    0.3333    0.3333
  band No.  band energies     occupation
    421      -0.0275      2.00000
    422       0.0329      2.00000
    423       0.0623      2.00000
    424       0.0941      2.00000
    425       0.2286      2.00000
    426       0.2815      2.00000
    427       6.6851      0.00000
    428       6.8085      0.00000
    429       6.9480      0.00000
    430       7.0340      0.00000
    431       7.0850      0.00000
    432       7.1452      0.00000
```
The first 8 valence levels, from the gap outwards: 0.2815 0.2286 0.0941 0.0623 0.0329 −0.0275 −0.0552 −0.0697

Pattern 3, reversed: 12 cycles, energy −1619.3318 eV, root mean square force 0.879 eV/Å.

```
 k-point     2 :      -0.3333    0.3333    0.3333
  band No.  band energies     occupation
    421      -0.1396      2.00000
    422      -0.0350      2.00000
    423      -0.0152      2.00000
    424       0.0512      2.00000
    425       0.2678      2.00000
    426       0.3375      2.00000
    427       6.6065      0.00000
    428       6.8361      0.00000
    429       6.8835      0.00000
    430       6.9159      0.00000
    431       6.9306      0.00000
    432       6.9636      0.00000
```
The first 8 valence levels, from the gap outwards: 0.3375 0.2678 0.0512 −0.0152 −0.0350 −0.1396 −0.1802 −0.2409

| Pattern | Separation, forward (eV) | Reversed (eV) | Their mean (eV) | Less that at rest (meV) | Valence edge's shift (meV) | Conduction edge's shift (meV) |
| --- | --- | --- | --- | --- | --- | --- |
| 1 | 6.4899 | 6.6286 | 6.5593 | −1080.9 | +683.0 | −397.9 |
| 2 | 6.2487 | 6.1113 | 6.1800 | −1460.1 | +814.5 | −645.6 |
| 3 | 6.5588 | 6.4727 | 6.5158 | −1124.4 | +745.7 | −378.7 |

The mean shift of the gap is −1221.8 meV, with a standard error of 119.8 meV over the 3 patterns.

### The small supercell, of 36 atoms

At rest its 284 electrons fill 142 bands. VASP's settings, its cycles and its levels round the gap were:

```
ENCUT = 500
EDIFF = 1.08e-05
NBANDS = 175
ISMEAR = 0
SIGMA = 0.02
METAGGA = R2SCAN
LUSE_VDW = True
BPARAM = 11.95
CPARAM = 0.0093
ISYM = -1
```

```
       N       E                     dE             d eps       ncg     rms          rms(c)
DAV:   1    -0.543636803473E+03   -0.54364E+03   -0.11802E+01   904   0.134E+01    0.820E+01
DAV:   2    -0.543285941091E+03    0.35086E+00   -0.15118E+00  1056   0.645E+00    0.521E+01
DAV:   3    -0.543290670687E+03   -0.47296E-02   -0.42404E-01  1000   0.249E+00    0.176E+00
DAV:   4    -0.543271065566E+03    0.19605E-01   -0.13155E-01  1040   0.192E+00    0.125E+00
DAV:   5    -0.543269852342E+03    0.12132E-02   -0.10188E-02  1024   0.459E-01    0.128E+00
DAV:   6    -0.543269938998E+03   -0.86656E-04   -0.62531E-04  1120   0.149E-01    0.432E-02
DAV:   7    -0.543269884384E+03    0.54614E-04   -0.62317E-05   824   0.418E-02    0.381E-02
DAV:   8    -0.543269876575E+03    0.78100E-05   -0.13166E-05   544   0.242E-02    0.324E-02
DAV:   9    -0.543269881024E+03   -0.44495E-05   -0.47278E-06   496   0.113E-02    0.973E-03
DAV:  10    -0.543269879208E+03    0.18162E-05   -0.20971E-06   496   0.119E-02    0.544E-03
DAV:  11    -0.543269881205E+03   -0.19971E-05   -0.11698E-06   448   0.496E-03    0.436E-03
DAV:  12    -0.543269879933E+03    0.12719E-05   -0.62460E-07   448   0.548E-03
   1 F= -.54326988E+03 E0= -.54326988E+03  d E =-.153022E-38
```

```
 k-point     2 :       0.0000    0.3333    0.3333
  band No.  band energies     occupation
    137      -0.7127      2.00000
    138      -0.6539      2.00000
    139      -0.5188      2.00000
    140      -0.5044      2.00000
    141      -0.4677      2.00000
    142      -0.4638      2.00000
    143       7.1358      0.00000
    144       7.2915      0.00000
    145       7.3113      0.00000
    146       7.4469      0.00000
    147       7.4981      0.00000
    148       7.5532      0.00000
```

In the supercell's zone the valence edge lies at (0, 0.333, 0.333), and the conduction edge at (0, 0.333, 0.333). The gap at rest is 7.1358 − (−0.4638) = 7.5996 eV, the energy is −543.2699 eV, and the root mean square force 0.017 eV/Å.

Vibrations mix levels that are closer than a phonon's energy, which here reaches 76 meV. So each edge is followed as the mean of a group of levels, cut off at the widest spacing that starts within 76 meV of the edge and ends beyond 35 meV. That is the mean of 4 levels within 0.055 eV for the valence edge, at −0.4887 eV, and one level for the conduction edge, at 7.1358 eV. Their separation at rest is 7.6245 eV, and its change is taken as the gap's shift.

#### Small supercell at 300 K

Pattern 1, forward: 12 cycles, energy −541.4244 eV, root mean square force 0.703 eV/Å.

```
 k-point     2 :       0.0000    0.3333    0.3333
  band No.  band energies     occupation
    137      -0.4930      2.00000
    138      -0.4176      2.00000
    139      -0.4066      2.00000
    140      -0.2575      2.00000
    141      -0.1278      2.00000
    142       0.0350      1.58040
    143       6.8352      0.00000
    144       6.9539      0.00000
    145       7.1846      0.00000
    146       7.3072      0.00000
    147       7.3904      0.00000
    148       7.4852      0.00000
```

Pattern 1, reversed: 12 cycles, energy −541.4268 eV, root mean square force 0.672 eV/Å.

```
 k-point     2 :       0.0000    0.3333    0.3333
  band No.  band energies     occupation
    137      -0.4984      2.00000
    138      -0.4250      2.00000
    139      -0.3566      2.00000
    140      -0.3063      2.00000
    141      -0.2432      2.00000
    142      -0.0386      2.00000
    143       7.0675      0.00000
    144       7.2002      0.00000
    145       7.3526      0.00000
    146       7.3811      0.00000
    147       7.4112      0.00000
    148       7.5621      0.00000
```

Pattern 2, forward: 12 cycles, energy −541.4388 eV, root mean square force 0.689 eV/Å.

```
 k-point     2 :       0.0000    0.3333    0.3333
  band No.  band energies     occupation
    137      -0.5262      2.00000
    138      -0.4875      2.00000
    139      -0.4573      2.00000
    140      -0.3162      2.00000
    141      -0.1234      2.00000
    142       0.1056      2.00000
    143       6.9734      0.00000
    144       7.1342      0.00000
    145       7.3067      0.00000
    146       7.4900      0.00000
    147       7.5873      0.00000
    148       7.6180      0.00000
```

Pattern 2, reversed: 12 cycles, energy −541.5610 eV, root mean square force 0.631 eV/Å.

```
 k-point     2 :       0.0000    0.3333    0.3333
  band No.  band energies     occupation
    137      -0.5873      2.00000
    138      -0.4206      2.00000
    139      -0.3753      2.00000
    140      -0.3368      2.00000
    141      -0.2978      2.00000
    142      -0.0733      1.84567
    143       6.9140      0.00000
    144       7.0881      0.00000
    145       7.1738      0.00000
    146       7.2534      0.00000
    147       7.3723      0.00000
    148       7.4433      0.00000
```

| Pattern | Separation, forward (eV) | Reversed (eV) | Their mean (eV) | Less that at rest (meV) | Valence edge's shift (meV) | Conduction edge's shift (meV) |
| --- | --- | --- | --- | --- | --- | --- |
| 1 | 7.0244 | 7.3037 | 7.1641 | −460.4 | +276.0 | −184.4 |
| 2 | 7.1712 | 7.1848 | 7.1780 | −446.5 | +254.4 | −192.1 |

The mean shift of the gap is −453.4 meV, with a standard error of 7.0 meV over the 2 patterns.

### Wider groups of levels

Displacements also make the edge's levels repel those a little further out. That narrows the gap in the real crystal too, but a supercell holds only a few of those levels, and one that happens to lie close can push far too hard. In a flat band the outermost level is also just that of the site which the displacements favour most. The mean of a wider group, cut off at the widest spacing between 0.15 and 0.35 eV from the edge, has none of these effects among its own levels, real or not, though it keeps those with deeper ones, and may take in other bands that move differently. Its difference from the edge's own shift is counted as an error. In the main supercell the wide groups have 8 and 3 of the valence and conduction levels, whose means lie 7.7018 eV apart at rest. In the small supercell the wide groups have 4 and 1 of the valence and conduction levels, whose means lie 7.6245 eV apart at rest.

| Supercell | T (K) | Pattern | Separation, forward (eV) | Reversed (eV) | Their mean less that at rest (meV) |
| --- | --- | --- | --- | --- | --- |
| Main | 0 | 1 | 7.2753 | 7.4231 | −352.6 |
| Main | 0 | 2 | 7.2377 | 7.1466 | −509.6 |
| Main | 0 | 3 | 7.3420 | 7.3312 | −365.2 |
| Main | 300 | 1 | 7.0748 | 7.1897 | −569.5 |
| Main | 300 | 2 | 6.9421 | 6.8680 | −796.7 |
| Main | 300 | 3 | 7.1181 | 7.1211 | −582.2 |
| Main | 600 | 1 | 6.7156 | 6.8113 | −938.3 |
| Main | 600 | 2 | 6.4956 | 6.4238 | −1242.1 |
| Main | 600 | 3 | 6.7455 | 6.7697 | −944.2 |
| Small | 300 | 1 | 7.0244 | 7.3037 | −460.4 |
| Small | 300 | 2 | 7.1712 | 7.1848 | −446.5 |

### The amplitudes against DFT's forces

The displaced supercells also test the amplitudes. DFT's forces F do the work W = −F·u against the displacements u, which for harmonic motion is twice the energy E above rest. So 2E − W/2 is the quadratic part of DFT's energy, which should equal the potential's harmonic energy, and W/2 − E is the quartic part.

| T (K) | Pattern | Potential's harmonic energy (eV) | E, mean of the pair (eV) | W, mean of the pair (eV) | Quadratic part (eV) | Quartic part (eV) |
| --- | --- | --- | --- | --- | --- | --- |
| 0 | 1 | 2.643 | 2.921 | 5.887 | 2.899 | 0.022 |
| 0 | 2 | 2.643 | 2.994 | 6.018 | 2.978 | 0.015 |
| 0 | 3 | 2.643 | 3.033 | 6.116 | 3.008 | 0.025 |
| 300 | 1 | 4.824 | 5.426 | 11.028 | 5.338 | 0.088 |
| 300 | 2 | 4.824 | 5.613 | 11.446 | 5.504 | 0.110 |
| 300 | 3 | 4.824 | 5.659 | 11.538 | 5.549 | 0.110 |
| 600 | 1 | 8.651 | 9.896 | 20.418 | 9.582 | 0.313 |
| 600 | 2 | 8.651 | 10.309 | 21.533 | 9.851 | 0.458 |
| 600 | 3 | 8.651 | 10.360 | 21.545 | 9.947 | 0.413 |

The mean work over twice the potential's mean harmonic energy is r = 1.137 at 0 K, r = 1.175 at 300 K and r = 1.223 at 600 K. A ratio above 1, from either part, means that DFT's own amplitudes would be smaller. Their squares, and with them the shift, go as 1/√r at 0 K and nearer to 1/r when warm.

### Polar waves longer than the supercell

A periodic supercell holds no wave longer than itself, and so misses the long-range field of those longitudinal optical phonons, which binds a free electron and a free hole. That part is added by Fröhlich's model, to lowest order, over a sphere of wave vectors with the volume of the supercell's zone. Its radius is q = (6π²/1382)^(1/3) = 0.3499 Å⁻¹. A phonon of energy ħω and strength s moves an edge of mass m into the gap by s (e²k/π) [(n + 1) arctan(q/k) + (n/2) ln|(q − k)/(q + k)|], where k = √(2mω/ħ), n is its Bose occupation and e² = 14.400 eV Å. The second term, for absorption, works against the first, so this part need not grow on warming. Its singularity at q = k is rounded off over a tenth of k.

The phonons and strengths are the poles of the inverse of the direction-averaged permittivity, from this structure's Born charges, modes at Γ and electronic permittivity, ε∞ = 2.534. Those three are taken from the calculation of the permittivity and Born charges, by perturbation theory and finite displacements. The strengths add up to 0.2928, which is 1/ε∞ less the inverse of the static permittivity. The bands' curvatures are second differences of VASP's r²SCAN levels in the relaxed structure, at each edge and 0.05 Å⁻¹ to either side of it:

| Inverse mass (1/mₑ) | Along x | Along y | Along z |
| --- | --- | --- | --- |
| Holes | 0.055 | 0.215 | 0.092 |
| Electrons | 0.357 | 0.042 | 0.199 |

The masses are the inverses of these, and are capped at 50 electron masses. An inverse mass under 0.1 means that the level moves by under 1 meV over that step, or the wrong way, so it shows little more than that the band is flat there. The formula is averaged over 400 directions d, along each of which the inverse mass is the sum of d²/m over x, y and z.

| Phonon (meV) | Strength s | Hole at 0 K (meV) | Electron at 0 K (meV) | Hole at 300 K (meV) | Electron at 300 K (meV) | Hole at 600 K (meV) | Electron at 600 K (meV) |
| --- | --- | --- | --- | --- | --- | --- | --- |
| 5.37 | 0.0001 | 0.1 | 0.1 | 0.3 | 0.3 | 0.6 | 0.5 |
| 7.83 | 0.0033 | 2.4 | 2.1 | 6.8 | 6.2 | 11.9 | 11.0 |
| 8.32 | 0.0020 | 1.6 | 1.3 | 4.1 | 3.8 | 7.1 | 6.6 |
| 9.21 | 0.0013 | 1.0 | 0.9 | 2.5 | 2.3 | 4.2 | 4.0 |
| 9.88 | 0.0001 | 0.1 | 0.1 | 0.2 | 0.2 | 0.4 | 0.4 |
| 10.32 | 0.0004 | 0.3 | 0.3 | 0.7 | 0.6 | 1.1 | 1.0 |
| 12.58 | 0.0016 | 1.4 | 1.2 | 2.5 | 2.4 | 4.0 | 3.9 |
| 13.21 | 0.0007 | 0.6 | 0.5 | 1.1 | 1.0 | 1.6 | 1.6 |
| 14.19 | 0.0011 | 1.0 | 0.9 | 1.6 | 1.5 | 2.3 | 2.4 |
| 14.55 | 0.0012 | 1.1 | 1.0 | 1.7 | 1.7 | 2.6 | 2.6 |
| 15.04 | 0.0006 | 0.6 | 0.5 | 0.8 | 0.8 | 1.2 | 1.2 |
| 16.08 | 0.0002 | 0.2 | 0.2 | 0.3 | 0.3 | 0.4 | 0.5 |
| 17.12 | 0.0005 | 0.4 | 0.4 | 0.6 | 0.6 | 0.8 | 0.9 |
| 17.34 | 0.0004 | 0.4 | 0.4 | 0.6 | 0.5 | 0.7 | 0.8 |
| 18.08 | 0.0028 | 2.7 | 2.4 | 3.5 | 3.5 | 4.7 | 5.0 |
| 18.57 | 0.0006 | 0.6 | 0.5 | 0.8 | 0.8 | 1.0 | 1.1 |
| 19.14 | 0.0001 | 0.1 | 0.1 | 0.2 | 0.1 | 0.2 | 0.2 |
| 19.78 | 0.0002 | 0.2 | 0.2 | 0.2 | 0.2 | 0.3 | 0.3 |
| 20.20 | 0.0002 | 0.2 | 0.2 | 0.3 | 0.3 | 0.3 | 0.4 |
| 20.66 | 0.0013 | 1.3 | 1.2 | 1.5 | 1.5 | 1.9 | 2.1 |
| 21.07 | 0.0019 | 1.9 | 1.7 | 2.2 | 2.2 | 2.6 | 2.9 |
| 21.55 | 0.0010 | 1.0 | 0.9 | 1.1 | 1.1 | 1.3 | 1.5 |
| 21.64 | 0.0011 | 1.2 | 1.0 | 1.3 | 1.3 | 1.5 | 1.7 |
| 22.41 | 0.0029 | 3.0 | 2.6 | 3.2 | 3.3 | 3.6 | 4.3 |
| 22.84 | 0.0002 | 0.2 | 0.2 | 0.2 | 0.2 | 0.2 | 0.3 |
| 23.49 | 0.0032 | 3.3 | 2.9 | 3.5 | 3.6 | 3.8 | 4.6 |
| 23.84 | 0.0006 | 0.6 | 0.5 | 0.6 | 0.7 | 0.7 | 0.8 |
| 24.51 | 0.0002 | 0.2 | 0.2 | 0.2 | 0.2 | 0.2 | 0.3 |
| 24.55 | 0.0013 | 1.4 | 1.2 | 1.4 | 1.5 | 1.5 | 1.8 |
| 24.94 | 0.0002 | 0.2 | 0.1 | 0.2 | 0.2 | 0.2 | 0.2 |
| 25.92 | 0.0031 | 3.4 | 3.0 | 3.3 | 3.4 | 3.3 | 4.2 |
| 26.55 | 0.0004 | 0.5 | 0.4 | 0.5 | 0.5 | 0.5 | 0.6 |
| 26.80 | 0.0019 | 2.1 | 1.9 | 2.1 | 2.1 | 2.0 | 2.6 |
| 27.05 | 0.0023 | 2.5 | 2.2 | 2.5 | 2.5 | 2.3 | 3.1 |
| 28.02 | 0.0002 | 0.2 | 0.2 | 0.2 | 0.2 | 0.2 | 0.2 |
| 28.59 | 0.0020 | 2.2 | 2.0 | 2.1 | 2.2 | 1.9 | 2.5 |
| 28.73 | 0.0026 | 2.9 | 2.5 | 2.7 | 2.8 | 2.4 | 3.3 |
| 30.08 | 0.0002 | 0.2 | 0.2 | 0.2 | 0.2 | 0.2 | 0.3 |
| 31.06 | 0.0082 | 9.2 | 8.1 | 8.4 | 8.7 | 6.9 | 9.8 |
| 32.54 | 0.0019 | 2.2 | 1.9 | 2.0 | 2.0 | 1.5 | 2.2 |
| 32.84 | 0.0017 | 1.9 | 1.7 | 1.7 | 1.8 | 1.4 | 2.0 |
| 34.68 | 0.0014 | 1.6 | 1.4 | 1.4 | 1.5 | 1.1 | 1.6 |
| 36.35 | 0.0068 | 7.9 | 7.0 | 7.0 | 7.2 | 5.1 | 7.6 |
| 36.82 | 0.0146 | 17.0 | 15.2 | 15.0 | 15.5 | 11.0 | 16.2 |
| 37.37 | 0.0051 | 6.0 | 5.3 | 5.3 | 5.4 | 3.8 | 5.6 |
| 37.93 | 0.0002 | 0.3 | 0.2 | 0.2 | 0.2 | 0.2 | 0.2 |
| 38.19 | 0.0029 | 3.4 | 3.1 | 3.0 | 3.1 | 2.2 | 3.2 |
| 38.84 | 0.0002 | 0.2 | 0.2 | 0.2 | 0.2 | 0.1 | 0.2 |
| 40.05 | 0.0033 | 3.9 | 3.5 | 3.5 | 3.6 | 2.5 | 3.6 |
| 40.79 | 0.0002 | 0.2 | 0.2 | 0.2 | 0.2 | 0.1 | 0.2 |
| 40.83 | 0.0004 | 0.4 | 0.4 | 0.4 | 0.4 | 0.3 | 0.4 |
| 41.56 | 0.0035 | 4.2 | 3.8 | 3.7 | 3.8 | 2.6 | 3.8 |
| 42.82 | 0.0024 | 2.9 | 2.6 | 2.6 | 2.6 | 1.8 | 2.6 |
| 43.36 | 0.0003 | 0.3 | 0.3 | 0.3 | 0.3 | 0.2 | 0.3 |
| 43.68 | 0.0007 | 0.8 | 0.7 | 0.7 | 0.7 | 0.5 | 0.7 |
| 44.17 | 0.0076 | 9.2 | 8.3 | 8.2 | 8.2 | 5.8 | 8.0 |
| 44.33 | 0.0024 | 2.9 | 2.6 | 2.6 | 2.6 | 1.8 | 2.5 |
| 45.19 | 0.0016 | 1.9 | 1.7 | 1.7 | 1.7 | 1.2 | 1.6 |
| 45.43 | 0.0015 | 1.9 | 1.7 | 1.7 | 1.7 | 1.2 | 1.6 |
| 47.68 | 0.0042 | 5.2 | 4.7 | 4.7 | 4.6 | 3.3 | 4.4 |
| 48.39 | 0.0003 | 0.3 | 0.3 | 0.3 | 0.3 | 0.2 | 0.3 |
| 48.65 | 0.0003 | 0.4 | 0.3 | 0.3 | 0.3 | 0.2 | 0.3 |
| 51.03 | 0.0001 | 0.2 | 0.2 | 0.2 | 0.1 | 0.1 | 0.1 |
| 51.92 | 0.0028 | 3.4 | 3.1 | 3.1 | 3.0 | 2.3 | 2.8 |
| 52.94 | 0.0004 | 0.5 | 0.5 | 0.5 | 0.5 | 0.4 | 0.4 |
| 53.80 | 0.0012 | 1.6 | 1.4 | 1.4 | 1.4 | 1.1 | 1.3 |
| 53.96 | 0.0008 | 1.0 | 0.9 | 0.9 | 0.9 | 0.7 | 0.8 |
| 55.01 | 0.0020 | 2.5 | 2.3 | 2.3 | 2.3 | 1.8 | 2.1 |
| 55.25 | 0.0007 | 0.8 | 0.8 | 0.8 | 0.7 | 0.6 | 0.7 |
| 55.49 | 0.0001 | 0.1 | 0.1 | 0.1 | 0.1 | 0.1 | 0.1 |
| 56.61 | 0.0018 | 2.3 | 2.1 | 2.2 | 2.1 | 1.6 | 1.9 |
| 57.29 | 0.0003 | 0.4 | 0.4 | 0.4 | 0.3 | 0.3 | 0.3 |
| 61.37 | 0.0045 | 5.8 | 5.3 | 5.5 | 5.2 | 4.3 | 4.7 |
| 62.77 | 0.0003 | 0.4 | 0.3 | 0.4 | 0.3 | 0.3 | 0.3 |
| 67.18 | 0.0400 | 52.3 | 47.9 | 49.8 | 46.7 | 40.8 | 41.9 |
| 71.32 | 0.0124 | 16.4 | 15.1 | 15.7 | 14.7 | 13.2 | 13.1 |
| 73.64 | 0.0528 | 69.9 | 64.3 | 67.4 | 62.8 | 57.1 | 56.2 |
| 76.66 | 0.0522 | 69.6 | 64.2 | 67.5 | 62.7 | 58.0 | 56.1 |
| 78.00 | 0.0008 | 1.1 | 1.0 | 1.1 | 1.0 | 0.9 | 0.9 |
| 78.76 | 0.0037 | 4.9 | 4.6 | 4.8 | 4.5 | 4.2 | 4.0 |
| Sum | 0.2928 | 361.3 | 327.8 | 356.9 | 342.5 | 318.4 | 348.3 |

Both edges move into the gap, so its shift is minus their sum. A band isn't parabolic over the whole sphere, so the sum is repeated with every mass halved and doubled, and the larger change is its error bar.

| T (K) | Shift of the gap (meV) | With the masses halved | Doubled | Error bar |
| --- | --- | --- | --- | --- |
| 0 | −689.1 | −586.6 | −775.2 | 102.5 |
| 300 | −699.4 | −639.2 | −735.0 | 60.2 |
| 600 | −666.7 | −711.5 | −619.0 | 47.7 |

Fröhlich's coupling constant, the sum of s e²k/2ħω averaged over directions, is 15.18 for holes and 12.24 for electrons with these masses. The carriers' calculation uses its own bands' thermally averaged masses and one effective phonon, so its constants differ.

### Thermal expansion

The expansion hasn't been calculated up to these temperatures, so the shifts are at a fixed lattice.

### Error bars and the sum

The sampling error is the standard error over the patterns. The error from the choice of levels is the difference from the wide groups' mean shifts, of −409.1 meV at 0 K, −649.5 meV at 300 K and −1041.5 meV at 600 K. The error from the size is the difference between the two supercells' wide groups at 300 K, |−649.5 − (−453.4)| = 196.0 meV, or that difference's standard error of 74.0 meV if it is more. It includes the smaller supercell's sampling noise and its coarser sum over the electrons' wave vectors, and tests no direction in which the two are equally long. At another temperature it is multiplied by the ratio of the wide groups' shifts, capped at 2. The error from the amplitudes is the shift times |1/√r − 1| at 0 K, and times |1/r − 1| above.

| T (K) | Sampling (meV) | Choice of levels (meV) | Supercell's size, by the wider groups (meV) | Amplitudes (meV) | In quadrature (meV) | DFT's restoring work over the harmonic one |
| --- | --- | --- | --- | --- | --- | --- |
| 0 | 61.9 | 92.0 | 123.5 | 31.1 | 168.9 | 1.14 |
| 300 | 89.2 | 127.6 | 196.0 | 115.8 | 275.8 | 1.18 |
| 600 | 119.8 | 180.3 | 314.4 | 223.0 | 442.1 | 1.22 |

The parts add up as follows, and their bars in quadrature.

| T (K) | In the supercell (meV) | By longer polar waves (meV) | In all (meV) |
| --- | --- | --- | --- |
| 0 | −501 ± 169 | −689 ± 103 | −1190 ± 198 |
| 300 | −777 ± 276 | −699 ± 60 | −1476 ± 282 |
| 600 | −1222 ± 442 | −667 ± 48 | −1889 ± 445 |

Between 300 and 600 K the slope is (−1889 − (−1476))/300 = −1.377 meV/K. The patterns' own slopes in the supercell are −1.421, −1.698 and −1.329 meV/K, with a standard error of 0.111. The errors from the levels, the size and the amplitudes change between those temperatures by 0.176, 0.394 and 0.357 meV/K, and all four in quadrature give ±0.571 meV/K.

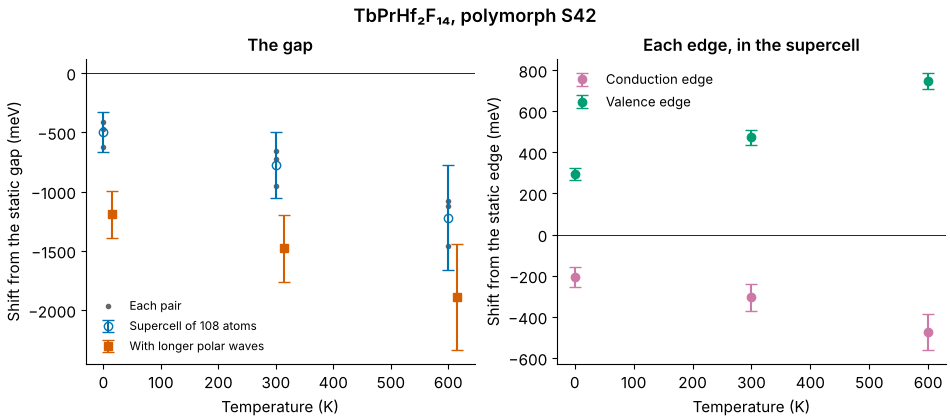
The gap's shift from its value with the atoms at rest, with its error bars (left), and each edge's shift in the main supercell, with its standard error (right). Points of one temperature are set a little apart.

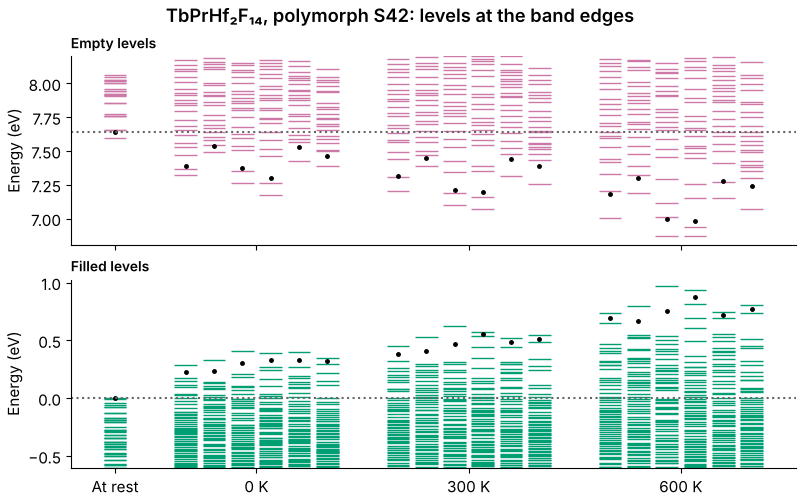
The levels at each band edge's wave vector in the main supercell, at rest and in each displaced arrangement that is used, measured from the highest filled level at rest. Black dots are the means that stand for the edges, and the dotted lines are those at rest.

### Limits

No bar covers the functional's error in the coupling. Self-trapping and spin–orbit coupling are left out. Each edge is followed at one wave vector, and another may pass it.

The valence edge lies among many close levels, so its outermost ones pick out whichever sites the displacements favour. Reversal doesn't cancel that, and it grows with the supercell. Its wider group moves by +203, +345 and +567 meV, which that edge's standard errors don't cover, and the error from the choice of levels is one-sided, towards a smaller shift.

The phonons are those of the potential's own structure, whose atoms lie up to 0.15 Å from DFT's.

Fröhlich's coupling constant is 15.2 for holes and 12.2 for electrons, from the masses at the very edges and summed over all polar phonons (thermally averaged masses and one effective phonon, as used for mobility, give other values). The longer polar waves are taken only to lowest order, which no bar covers.

The longer polar waves' part is for a free electron and a free hole, and would be smaller for a bound pair. Its bar is from halving and doubling the masses.

Thermal expansion is left out.

### Wall time and hardware

Phonons by finite displacements in PET-MAD, supercells of 108 and 36 atoms: 135 s of wall time on 16 virtual x86-64 CPUs (AMD EPYC), loading included

## Molecular dynamics of TbPrHf2F14, polymorph S42

Classical molecular dynamics in a learned interatomic potential, by velocity Verlet with stochastic rescaling of the velocities and of the cell, which sample the constant-temperature, constant-pressure ensemble. It asks whether the structure survives heat, where it melts, and how its atoms move. The nuclei are classical, which overstates the heat capacity and the expansion of light or stiffly bound atoms near room temperature, and understates their motion. The potential has no explicit electrons. The runs last tens of picoseconds in small boxes, so surviving them shows that nothing happens quickly, and says nothing of slow decomposition.

### The box

Relaxed again in the learned potential, the cell has 36 atoms, with a = 4.866, b = 10.232 and c = 10.301 Å, α = 77.7°, β = 103.7° and γ = 103.8°. Its volume is 13.258 Å³ per atom, 3.6% more than in r²SCAN+rVV10. This is the smallest cell with its shortest edges, and all directions below refer to it.

| Atom | Element | x | y | z |
| --- | --- | --- | --- | --- |
| 1 | F | 0.2660 | 0.1607 | 0.5433 |
| 2 | F | 0.1072 | 0.9216 | 0.3575 |
| 3 | F | 0.8097 | 0.8909 | 0.0956 |
| 4 | F | 0.2629 | 0.6040 | 0.4024 |
| 5 | F | 0.2565 | 0.3960 | 0.5976 |
| 6 | F | 0.7923 | 0.6937 | 0.3314 |
| 7 | F | 0.1093 | 0.3485 | 0.3463 |
| 8 | F | 0.8719 | 0.5987 | 0.5871 |
| 9 | F | 0.6827 | 0.1384 | 0.3806 |
| 10 | F | 0.1637 | 0.8616 | 0.6194 |
| 11 | F | 0.6511 | 0.8411 | 0.8484 |
| 12 | F | 0.9616 | 0.1589 | 0.1516 |
| 13 | F | 0.5619 | 0.8393 | 0.4567 |
| 14 | F | 0.8281 | 0.0784 | 0.6425 |
| 15 | F | 0.9773 | 0.5676 | 0.1367 |
| 16 | F | 0.8093 | 0.3492 | 0.9462 |
| 17 | F | 0.7672 | 0.3063 | 0.6686 |
| 18 | F | 0.3064 | 0.2063 | 0.8298 |
| 19 | F | 0.2704 | 0.7937 | 0.1702 |
| 20 | F | 0.8232 | 0.1091 | 0.9044 |
| 21 | F | 0.1955 | 0.8948 | 0.9188 |
| 22 | F | 0.3819 | 0.1052 | 0.0812 |
| 23 | F | 0.8934 | 0.6337 | 0.8743 |
| 24 | F | 0.3854 | 0.3663 | 0.1257 |
| 25 | F | 0.6862 | 0.4013 | 0.4129 |
| 26 | F | 0.4146 | 0.6515 | 0.6537 |
| 27 | F | 0.2729 | 0.4324 | 0.8633 |
| 28 | F | 0.5139 | 0.6508 | 0.0538 |
| 29 | Pr | 0.4254 | 0.0266 | 0.7508 |
| 30 | Pr | 0.6480 | 0.9734 | 0.2492 |
| 31 | Tb | 0.4144 | 0.5252 | 0.2523 |
| 32 | Tb | 0.6369 | 0.4748 | 0.7477 |
| 33 | Hf | 0.1553 | 0.7390 | 0.4879 |
| 34 | Hf | 0.9284 | 0.2610 | 0.5121 |
| 35 | Hf | 0.1464 | 0.2488 | 0.9869 |
| 36 | Hf | 0.9108 | 0.7512 | 0.0131 |

It was repeated 3×2×2 times, which gives 432 atoms and a box 13.9 Å wide at its narrowest. The time step was 2 fs, set by the lightest atom.

### Heating until it flows

Three independent runs began at 100 K and were heated at 20 K/ps at zero pressure, with the cell free to change size and shape. The first run's table has every element. Each row is a mean over 2 ps. An element's order is the projection of its 20 strongest Bragg amplitudes on those of the crystal at rest, Re Σ F(hkl) F₀(hkl)* / Σ |F₀(hkl)|². Vibration lowers it gently, and melting takes it to 0. Its move is the mean squared shift, in Å², of its atoms' mean positions since two rows before. The order counts as lost from where its mean over the atoms stays under 0.25, which sliding layers or turning groups can bring about too. The box flows from where every element's move stays over 1.5 Å².

| T (K) | Enthalpy (meV/atom) | V (Å³/atom) | F order | Pr order | Tb order | Hf order | Mean order | F move | Pr move | Tb move | Hf move |
| --- | --- | --- | --- | --- | --- | --- | --- | --- | --- | --- | --- |
| 120 | 0.0 | 13.340 | 0.98 | 1.00 | 1.00 | 0.99 | 0.98 | 0.00 | 0.00 | 0.00 | 0.00 |
| 160 | 10.5 | 13.411 | 0.98 | 0.99 | 0.99 | 0.99 | 0.98 | 0.00 | 0.00 | 0.00 | 0.00 |
| 200 | 20.1 | 13.450 | 0.97 | 0.99 | 0.99 | 0.99 | 0.97 | 0.00 | 0.00 | 0.00 | 0.00 |
| 240 | 31.4 | 13.554 | 0.96 | 0.99 | 0.99 | 0.99 | 0.97 | 0.00 | 0.00 | 0.00 | 0.00 |
| 280 | 42.7 | 13.622 | 0.95 | 0.99 | 0.99 | 0.99 | 0.96 | 0.00 | 0.00 | 0.00 | 0.00 |
| 320 | 52.8 | 13.728 | 0.95 | 0.98 | 0.99 | 0.99 | 0.96 | 0.00 | 0.00 | 0.00 | 0.00 |
| 360 | 63.1 | 13.769 | 0.94 | 0.98 | 0.98 | 0.98 | 0.95 | 0.01 | 0.00 | 0.00 | 0.00 |
| 400 | 72.4 | 13.801 | 0.93 | 0.98 | 0.98 | 0.98 | 0.94 | 0.00 | 0.00 | 0.00 | 0.00 |
| 440 | 82.9 | 13.878 | 0.91 | 0.98 | 0.98 | 0.98 | 0.93 | 0.00 | 0.00 | 0.00 | 0.00 |
| 480 | 92.9 | 14.050 | 0.90 | 0.97 | 0.97 | 0.98 | 0.91 | 0.02 | 0.00 | 0.00 | 0.00 |
| 520 | 108.6 | 14.294 | 0.79 | 0.96 | 0.97 | 0.97 | 0.83 | 0.07 | 0.01 | 0.01 | 0.01 |
| 560 | 116.2 | 14.405 | 0.74 | 0.96 | 0.96 | 0.97 | 0.79 | 0.07 | 0.00 | 0.00 | 0.00 |
| 600 | 126.5 | 14.314 | 0.72 | 0.96 | 0.97 | 0.97 | 0.78 | 0.01 | 0.00 | 0.00 | 0.00 |
| 640 | 135.9 | 14.323 | 0.72 | 0.96 | 0.96 | 0.97 | 0.77 | 0.00 | 0.00 | 0.00 | 0.00 |
| 680 | 152.9 | 14.450 | 0.70 | 0.96 | 0.96 | 0.97 | 0.76 | 0.01 | 0.00 | 0.00 | 0.00 |
| 720 | 162.7 | 14.521 | 0.69 | 0.96 | 0.96 | 0.97 | 0.75 | 0.01 | 0.00 | 0.00 | 0.00 |
| 760 | 167.6 | 14.475 | 0.66 | 0.95 | 0.96 | 0.96 | 0.73 | 0.01 | 0.00 | 0.00 | 0.00 |
| 800 | 180.6 | 14.438 | 0.69 | 0.96 | 0.96 | 0.96 | 0.75 | 0.01 | 0.00 | 0.00 | 0.00 |
| 840 | 195.3 | 14.466 | 0.67 | 0.96 | 0.96 | 0.96 | 0.73 | 0.01 | 0.00 | 0.00 | 0.00 |
| 880 | 206.2 | 14.586 | 0.64 | 0.95 | 0.95 | 0.96 | 0.71 | 0.03 | 0.01 | 0.01 | 0.00 |
| 920 | 220.3 | 14.741 | 0.58 | 0.94 | 0.95 | 0.97 | 0.66 | 0.09 | 0.01 | 0.01 | 0.01 |
| 960 | 228.9 | 14.835 | 0.54 | 0.95 | 0.95 | 0.97 | 0.63 | 0.11 | 0.01 | 0.01 | 0.01 |
| 1000 | 241.6 | 14.927 | 0.44 | 0.94 | 0.95 | 0.96 | 0.55 | 0.10 | 0.01 | 0.01 | 0.01 |
| 1040 | 253.5 | 14.978 | 0.46 | 0.93 | 0.95 | 0.96 | 0.57 | 0.08 | 0.01 | 0.01 | 0.01 |
| 1080 | 250.8 | 14.730 | 0.41 | 0.92 | 0.94 | 0.96 | 0.53 | 0.16 | 0.02 | 0.01 | 0.01 |
| 1120 | 279.1 | 14.883 | 0.43 | 0.93 | 0.94 | 0.96 | 0.55 | 0.10 | 0.01 | 0.00 | 0.00 |
| 1160 | 286.8 | 14.892 | 0.42 | 0.92 | 0.94 | 0.95 | 0.54 | 0.13 | 0.01 | 0.00 | 0.01 |
| 1200 | 286.1 | 14.873 | 0.42 | 0.93 | 0.94 | 0.95 | 0.54 | 0.25 | 0.02 | 0.02 | 0.02 |
| 1240 | 308.0 | 14.895 | 0.46 | 0.93 | 0.94 | 0.95 | 0.57 | 0.26 | 0.01 | 0.01 | 0.00 |
| 1280 | 327.9 | 14.962 | 0.43 | 0.93 | 0.93 | 0.95 | 0.54 | 0.30 | 0.02 | 0.01 | 0.02 |
| 1320 | 334.3 | 14.827 | 0.42 | 0.92 | 0.93 | 0.93 | 0.53 | 0.20 | 0.02 | 0.02 | 0.01 |
| 1360 | 357.3 | 14.839 | 0.35 | 0.87 | 0.89 | 0.90 | 0.47 | 0.47 | 0.03 | 0.03 | 0.03 |
| 1400 | 374.5 | 14.860 | 0.32 | 0.86 | 0.87 | 0.87 | 0.44 | 1.15 | 0.08 | 0.06 | 0.05 |
| 1440 | 399.4 | 15.000 | 0.28 | 0.84 | 0.86 | 0.82 | 0.41 | 1.83 | 0.12 | 0.12 | 0.08 |
| 1480 | 415.1 | 15.286 | 0.25 | 0.75 | 0.77 | 0.67 | 0.35 | 2.83 | 0.52 | 0.48 | 0.36 |
| 1520 | 415.5 | 15.326 | 0.14 | 0.64 | 0.65 | 0.41 | 0.23 | 3.01 | 0.85 | 0.91 | 0.80 |
| 1560 | 427.7 | 15.910 | 0.14 | 0.61 | 0.61 | 0.37 | 0.22 | 3.00 | 0.76 | 0.62 | 0.61 |
| 1600 | 452.3 | 16.059 | 0.13 | 0.53 | 0.52 | 0.30 | 0.19 | 2.73 | 0.54 | 0.52 | 0.41 |
| 1640 | 441.9 | 16.017 | 0.13 | 0.54 | 0.50 | 0.29 | 0.19 | 2.82 | 0.31 | 0.39 | 0.17 |
| 1680 | 451.8 | 15.986 | 0.15 | 0.50 | 0.49 | 0.28 | 0.21 | 2.61 | 0.50 | 0.50 | 0.30 |
| 1720 | 485.7 | 16.019 | 0.13 | 0.44 | 0.43 | 0.22 | 0.17 | 3.82 | 0.51 | 0.54 | 0.32 |
| 1760 | 487.0 | 16.143 | 0.11 | 0.42 | 0.39 | 0.20 | 0.15 | 5.45 | 0.55 | 0.52 | 0.28 |
| 1800 | 499.5 | 16.034 | 0.14 | 0.43 | 0.46 | 0.25 | 0.18 | 4.84 | 0.53 | 0.44 | 0.29 |
| 1840 | 519.4 | 16.001 | 0.11 | 0.44 | 0.47 | 0.25 | 0.16 | 4.44 | 0.68 | 0.50 | 0.29 |
| 1880 | 544.0 | 16.259 | 0.13 | 0.43 | 0.44 | 0.25 | 0.18 | 4.36 | 0.56 | 0.34 | 0.29 |
| 1920 | 571.1 | 16.275 | 0.09 | 0.32 | 0.35 | 0.19 | 0.13 | 5.31 | 0.97 | 0.73 | 0.55 |
| 1960 | 577.0 | 16.579 | 0.02 | 0.19 | 0.17 | 0.09 | 0.05 | 6.94 | 1.62 | 2.51 | 1.73 |
| 2000 | 624.8 | 17.224 | 0.02 | 0.13 | 0.10 | 0.04 | 0.04 | 11.04 | 4.69 | 4.84 | 4.40 |
| 2040 | 640.7 | 17.800 | -0.01 | 0.08 | 0.04 | 0.06 | 0.00 | 15.15 | 9.80 | 7.54 | 6.50 |
| 2080 | 659.2 | 17.965 | 0.01 | 0.01 | 0.06 | 0.01 | 0.01 | 16.02 | 9.73 | 11.89 | 9.19 |
| 2120 | 675.2 | 17.948 | 0.00 | -0.02 | -0.02 | 0.00 | 0.00 | 13.82 | 9.12 | 8.50 | 7.06 |

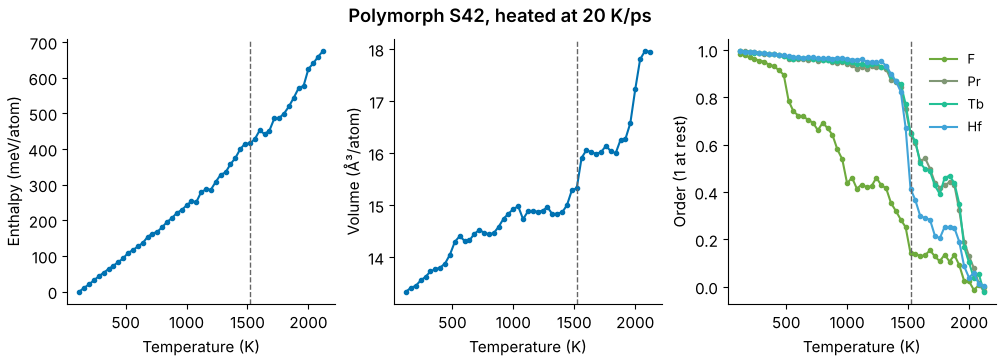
The enthalpy (from the first point), volume and each element's order as polymorph S42 is heated at 20 K/ps in the learned potential. The dashed line, at 1520 K, is where the order's mean over the atoms falls under 0.25 for good.

Heated at 20 K/ps, the crystal lost its order at about 1520 K, and all its atoms flowed from about 1960 K.

Another run, with the order's mean over the atoms, and the least move among the elements:

| T (K) | Enthalpy (meV/atom) | V (Å³/atom) | Mean order | Move |
| --- | --- | --- | --- | --- |
| 120 | 0.0 | 13.345 | 0.99 | 0.00 |
| 160 | 9.5 | 13.396 | 0.98 | 0.00 |
| 200 | 20.7 | 13.587 | 0.98 | 0.00 |
| 240 | 30.6 | 13.576 | 0.97 | 0.00 |
| 280 | 40.6 | 13.645 | 0.97 | 0.00 |
| 320 | 54.2 | 13.743 | 0.95 | 0.00 |
| 360 | 63.5 | 13.983 | 0.94 | 0.00 |
| 400 | 73.9 | 13.980 | 0.91 | 0.00 |
| 440 | 84.9 | 14.127 | 0.85 | 0.00 |
| 480 | 90.4 | 14.203 | 0.79 | 0.00 |
| 520 | 104.1 | 14.215 | 0.78 | 0.00 |
| 560 | 110.1 | 14.256 | 0.77 | 0.00 |
| 600 | 125.9 | 14.345 | 0.77 | 0.00 |
| 640 | 137.7 | 14.336 | 0.77 | 0.00 |
| 680 | 146.1 | 14.295 | 0.75 | 0.00 |
| 720 | 150.4 | 14.354 | 0.76 | 0.00 |
| 760 | 171.5 | 14.368 | 0.75 | 0.00 |
| 800 | 179.8 | 14.415 | 0.76 | 0.00 |
| 840 | 187.1 | 14.525 | 0.74 | 0.00 |
| 880 | 198.3 | 14.548 | 0.73 | 0.00 |
| 920 | 217.8 | 14.812 | 0.67 | 0.01 |
| 960 | 229.3 | 14.784 | 0.57 | 0.02 |
| 1000 | 249.0 | 14.958 | 0.57 | 0.01 |
| 1040 | 252.1 | 14.849 | 0.57 | 0.01 |
| 1080 | 260.9 | 14.841 | 0.59 | 0.00 |
| 1120 | 267.0 | 14.901 | 0.59 | 0.00 |
| 1160 | 285.0 | 15.064 | 0.58 | 0.00 |
| 1200 | 297.2 | 14.896 | 0.56 | 0.01 |
| 1240 | 309.3 | 14.953 | 0.56 | 0.01 |
| 1280 | 319.6 | 14.961 | 0.53 | 0.01 |
| 1320 | 335.2 | 14.808 | 0.54 | 0.01 |
| 1360 | 352.0 | 14.764 | 0.48 | 0.01 |
| 1400 | 360.3 | 15.014 | 0.52 | 0.01 |
| 1440 | 373.5 | 14.882 | 0.52 | 0.01 |
| 1480 | 379.5 | 14.951 | 0.53 | 0.01 |
| 1520 | 394.5 | 15.016 | 0.50 | 0.02 |
| 1560 | 411.0 | 14.933 | 0.48 | 0.02 |
| 1600 | 419.5 | 14.884 | 0.44 | 0.04 |
| 1640 | 454.4 | 15.173 | 0.41 | 0.11 |
| 1680 | 477.6 | 15.578 | 0.29 | 0.40 |
| 1720 | 496.4 | 15.836 | 0.25 | 0.49 |
| 1760 | 514.9 | 15.859 | 0.21 | 0.90 |
| 1800 | 533.7 | 15.732 | 0.13 | 1.36 |
| 1840 | 568.1 | 15.965 | 0.11 | 1.20 |
| 1880 | 585.8 | 16.395 | 0.05 | 2.55 |
| 1920 | 615.0 | 16.990 | 0.02 | 4.68 |
| 1960 | 626.3 | 17.147 | 0.00 | 5.67 |
| 2000 | 656.4 | 17.465 | 0.00 | 6.17 |
| 2040 | 673.1 | 18.024 | 0.00 | 7.00 |

Another run, with the order's mean over the atoms, and the least move among the elements:

| T (K) | Enthalpy (meV/atom) | V (Å³/atom) | Mean order | Move |
| --- | --- | --- | --- | --- |
| 120 | 0.0 | 13.308 | 0.98 | 0.00 |
| 160 | 10.1 | 13.347 | 0.98 | 0.00 |
| 200 | 20.3 | 13.468 | 0.98 | 0.00 |
| 240 | 31.8 | 13.570 | 0.97 | 0.00 |
| 280 | 40.5 | 13.674 | 0.96 | 0.00 |
| 320 | 51.1 | 13.730 | 0.96 | 0.00 |
| 360 | 62.1 | 13.971 | 0.95 | 0.00 |
| 400 | 73.1 | 13.945 | 0.94 | 0.00 |
| 440 | 83.0 | 13.974 | 0.93 | 0.00 |
| 480 | 94.5 | 13.977 | 0.92 | 0.00 |
| 520 | 105.6 | 14.071 | 0.90 | 0.00 |
| 560 | 117.8 | 14.177 | 0.88 | 0.00 |
| 600 | 128.2 | 14.299 | 0.82 | 0.00 |
| 640 | 136.1 | 14.359 | 0.76 | 0.00 |
| 680 | 147.2 | 14.365 | 0.76 | 0.00 |
| 720 | 157.0 | 14.504 | 0.76 | 0.00 |
| 760 | 168.5 | 14.454 | 0.78 | 0.00 |
| 800 | 183.6 | 14.613 | 0.75 | 0.00 |
| 840 | 196.9 | 14.740 | 0.66 | 0.01 |
| 880 | 212.2 | 14.828 | 0.59 | 0.01 |
| 920 | 221.4 | 14.939 | 0.58 | 0.01 |
| 960 | 223.4 | 14.814 | 0.55 | 0.00 |
| 1000 | 237.2 | 14.790 | 0.57 | 0.00 |
| 1040 | 256.2 | 14.869 | 0.54 | 0.01 |
| 1080 | 276.8 | 14.915 | 0.53 | 0.00 |
| 1120 | 277.6 | 14.829 | 0.56 | 0.01 |
| 1160 | 279.7 | 14.924 | 0.54 | 0.01 |
| 1200 | 301.5 | 14.862 | 0.52 | 0.01 |
| 1240 | 310.5 | 14.826 | 0.53 | 0.01 |
| 1280 | 326.4 | 15.010 | 0.53 | 0.00 |
| 1320 | 333.9 | 14.987 | 0.53 | 0.01 |
| 1360 | 337.5 | 14.969 | 0.52 | 0.01 |
| 1400 | 357.0 | 15.002 | 0.52 | 0.01 |
| 1440 | 374.2 | 14.946 | 0.47 | 0.03 |
| 1480 | 402.1 | 14.971 | 0.47 | 0.03 |
| 1520 | 418.7 | 15.117 | 0.39 | 0.11 |
| 1560 | 419.3 | 15.127 | 0.37 | 0.14 |
| 1600 | 441.0 | 15.732 | 0.30 | 0.40 |
| 1640 | 457.5 | 15.711 | 0.28 | 0.38 |
| 1680 | 466.5 | 15.961 | 0.21 | 0.71 |
| 1720 | 489.0 | 16.179 | 0.16 | 1.11 |
| 1760 | 498.2 | 16.086 | 0.17 | 0.57 |
| 1800 | 487.3 | 15.959 | 0.17 | 0.43 |
| 1840 | 522.5 | 16.107 | 0.15 | 0.39 |
| 1880 | 537.4 | 16.230 | 0.16 | 0.35 |
| 1920 | 541.9 | 16.196 | 0.16 | 0.34 |
| 1960 | 568.0 | 16.309 | 0.14 | 0.30 |
| 2000 | 584.5 | 16.522 | 0.13 | 0.38 |
| 2040 | 605.0 | 16.174 | 0.10 | 0.61 |
| 2080 | 642.5 | 16.701 | 0.06 | 1.70 |
| 2120 | 685.1 | 17.469 | 0.02 | 3.40 |
| 2160 | 685.9 | 18.005 | 0.01 | 5.49 |
| 2200 | 692.8 | 17.916 | 0.02 | 6.78 |
| 2240 | 712.7 | 18.411 | 0.00 | 9.34 |
| 2280 | 730.5 | 19.099 | -0.01 | 16.36 |

Read in the same way, the runs give:

| Run | Order lost (K) | Flows (K) |
| --- | --- | --- |
| 1 | 1520 | 1960 |
| 2 | 1720 | 1880 |
| 3 | 1680 | 2080 |

Over 3 independent heating runs the order was lost at 1640 ± 61 K. That error is the runs' scatter, and leaves out the potential's own. It is the standard error of the mean, or half the step between rows if that is larger.

### The crystal beside its own melt

A second copy of the box was melted, and cooled to 1360 K. That melt and the crystal were each followed there for 8 ps at zero pressure. The enthalpy is from the crystal at rest. Errors are from five blocks, and are doubled, since blocks so short are correlated.

|  | Enthalpy (meV/atom) | V (Å³/atom) |
| --- | --- | --- |
| Crystal | 383.9 ± 8.2 | 14.937 ± 0.094 |
| Melt | 459.0 ± 6.3 | 16.060 ± 0.113 |

So the heat of melting at that temperature is 459.0 − 383.9 = 75 ± 10 meV per atom, and the volume changes by 16.060/14.937 − 1 = 8%. A melt that is thick at that temperature may not have had time to settle, which those errors leave out.

A surface takes away the barrier to melting, so such a melt was stacked on a slab of the crystal 39.7 Å thick, cut across the b axis where that leaves the least dipole. That gave 1296 atoms, 63.0 Å long, with two interfaces of 323 Å². Copies settled for 4 ps at each temperature and then ran for 40 ps at zero pressure. Melting takes up heat and freezing gives it out, so the enthalpy shows which side grows. The table has it in meV per atom, from the mean of each run's first three values.

| Time (ps) | 1100 K | 1230 K | 1370 K | 1510 K | 1650 K | 1780 K |
| --- | --- | --- | --- | --- | --- | --- |
| 1 | 1.0 | 4.9 | 0.4 | -6.7 | -7.2 | -7.0 |
| 3 | 0.7 | 1.4 | -0.7 | -0.2 | 5.1 | -0.4 |
| 5 | -1.7 | -6.3 | 0.3 | 6.9 | 2.1 | 7.4 |
| 7 | -1.0 | -3.1 | 0.2 | 8.1 | 7.1 | 14.4 |
| 9 | -6.1 | 4.2 | 5.7 | 7.9 | 9.3 | 11.5 |
| 11 | -5.1 | -1.2 | 3.6 | 15.8 | 2.3 | 16.1 |
| 13 | -6.7 | 4.6 | 9.8 | 7.5 | 10.7 | 34.3 |
| 15 | -7.8 | -6.2 | 7.7 | 9.5 | 2.6 | 21.1 |
| 17 | -7.4 | -2.4 | 10.6 | 11.8 | -0.2 | 16.7 |
| 19 | -6.3 | -3.1 | 21.5 | 13.8 | 6.8 | 17.5 |
| 21 | -14.4 | -3.7 | 14.2 | 25.4 | 2.4 | 7.9 |
| 23 | -9.5 | -1.3 | 15.5 | 18.6 | 15.2 | 7.0 |
| 25 | -10.5 | -0.5 | 12.9 | 16.7 | 14.0 | 6.5 |
| 27 | -9.5 | 0.8 | 22.4 | 22.8 | 17.6 | 15.3 |
| 29 | -15.3 | 8.1 | 13.8 | 21.3 | 8.4 | 18.5 |
| 31 | -7.4 | 0.2 | 16.7 | 26.5 | 11.7 | 17.9 |
| 33 | -5.6 | -1.7 | 19.4 | 18.6 | 16.8 | 22.4 |
| 35 | -7.4 | -2.4 | 25.7 | 16.6 | 15.9 | 25.8 |
| 37 | -20.9 | 1.7 | 26.4 | 31.6 | 22.4 | 20.1 |
| 39 | -15.3 | -5.0 | 25.8 | 23.4 | 13.2 | 21.0 |

The mean of the last three values, over the heat of melting of 75 meV per atom, is the run's rise, which is about the share of the box that melted between those times. It misses what melted sooner, so it can be small in a hot run whose slab has gone. Its error is from the scatter between successive values, taken 1.6 times since they are correlated. The table also gives the share of each element's atoms in the slab that ended within 1.5 Å of where they began, and the share of the melt's atoms within 0.7 Å of the crystal's lattice, carried on beyond its faces, at the start and at the end. A run melts if its rise is over 6% and over twice its error. If instead no element kept 30% of its places, its slab counts as gone, by melting while it settled, provided that a colder run melted. Otherwise it has only left its places, as sliding would do too. It grows if half the melt ends on the lattice, or if the enthalpy fell by 6% and the share on the lattice rose by 10 points, since a cold melt also gives out heat by relaxing.

| T (K) | Rise (%) | F kept (%) | Pr kept (%) | Tb kept (%) | Hf kept (%) | Melt on the lattice (%) | Verdict |
| --- | --- | --- | --- | --- | --- | --- | --- |
| 1100 | -19 ± 6 | 62 | 96 | 96 | 96 | 9 to 8 | steady |
| 1230 | -3 ± 6 | 43 | 83 | 94 | 93 | 6 to 9 | steady |
| 1370 | 35 ± 6 | 7 | 23 | 33 | 35 | 4 to 6 | melts |
| 1510 | 32 ± 8 | 1 | 4 | 6 | 6 | 7 to 6 | melts |
| 1650 | 23 ± 8 | 0 | 6 | 2 | 2 | 5 to 9 | melts |
| 1780 | 30 ± 9 | 0 | 2 | 2 | 1 | 4 to 7 | melts |

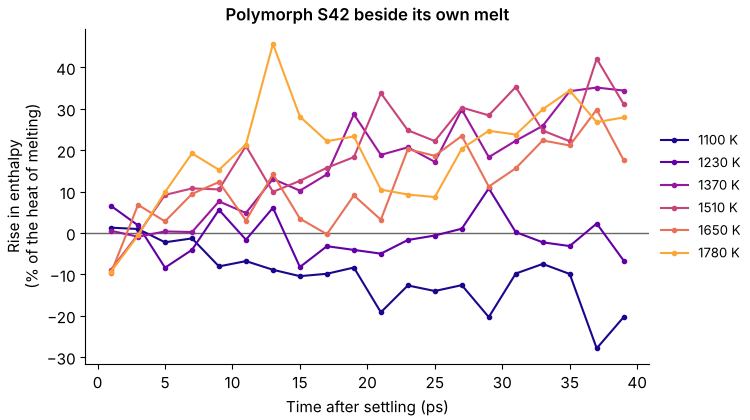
The enthalpy of a box of polymorph S42 and its melt against time, at 6 temperatures, from each run's start and as a share of the heat of melting. A rising line is melting, and a falling one is growth or a relaxing melt. A level line is a slab that neither melts nor grows, or one that has already gone.

Beside its own melt it melted from 1370 K, and at 1230 K did not clearly melt in 40 ps. It was never seen to grow, so the melting point may be well below 1370 K, and below runs in which the slab stood. A complex crystal grows far more slowly than it melts, and a slab this thin can melt a little below the bulk. This is melting to a liquid of the same composition, and a real sample may first split into other compounds, which takes longer than any of these runs.

### Runs at fixed temperatures

Independent runs began from the crystal at rest. Each settled for 10 ps and was measured for 20 ps at zero pressure, and then ran for 20 ps in its mean cell with a weak thermostat, so that the vibrations are undisturbed. The temperatures were chosen from the runs above. The enthalpy is measured from the crystal at rest, and errors are from five blocks.

| T set (K) | T found (K) | Enthalpy (meV/atom) | V (Å³/atom) | a (Å) | b (Å) | c (Å) | α (°) | β (°) | γ (°) |
| --- | --- | --- | --- | --- | --- | --- | --- | --- | --- |
| 300 | 306 | 80.3 ± 0.4 | 13.715 ± 0.034 | 5.029 ± 0.014 | 10.231 ± 0.006 | 10.360 ± 0.017 | 77.54 ± 0.07 | 104.16 ± 0.14 | 104.39 ± 0.18 |
| 550 | 552 | 144.3 ± 1.1 | 14.253 ± 0.006 | 5.373 ± 0.008 | 10.021 ± 0.014 | 10.400 ± 0.013 | 76.46 ± 0.10 | 104.91 ± 0.16 | 105.48 ± 0.20 |
| 775 | 765 | 207.9 ± 1.2 | 14.796 ± 0.030 | 5.327 ± 0.005 | 10.436 ± 0.011 | 10.416 ± 0.014 | 77.08 ± 0.12 | 104.93 ± 0.06 | 105.02 ± 0.07 |
| 1000 | 1003 | 273.2 ± 1.9 | 14.870 ± 0.017 | 5.350 ± 0.009 | 10.429 ± 0.016 | 10.397 ± 0.016 | 77.14 ± 0.15 | 104.58 ± 0.08 | 104.62 ± 0.11 |
| 1250 | 1256 | 346.1 ± 2.8 | 14.870 ± 0.022 | 5.361 ± 0.014 | 10.420 ± 0.014 | 10.406 ± 0.026 | 76.80 ± 0.07 | 104.70 ± 0.13 | 104.76 ± 0.08 |

A run that is still changing shows a drift. These are successive tenths of each measured stretch, as the enthalpy in meV per atom and V in Å³ per atom.

| Tenth | 300 K | 550 K | 775 K | 1000 K | 1250 K |
| --- | --- | --- | --- | --- | --- |
| 1 | 79.6, 13.582 | 143.1, 14.215 | 208.0, 14.726 | 272.5, 14.891 | 344.4, 14.863 |
| 2 | 82.2, 13.659 | 146.8, 14.268 | 210.4, 14.725 | 272.2, 14.893 | 348.3, 14.953 |
| 3 | 78.5, 13.640 | 147.9, 14.319 | 205.2, 14.809 | 282.3, 14.832 | 357.4, 14.690 |
| 4 | 80.6, 13.813 | 144.1, 14.187 | 210.4, 14.738 | 278.2, 14.821 | 346.8, 14.878 |
| 5 | 79.4, 13.806 | 139.8, 14.271 | 212.3, 14.884 | 269.3, 14.823 | 341.3, 14.929 |
| 6 | 82.2, 13.857 | 140.6, 14.246 | 210.2, 14.881 | 270.4, 14.863 | 338.0, 14.856 |
| 7 | 81.0, 13.812 | 147.8, 14.281 | 210.3, 14.724 | 267.0, 14.871 | 332.4, 14.839 |
| 8 | 80.8, 13.596 | 143.7, 14.262 | 203.9, 14.772 | 273.4, 14.869 | 347.3, 14.896 |
| 9 | 79.4, 13.704 | 144.8, 14.213 | 202.1, 14.892 | 272.2, 14.933 | 353.6, 14.875 |
| 10 | 78.9, 13.681 | 144.5, 14.265 | 205.9, 14.807 | 274.1, 14.905 | 351.4, 14.917 |

Straight lines were put through the runs at 300 and 550 K. They take the two coldest runs, and further ones for as long as the framework stands, no element diffuses and the relaxed frame stays within 3 meV per atom of the coldest's (below). A line's slope is Σ (T − T̄) y / Σ (T − T̄)², where T is the temperature found and Σ (T − T̄)² = 30258 K². With y = ln V, the volume's expansion is 4.730/30258 = 156 ± 10 × 10⁻⁶/K. The same for a, b and c gives 269 ± 13, -85 ± 6 and 16 ± 8 × 10⁻⁶/K. With y the enthalpy in meV, the heat capacity is 7877/30258 = 0.2603 meV/K per atom, or 3.02 ± 0.05 k. The errors are from the blocks' errors, or from the points' scatter about the line where that is larger. These are means over that range with classical nuclei, and a classical harmonic crystal has exactly 3 k.

### Whether it survives

The last frame of each run was relaxed at 0 K, cell and all. A crystal that only vibrated returns to its starting energy, one that gathered defects ends above it, and an end below it is a lower structure or distortion that this box can hold. The framework counts as standing if the order's mean over the atoms is over 0.2 and some element's is over 0.3.

| T (K) | F order | Pr order | Tb order | Hf order | Mean order | Relaxed energy (meV/atom) | Relaxed V (Å³/atom) | Atoms off their sites |
| --- | --- | --- | --- | --- | --- | --- | --- | --- |
| 300 | 0.95 | 0.99 | 0.99 | 0.99 | 0.96 | 0.0 | 13.271 | 0 |
| 550 | 0.70 | 0.96 | 0.96 | 0.96 | 0.76 | -1.3 | 13.945 | 96 F |
| 775 | 0.47 | 0.94 | 0.95 | 0.97 | 0.58 | 4.9 | 13.898 | 207 F |
| 1000 | 0.44 | 0.94 | 0.95 | 0.96 | 0.56 | 4.9 | 14.348 | 195 F |
| 1250 | 0.42 | 0.92 | 0.94 | 0.95 | 0.54 | 4.2 | 14.182 | 198 F |

The framework stood for 50 ps at 300, 550, 775, 1000 and 1250 K. Relaxed at 0 K, the last frame from 300 K returned to the starting structure. That from 550 K ended 1.3 meV per atom below the starting structure, with 96 atoms more than 0.7 Å from any starting site of their element. That from 1000 K ended 4.9 meV per atom above the starting structure, with 195 atoms more than 0.7 Å from any starting site of their element, and 775 and 1250 K gave a higher state too. F changed place at 1000 and 1250 K without travelling far, whether by hops, by groups that turn or by a part that slid.

### Thermal motion

The atoms' paths were followed over the last 40 ps of each run.

The mean squared displacement of F, in Å²:

| Time (ps) | 300 K | 550 K | 775 K | 1000 K | 1250 K |
| --- | --- | --- | --- | --- | --- |
| 0.05 | 0.051 | 0.095 | 0.135 | 0.178 | 0.219 |
| 0.10 | 0.082 | 0.162 | 0.244 | 0.322 | 0.399 |
| 0.15 | 0.095 | 0.197 | 0.320 | 0.425 | 0.528 |
| 0.25 | 0.093 | 0.207 | 0.383 | 0.512 | 0.644 |
| 0.45 | 0.089 | 0.178 | 0.392 | 0.525 | 0.676 |
| 0.75 | 0.078 | 0.170 | 0.395 | 0.523 | 0.685 |
| 1.35 | 0.085 | 0.171 | 0.433 | 0.558 | 0.749 |
| 2.30 | 0.084 | 0.175 | 0.460 | 0.585 | 0.816 |
| 4.00 | 0.085 | 0.172 | 0.481 | 0.607 | 0.907 |
| 6.00 | 0.085 | 0.173 | 0.499 | 0.613 | 1.020 |
| 8.00 | 0.086 | 0.169 | 0.523 | 0.639 | 1.119 |
| 10.00 | 0.086 | 0.171 | 0.514 | 0.627 | 1.233 |
| 12.00 | 0.082 | 0.175 | 0.514 | 0.669 | 1.343 |
| 14.00 | 0.083 | 0.167 | 0.520 | 0.680 | 1.475 |
| 16.00 | 0.086 | 0.176 | 0.484 | 0.712 | 1.607 |

The mean squared displacement of Pr, in Å²:

| Time (ps) | 300 K | 550 K | 775 K | 1000 K | 1250 K |
| --- | --- | --- | --- | --- | --- |
| 0.05 | 0.011 | 0.021 | 0.028 | 0.038 | 0.048 |
| 0.10 | 0.029 | 0.055 | 0.073 | 0.099 | 0.128 |
| 0.15 | 0.039 | 0.072 | 0.096 | 0.134 | 0.180 |
| 0.25 | 0.046 | 0.078 | 0.110 | 0.153 | 0.213 |
| 0.45 | 0.047 | 0.068 | 0.096 | 0.136 | 0.202 |
| 0.75 | 0.032 | 0.059 | 0.087 | 0.125 | 0.182 |
| 1.35 | 0.040 | 0.058 | 0.092 | 0.130 | 0.190 |
| 2.30 | 0.038 | 0.064 | 0.094 | 0.135 | 0.192 |
| 4.00 | 0.039 | 0.059 | 0.092 | 0.134 | 0.198 |
| 6.00 | 0.037 | 0.063 | 0.090 | 0.136 | 0.196 |
| 8.00 | 0.040 | 0.060 | 0.096 | 0.134 | 0.207 |
| 10.00 | 0.039 | 0.053 | 0.096 | 0.128 | 0.195 |
| 12.00 | 0.037 | 0.065 | 0.088 | 0.134 | 0.217 |
| 14.00 | 0.037 | 0.060 | 0.088 | 0.127 | 0.200 |
| 16.00 | 0.038 | 0.064 | 0.095 | 0.131 | 0.208 |

The mean squared displacement of Tb, in Å²:

| Time (ps) | 300 K | 550 K | 775 K | 1000 K | 1250 K |
| --- | --- | --- | --- | --- | --- |
| 0.05 | 0.010 | 0.019 | 0.026 | 0.034 | 0.042 |
| 0.10 | 0.027 | 0.049 | 0.067 | 0.088 | 0.115 |
| 0.15 | 0.037 | 0.065 | 0.088 | 0.119 | 0.160 |
| 0.25 | 0.043 | 0.071 | 0.098 | 0.132 | 0.185 |
| 0.45 | 0.042 | 0.063 | 0.084 | 0.118 | 0.175 |
| 0.75 | 0.031 | 0.054 | 0.076 | 0.106 | 0.155 |
| 1.35 | 0.037 | 0.053 | 0.081 | 0.112 | 0.166 |
| 2.30 | 0.035 | 0.059 | 0.085 | 0.115 | 0.166 |
| 4.00 | 0.036 | 0.053 | 0.084 | 0.114 | 0.164 |
| 6.00 | 0.036 | 0.055 | 0.087 | 0.118 | 0.165 |
| 8.00 | 0.037 | 0.051 | 0.084 | 0.121 | 0.168 |
| 10.00 | 0.037 | 0.052 | 0.083 | 0.111 | 0.168 |
| 12.00 | 0.032 | 0.055 | 0.088 | 0.123 | 0.160 |
| 14.00 | 0.035 | 0.054 | 0.085 | 0.110 | 0.160 |
| 16.00 | 0.037 | 0.054 | 0.084 | 0.115 | 0.161 |

The mean squared displacement of Hf, in Å²:

| Time (ps) | 300 K | 550 K | 775 K | 1000 K | 1250 K |
| --- | --- | --- | --- | --- | --- |
| 0.05 | 0.008 | 0.016 | 0.021 | 0.028 | 0.035 |
| 0.10 | 0.020 | 0.039 | 0.053 | 0.069 | 0.089 |
| 0.15 | 0.031 | 0.058 | 0.079 | 0.104 | 0.135 |
| 0.25 | 0.039 | 0.074 | 0.102 | 0.136 | 0.182 |
| 0.45 | 0.035 | 0.060 | 0.081 | 0.111 | 0.161 |
| 0.75 | 0.026 | 0.051 | 0.071 | 0.099 | 0.139 |
| 1.35 | 0.031 | 0.050 | 0.077 | 0.104 | 0.150 |
| 2.30 | 0.031 | 0.056 | 0.080 | 0.107 | 0.151 |
| 4.00 | 0.031 | 0.050 | 0.078 | 0.109 | 0.148 |
| 6.00 | 0.030 | 0.053 | 0.080 | 0.109 | 0.150 |
| 8.00 | 0.034 | 0.050 | 0.080 | 0.107 | 0.152 |
| 10.00 | 0.032 | 0.049 | 0.080 | 0.104 | 0.149 |
| 12.00 | 0.029 | 0.054 | 0.078 | 0.110 | 0.154 |
| 14.00 | 0.029 | 0.052 | 0.075 | 0.104 | 0.156 |
| 16.00 | 0.033 | 0.054 | 0.078 | 0.108 | 0.165 |

U is the variance of an atom's position along one direction, for the atoms that kept to one site, with their mean position over each picosecond within 1 Å of it, and B = 8π²U is the thermal factor that diffraction would measure. Their errors are from the scatter among copies of one site, and from how far the run was off its temperature, and are doubled, since the copies don't move independently. The counts and the furthest move compare an atom's mean position in the last picosecond with that in the first, so they leave out vibration and fast turning. D is a sixth of the slope of the mean squared displacement, between a tenth and four tenths of the run. It is resolved if it's over three times its error, from resampling the atoms, and ten atoms went beyond 2 Å, or if it's over twice its error and five went beyond 6 Å. The element then diffuses if two went beyond 6 Å, and otherwise D is an upper limit. Short of that, it changes place if any atom went beyond 2 Å, and strays if over a quarter of its atoms didn't keep to one site. Otherwise it vibrates, off its site if half its atoms ended over 0.5 Å from any.

| T (K) | Element | Atoms | Kept one site | Median from a site (Å) | U (Å²) | B (Å²) | Over 2 Å | Over 6 Å | Furthest (Å) | D (cm²/s) | Verdict |
| --- | --- | --- | --- | --- | --- | --- | --- | --- | --- | --- | --- |
| 300 | F | 336 | 336 | 0.08 | 0.0138 ± 0.0006 | 1.09 ± 0.05 | 0 | 0 | 0.1 | not resolved | vibrates |
| 300 | Pr | 24 | 24 | 0.05 | 0.0063 ± 0.0003 | 0.49 ± 0.02 | 0 | 0 | 0.1 | not resolved | vibrates |
| 300 | Tb | 24 | 24 | 0.05 | 0.0058 ± 0.0003 | 0.46 ± 0.02 | 0 | 0 | 0.1 | not resolved | vibrates |
| 300 | Hf | 48 | 48 | 0.03 | 0.0050 ± 0.0002 | 0.39 ± 0.02 | 0 | 0 | 0.1 | not resolved | vibrates |
| 550 | F | 336 | 324 | 0.46 | 0.0289 ± 0.0002 | 2.28 ± 0.02 | 0 | 0 | 0.2 | not resolved | vibrates |
| 550 | Pr | 24 | 24 | 0.18 | 0.0105 ± 0.0002 | 0.83 ± 0.02 | 0 | 0 | 0.1 | not resolved | vibrates |
| 550 | Tb | 24 | 24 | 0.16 | 0.0096 ± 0.0002 | 0.76 ± 0.01 | 0 | 0 | 0.1 | not resolved | vibrates |
| 550 | Hf | 48 | 48 | 0.14 | 0.0092 ± 0.0001 | 0.72 ± 0.01 | 0 | 0 | 0.1 | not resolved | vibrates |
| 775 | F | 336 | 181 | 0.56 | 0.0753 ± 0.0020 | 5.95 ± 0.16 | 0 | 0 | 1.1 | not resolved | strays |
| 775 | Pr | 24 | 24 | 0.18 | 0.0160 ± 0.0006 | 1.26 ± 0.04 | 0 | 0 | 0.2 | not resolved | vibrates |
| 775 | Tb | 24 | 24 | 0.16 | 0.0143 ± 0.0004 | 1.13 ± 0.04 | 0 | 0 | 0.1 | not resolved | vibrates |
| 775 | Hf | 48 | 48 | 0.07 | 0.0134 ± 0.0004 | 1.06 ± 0.03 | 0 | 0 | 0.2 | not resolved | vibrates |
| 1000 | F | 336 | 172 | 0.69 | 0.0864 ± 0.0010 | 6.82 ± 0.08 | 16 | 0 | 2.9 | at most 1.43e-7 ± 4.50e-8 | changes place |
| 1000 | Pr | 24 | 24 | 0.19 | 0.0224 ± 0.0005 | 1.76 ± 0.04 | 0 | 0 | 0.2 | not resolved | vibrates |
| 1000 | Tb | 24 | 24 | 0.17 | 0.0192 ± 0.0003 | 1.52 ± 0.02 | 0 | 0 | 0.2 | not resolved | vibrates |
| 1000 | Hf | 48 | 48 | 0.10 | 0.0179 ± 0.0003 | 1.41 ± 0.02 | 0 | 0 | 0.2 | not resolved | vibrates |
| 1250 | F | 336 | 121 | 0.66 | 0.1037 ± 0.0015 | 8.19 ± 0.12 | 66 | 1 | 7.5 | at most 9.63e-7 ± 1.75e-7 | changes place |
| 1250 | Pr | 24 | 24 | 0.19 | 0.0322 ± 0.0008 | 2.54 ± 0.06 | 0 | 0 | 0.4 | not resolved | vibrates |
| 1250 | Tb | 24 | 24 | 0.17 | 0.0278 ± 0.0007 | 2.20 ± 0.06 | 0 | 0 | 0.3 | not resolved | vibrates |
| 1250 | Hf | 48 | 48 | 0.08 | 0.0251 ± 0.0006 | 1.98 ± 0.04 | 0 | 0 | 0.3 | not resolved | vibrates |

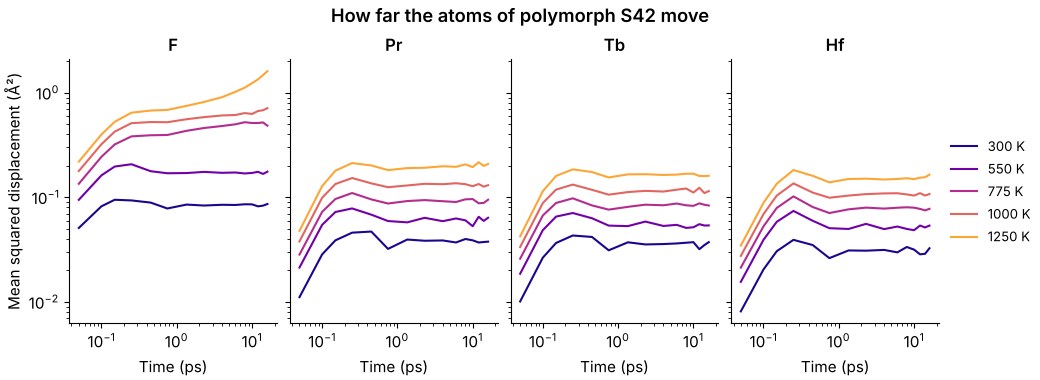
Each element's mean squared displacement against time in polymorph S42, with no defects put in. A level line is bounded motion, such as vibration or a group's turning, and one that keeps rising is hopping, diffusion or the sliding of layers or chains.

### Radial distributions

g(r) is the density of one element's atoms at a distance r from another's, over their mean density. It was gathered in the mean cell in steps of 0.05 Å, and is printed in steps of 0.1 Å from the first that isn't empty.

At 300 K:

| r (Å) | F–F | F–Pr | F–Tb | F–Hf | Pr–Pr | Pr–Tb | Pr–Hf | Tb–Tb | Tb–Hf | Hf–Hf |
| --- | --- | --- | --- | --- | --- | --- | --- | --- | --- | --- |
| 1.85 | 0 | 0 | 0 | 0.01 | 0 | 0 | 0 | 0 | 0 | 0 |
| 1.95 | 0 | 0 | 0 | 4.07 | 0 | 0 | 0 | 0 | 0 | 0 |
| 2.05 | 0 | 0 | 0.07 | 14.26 | 0 | 0 | 0 | 0 | 0 | 0 |
| 2.15 | 0 | 0.26 | 3.81 | 4.43 | 0 | 0 | 0 | 0 | 0 | 0 |
| 2.25 | 0.01 | 5.03 | 10.22 | 0.43 | 0 | 0 | 0 | 0 | 0 | 0 |
| 2.35 | 0.28 | 8.59 | 4.27 | 0.02 | 0 | 0 | 0 | 0 | 0 | 0 |
| 2.45 | 1.41 | 3.42 | 0.73 | 0 | 0 | 0 | 0 | 0 | 0 | 0 |
| 2.55 | 2.59 | 0.52 | 0.16 | 0 | 0 | 0 | 0 | 0 | 0 | 0 |
| 2.65 | 2.60 | 0.08 | 0.17 | 0 | 0 | 0 | 0 | 0 | 0 | 0 |
| 2.75 | 2.30 | 0.14 | 0.19 | 0 | 0 | 0 | 0 | 0 | 0 | 0 |
| 2.85 | 2.20 | 0.24 | 0.29 | 0 | 0 | 0 | 0 | 0 | 0 | 0 |
| 2.95 | 1.97 | 0.38 | 0.35 | 0 | 0 | 0 | 0 | 0 | 0 | 0 |
| 3.05 | 1.57 | 0.51 | 0.32 | 0.01 | 0 | 0 | 0 | 0 | 0 | 0 |
| 3.15 | 1.15 | 0.48 | 0.26 | 0.08 | 0 | 0 | 0 | 0 | 0 | 0 |
| 3.25 | 0.91 | 0.41 | 0.23 | 0.23 | 0 | 0 | 0 | 0 | 0 | 0 |
| 3.35 | 0.79 | 0.31 | 0.27 | 0.55 | 0 | 0 | 0 | 0 | 0 | 0 |
| 3.45 | 0.72 | 0.25 | 0.30 | 0.79 | 0 | 0 | 0 | 0 | 0 | 0 |
| 3.55 | 0.67 | 0.28 | 0.38 | 0.80 | 0 | 0 | 0 | 0 | 0 | 0 |
| 3.65 | 0.62 | 0.43 | 0.52 | 0.67 | 0 | 0 | 0 | 0 | 0.09 | 0 |
| 3.75 | 0.50 | 0.65 | 0.71 | 0.56 | 0 | 0 | 0.26 | 0 | 0.79 | 0 |
| 3.85 | 0.57 | 0.91 | 0.95 | 0.58 | 0 | 0 | 2.01 | 0 | 3.23 | 0 |
| 3.95 | 0.96 | 1.22 | 1.39 | 0.94 | 0 | 0 | 5.29 | 0 | 5.45 | 0 |
| 4.05 | 0.92 | 1.64 | 1.91 | 1.47 | 0 | 0 | 4.62 | 0 | 6.46 | 0 |
| 4.15 | 0.73 | 1.94 | 2.05 | 1.82 | 0 | 0.18 | 6.49 | 0 | 11.04 | 0 |
| 4.25 | 0.75 | 1.80 | 1.90 | 1.88 | 0 | 0.84 | 12.43 | 0 | 9.95 | 0 |
| 4.35 | 0.85 | 1.45 | 1.61 | 1.60 | 0 | 2.41 | 7.22 | 0 | 3.14 | 0 |
| 4.45 | 0.89 | 1.13 | 1.20 | 1.23 | 0 | 3.42 | 1.11 | 0 | 0.36 | 0.03 |
| 4.55 | 0.90 | 1.00 | 0.99 | 0.97 | 0.06 | 2.27 | 0.05 | 0.02 | 0 | 0.43 |
| 4.65 | 0.88 | 1.03 | 1.07 | 0.85 | 0.27 | 0.73 | 0 | 0.68 | 0 | 1.68 |
| 4.75 | 0.91 | 1.43 | 1.36 | 1.15 | 2.11 | 0.09 | 0 | 2.49 | 0 | 3.09 |
| 4.85 | 0.97 | 1.66 | 1.36 | 1.44 | 5.03 | 0 | 0 | 4.83 | 0 | 2.65 |
| 4.95 | 1.12 | 1.49 | 1.28 | 1.48 | 6.62 | 0 | 0 | 6.05 | 0 | 3.41 |
| 5.05 | 1.23 | 1.17 | 1.13 | 1.10 | 5.38 | 0 | 0 | 6.22 | 0 | 3.26 |
| 5.15 | 1.25 | 0.76 | 0.97 | 0.74 | 3.11 | 0 | 0 | 2.85 | 0 | 1.49 |
| 5.25 | 1.21 | 0.47 | 0.54 | 0.55 | 1.01 | 0 | 0 | 0.74 | 0 | 0.31 |
| 5.35 | 1.18 | 0.32 | 0.25 | 0.49 | 0.18 | 0 | 0 | 0.07 | 0 | 0.05 |
| 5.45 | 1.22 | 0.28 | 0.18 | 0.46 | 0.07 | 0 | 0 | 0 | 0 | 0.31 |
| 5.55 | 1.25 | 0.33 | 0.34 | 0.58 | 0.38 | 0 | 0 | 0.19 | 0 | 1.15 |
| 5.65 | 1.24 | 0.66 | 0.71 | 0.69 | 1.59 | 0.06 | 0 | 1.21 | 0 | 2.11 |
| 5.75 | 1.15 | 1.01 | 1.08 | 0.86 | 4.27 | 0.36 | 0 | 3.68 | 0 | 2.87 |
| 5.85 | 1.00 | 1.26 | 1.36 | 1.09 | 3.67 | 1.52 | 0 | 4.00 | 0 | 3.11 |
| 5.95 | 0.89 | 1.25 | 1.43 | 1.22 | 1.46 | 3.05 | 0 | 2.21 | 0 | 1.71 |

At 550 K:

| r (Å) | F–F | F–Pr | F–Tb | F–Hf | Pr–Pr | Pr–Tb | Pr–Hf | Tb–Tb | Tb–Hf | Hf–Hf |
| --- | --- | --- | --- | --- | --- | --- | --- | --- | --- | --- |
| 1.85 | 0 | 0 | 0 | 0.14 | 0 | 0 | 0 | 0 | 0 | 0 |
| 1.95 | 0 | 0 | 0 | 5.58 | 0 | 0 | 0 | 0 | 0 | 0 |
| 2.05 | 0 | 0.02 | 0.41 | 12.08 | 0 | 0 | 0 | 0 | 0 | 0 |
| 2.15 | 0.01 | 0.99 | 3.94 | 4.95 | 0 | 0 | 0 | 0 | 0 | 0 |
| 2.25 | 0.11 | 5.06 | 8.00 | 1.03 | 0 | 0 | 0 | 0 | 0 | 0 |
| 2.35 | 0.60 | 7.14 | 5.34 | 0.21 | 0 | 0 | 0 | 0 | 0 | 0 |
| 2.45 | 1.56 | 3.96 | 1.98 | 0.05 | 0 | 0 | 0 | 0 | 0 | 0 |
| 2.55 | 2.34 | 1.27 | 0.71 | 0 | 0 | 0 | 0 | 0 | 0 | 0 |
| 2.65 | 2.54 | 0.55 | 0.42 | 0 | 0 | 0 | 0 | 0 | 0 | 0 |
| 2.75 | 2.37 | 0.38 | 0.32 | 0 | 0 | 0 | 0 | 0 | 0 | 0 |
| 2.85 | 2.10 | 0.37 | 0.22 | 0 | 0 | 0 | 0 | 0 | 0 | 0 |
| 2.95 | 1.77 | 0.24 | 0.16 | 0 | 0 | 0 | 0 | 0 | 0 | 0 |
| 3.05 | 1.42 | 0.16 | 0.09 | 0.01 | 0 | 0 | 0 | 0 | 0 | 0 |
| 3.15 | 1.00 | 0.11 | 0.04 | 0.03 | 0 | 0 | 0 | 0 | 0 | 0 |
| 3.25 | 0.77 | 0.06 | 0.03 | 0.09 | 0 | 0 | 0 | 0 | 0 | 0 |
| 3.35 | 0.67 | 0.05 | 0.02 | 0.19 | 0 | 0 | 0 | 0 | 0 | 0 |
| 3.45 | 0.64 | 0.10 | 0.04 | 0.33 | 0 | 0 | 0 | 0 | 0 | 0 |
| 3.55 | 0.65 | 0.22 | 0.12 | 0.57 | 0 | 0 | 0.01 | 0 | 0.07 | 0 |
| 3.65 | 0.64 | 0.45 | 0.32 | 0.84 | 0 | 0 | 0.16 | 0 | 0.82 | 0 |
| 3.75 | 0.63 | 0.78 | 0.66 | 1.07 | 0 | 0 | 0.98 | 0 | 2.21 | 0 |
| 3.85 | 0.72 | 1.16 | 1.22 | 1.21 | 0 | 0.03 | 2.32 | 0 | 2.32 | 0 |
| 3.95 | 0.92 | 1.50 | 1.65 | 1.26 | 0 | 0.22 | 2.24 | 0 | 1.48 | 0 |
| 4.05 | 0.97 | 1.62 | 1.86 | 1.27 | 0 | 1.36 | 1.98 | 0 | 3.10 | 0 |
| 4.15 | 0.87 | 1.54 | 1.80 | 1.16 | 0 | 3.10 | 5.95 | 0 | 10.00 | 0 |
| 4.25 | 0.90 | 1.43 | 1.63 | 1.10 | 0 | 3.57 | 11.53 | 0 | 12.15 | 0 |
| 4.35 | 0.94 | 1.40 | 1.56 | 1.11 | 0.14 | 2.14 | 10.27 | 0.20 | 6.65 | 0.04 |
| 4.45 | 0.96 | 1.33 | 1.52 | 1.18 | 0.48 | 0.83 | 3.79 | 0.48 | 1.95 | 0.30 |
| 4.55 | 0.96 | 1.34 | 1.50 | 1.42 | 1.54 | 0.17 | 0.72 | 1.41 | 0.29 | 0.95 |
| 4.65 | 0.95 | 1.46 | 1.50 | 1.52 | 2.63 | 0.01 | 0.08 | 2.36 | 0.04 | 2.03 |
| 4.75 | 0.95 | 1.44 | 1.37 | 1.64 | 2.51 | 0 | 0 | 2.61 | 0 | 2.37 |
| 4.85 | 1.02 | 1.21 | 1.05 | 1.51 | 1.51 | 0 | 0 | 1.52 | 0 | 1.99 |
| 4.95 | 1.08 | 1.04 | 0.75 | 1.25 | 0.39 | 0 | 0 | 0.57 | 0 | 1.03 |
| 5.05 | 1.16 | 0.85 | 0.67 | 0.90 | 0.41 | 0 | 0 | 0.20 | 0 | 0.38 |
| 5.15 | 1.21 | 0.75 | 0.70 | 0.61 | 1.19 | 0 | 0 | 0.92 | 0 | 0.53 |
| 5.25 | 1.25 | 0.71 | 0.70 | 0.43 | 2.73 | 0 | 0 | 2.81 | 0 | 1.52 |
| 5.35 | 1.22 | 0.66 | 0.65 | 0.38 | 3.97 | 0 | 0 | 4.52 | 0 | 2.72 |
| 5.45 | 1.13 | 0.70 | 0.63 | 0.43 | 3.60 | 0.01 | 0 | 3.91 | 0 | 2.82 |
| 5.55 | 1.05 | 0.76 | 0.70 | 0.59 | 1.74 | 0.04 | 0 | 1.54 | 0 | 2.48 |
| 5.65 | 0.95 | 0.87 | 0.91 | 0.80 | 0.63 | 0.18 | 0 | 0.35 | 0 | 2.18 |
| 5.75 | 0.93 | 0.96 | 1.09 | 1.04 | 0.47 | 0.61 | 0 | 0.41 | 0 | 2.00 |
| 5.85 | 0.90 | 1.11 | 1.15 | 1.26 | 1.22 | 1.48 | 0 | 1.23 | 0 | 1.79 |
| 5.95 | 0.91 | 1.14 | 1.20 | 1.48 | 2.46 | 1.90 | 0 | 2.91 | 0 | 1.47 |

At 775 K:

| r (Å) | F–F | F–Pr | F–Tb | F–Hf | Pr–Pr | Pr–Tb | Pr–Hf | Tb–Tb | Tb–Hf | Hf–Hf |
| --- | --- | --- | --- | --- | --- | --- | --- | --- | --- | --- |
| 1.85 | 0 | 0 | 0 | 0.39 | 0 | 0 | 0 | 0 | 0 | 0 |
| 1.95 | 0 | 0 | 0.02 | 5.77 | 0 | 0 | 0 | 0 | 0 | 0 |
| 2.05 | 0 | 0.10 | 0.93 | 11.44 | 0 | 0 | 0 | 0 | 0 | 0 |
| 2.15 | 0.03 | 1.56 | 4.96 | 5.78 | 0 | 0 | 0 | 0 | 0 | 0 |
| 2.25 | 0.20 | 5.40 | 7.38 | 1.29 | 0 | 0 | 0 | 0 | 0 | 0 |
| 2.35 | 0.78 | 6.27 | 4.95 | 0.22 | 0 | 0 | 0 | 0 | 0 | 0 |
| 2.45 | 1.65 | 3.92 | 1.73 | 0.02 | 0 | 0 | 0 | 0 | 0 | 0 |
| 2.55 | 2.31 | 1.37 | 0.44 | 0.01 | 0 | 0 | 0 | 0 | 0 | 0 |
| 2.65 | 2.38 | 0.46 | 0.13 | 0 | 0 | 0 | 0 | 0 | 0 | 0 |
| 2.75 | 2.15 | 0.14 | 0.05 | 0 | 0 | 0 | 0 | 0 | 0 | 0 |
| 2.85 | 1.77 | 0.09 | 0.03 | 0 | 0 | 0 | 0 | 0 | 0 | 0 |
| 2.95 | 1.47 | 0.11 | 0.05 | 0.01 | 0 | 0 | 0 | 0 | 0 | 0 |
| 3.05 | 1.19 | 0.10 | 0.07 | 0.02 | 0 | 0 | 0 | 0 | 0 | 0 |
| 3.15 | 0.99 | 0.14 | 0.10 | 0.05 | 0 | 0 | 0 | 0 | 0 | 0 |
| 3.25 | 0.86 | 0.18 | 0.12 | 0.10 | 0 | 0 | 0 | 0 | 0 | 0 |
| 3.35 | 0.79 | 0.24 | 0.22 | 0.14 | 0 | 0 | 0 | 0 | 0 | 0 |
| 3.45 | 0.76 | 0.35 | 0.30 | 0.25 | 0 | 0 | 0 | 0 | 0 | 0 |
| 3.55 | 0.78 | 0.45 | 0.41 | 0.36 | 0 | 0 | 0.01 | 0 | 0 | 0 |
| 3.65 | 0.84 | 0.63 | 0.51 | 0.54 | 0 | 0 | 0.03 | 0 | 0.01 | 0 |
| 3.75 | 0.89 | 0.80 | 0.77 | 0.69 | 0 | 0 | 0.06 | 0 | 0.08 | 0 |
| 3.85 | 0.97 | 0.96 | 0.99 | 0.92 | 0 | 0 | 0.46 | 0 | 0.53 | 0 |
| 3.95 | 1.09 | 1.16 | 1.20 | 1.04 | 0 | 0 | 1.20 | 0 | 1.75 | 0 |
| 4.05 | 1.05 | 1.28 | 1.45 | 1.25 | 0 | 0 | 3.41 | 0 | 5.00 | 0 |
| 4.15 | 0.94 | 1.35 | 1.55 | 1.36 | 0.04 | 0.01 | 7.11 | 0.02 | 10.02 | 0.01 |
| 4.25 | 0.86 | 1.44 | 1.72 | 1.44 | 0.14 | 0.05 | 11.21 | 0.17 | 11.85 | 0.02 |
| 4.35 | 0.89 | 1.52 | 1.90 | 1.54 | 0.58 | 0.34 | 9.80 | 0.43 | 8.33 | 0.09 |
| 4.45 | 0.88 | 1.63 | 1.89 | 1.66 | 1.07 | 0.79 | 5.14 | 0.84 | 2.96 | 0.48 |
| 4.55 | 0.82 | 1.65 | 1.86 | 1.65 | 1.95 | 1.68 | 1.76 | 1.67 | 0.79 | 1.09 |
| 4.65 | 0.77 | 1.59 | 1.63 | 1.59 | 2.17 | 2.06 | 0.39 | 2.27 | 0.19 | 1.97 |
| 4.75 | 0.78 | 1.52 | 1.32 | 1.39 | 1.90 | 2.20 | 0.08 | 2.05 | 0.01 | 2.22 |
| 4.85 | 0.81 | 1.27 | 1.03 | 1.11 | 1.22 | 1.46 | 0.01 | 1.35 | 0 | 1.95 |
| 4.95 | 0.90 | 0.99 | 0.74 | 0.88 | 0.91 | 0.77 | 0 | 0.84 | 0 | 1.06 |
| 5.05 | 1.00 | 0.82 | 0.65 | 0.76 | 1.09 | 0.19 | 0 | 1.03 | 0 | 0.75 |
| 5.15 | 1.12 | 0.72 | 0.64 | 0.66 | 2.25 | 0.07 | 0 | 2.31 | 0 | 1.20 |
| 5.25 | 1.20 | 0.72 | 0.65 | 0.67 | 3.03 | 0.01 | 0 | 3.22 | 0 | 1.89 |
| 5.35 | 1.23 | 0.73 | 0.73 | 0.69 | 3.84 | 0 | 0 | 3.83 | 0 | 1.95 |
| 5.45 | 1.22 | 0.72 | 0.80 | 0.75 | 2.42 | 0.01 | 0 | 2.80 | 0 | 1.40 |
| 5.55 | 1.15 | 0.80 | 0.83 | 0.85 | 1.54 | 0.06 | 0 | 1.36 | 0 | 0.80 |
| 5.65 | 1.10 | 0.80 | 0.82 | 0.89 | 0.75 | 0.28 | 0 | 0.62 | 0 | 0.83 |
| 5.75 | 1.03 | 0.81 | 0.87 | 0.94 | 0.92 | 0.79 | 0 | 0.97 | 0 | 1.42 |
| 5.85 | 1.02 | 0.86 | 0.93 | 0.95 | 1.56 | 1.66 | 0 | 1.74 | 0 | 2.29 |
| 5.95 | 1.03 | 0.93 | 1.01 | 1.00 | 2.08 | 2.47 | 0 | 2.24 | 0 | 2.63 |

At 1000 K:

| r (Å) | F–F | F–Pr | F–Tb | F–Hf | Pr–Pr | Pr–Tb | Pr–Hf | Tb–Tb | Tb–Hf | Hf–Hf |
| --- | --- | --- | --- | --- | --- | --- | --- | --- | --- | --- |
| 1.75 | 0 | 0 | 0 | 0.01 | 0 | 0 | 0 | 0 | 0 | 0 |
| 1.85 | 0 | 0 | 0 | 0.76 | 0 | 0 | 0 | 0 | 0 | 0 |
| 1.95 | 0 | 0.01 | 0.09 | 5.96 | 0 | 0 | 0 | 0 | 0 | 0 |
| 2.05 | 0.01 | 0.21 | 1.20 | 10.01 | 0 | 0 | 0 | 0 | 0 | 0 |
| 2.15 | 0.06 | 1.92 | 4.75 | 5.82 | 0 | 0 | 0 | 0 | 0 | 0 |
| 2.25 | 0.32 | 4.88 | 6.59 | 1.79 | 0 | 0 | 0 | 0 | 0 | 0 |
| 2.35 | 0.88 | 5.59 | 4.55 | 0.41 | 0 | 0 | 0 | 0 | 0 | 0 |
| 2.45 | 1.67 | 3.70 | 2.08 | 0.10 | 0 | 0 | 0 | 0 | 0 | 0 |
| 2.55 | 2.14 | 1.81 | 0.87 | 0.03 | 0 | 0 | 0 | 0 | 0 | 0 |
| 2.65 | 2.25 | 0.71 | 0.29 | 0.01 | 0 | 0 | 0 | 0 | 0 | 0 |
| 2.75 | 2.07 | 0.27 | 0.10 | 0.01 | 0 | 0 | 0 | 0 | 0 | 0 |
| 2.85 | 1.72 | 0.17 | 0.07 | 0.01 | 0 | 0 | 0 | 0 | 0 | 0 |
| 2.95 | 1.44 | 0.13 | 0.06 | 0.02 | 0 | 0 | 0 | 0 | 0 | 0 |
| 3.05 | 1.24 | 0.16 | 0.08 | 0.04 | 0 | 0 | 0 | 0 | 0 | 0 |
| 3.15 | 1.04 | 0.15 | 0.10 | 0.06 | 0 | 0 | 0 | 0 | 0 | 0 |
| 3.25 | 0.89 | 0.22 | 0.17 | 0.10 | 0 | 0 | 0 | 0 | 0 | 0 |
| 3.35 | 0.83 | 0.25 | 0.20 | 0.17 | 0 | 0 | 0 | 0 | 0 | 0 |
| 3.45 | 0.80 | 0.33 | 0.29 | 0.25 | 0 | 0 | 0 | 0 | 0 | 0 |
| 3.55 | 0.81 | 0.44 | 0.44 | 0.38 | 0 | 0 | 0 | 0 | 0.01 | 0 |
| 3.65 | 0.85 | 0.61 | 0.56 | 0.53 | 0 | 0 | 0.05 | 0 | 0.03 | 0 |
| 3.75 | 0.87 | 0.79 | 0.76 | 0.69 | 0 | 0 | 0.11 | 0 | 0.19 | 0 |
| 3.85 | 0.96 | 0.93 | 1.00 | 0.84 | 0 | 0 | 0.61 | 0 | 0.66 | 0 |
| 3.95 | 1.04 | 1.05 | 1.20 | 1.03 | 0 | 0 | 1.44 | 0 | 2.04 | 0 |
| 4.05 | 1.02 | 1.23 | 1.38 | 1.20 | 0.02 | 0.01 | 3.53 | 0 | 5.17 | 0.01 |
| 4.15 | 0.95 | 1.38 | 1.59 | 1.38 | 0.08 | 0.04 | 6.81 | 0.08 | 9.37 | 0.01 |
| 4.25 | 0.89 | 1.46 | 1.72 | 1.46 | 0.35 | 0.20 | 9.63 | 0.08 | 10.70 | 0.03 |
| 4.35 | 0.88 | 1.56 | 1.79 | 1.57 | 0.79 | 0.38 | 9.46 | 0.41 | 7.82 | 0.15 |
| 4.45 | 0.88 | 1.65 | 1.81 | 1.61 | 1.18 | 0.93 | 5.67 | 0.93 | 3.86 | 0.50 |
| 4.55 | 0.83 | 1.58 | 1.75 | 1.58 | 1.45 | 1.59 | 2.34 | 1.68 | 1.23 | 1.08 |
| 4.65 | 0.80 | 1.57 | 1.57 | 1.50 | 1.93 | 1.93 | 0.81 | 2.16 | 0.42 | 1.74 |
| 4.75 | 0.81 | 1.43 | 1.34 | 1.34 | 1.75 | 1.88 | 0.20 | 2.01 | 0.08 | 2.17 |
| 4.85 | 0.85 | 1.27 | 1.09 | 1.17 | 1.33 | 1.39 | 0.05 | 1.42 | 0.02 | 1.77 |
| 4.95 | 0.91 | 1.05 | 0.87 | 0.93 | 1.17 | 0.83 | 0 | 1.00 | 0 | 1.22 |
| 5.05 | 1.00 | 0.88 | 0.73 | 0.80 | 1.25 | 0.39 | 0 | 1.03 | 0 | 0.95 |
| 5.15 | 1.08 | 0.78 | 0.65 | 0.71 | 1.70 | 0.09 | 0 | 1.88 | 0 | 1.02 |
| 5.25 | 1.14 | 0.73 | 0.66 | 0.69 | 2.54 | 0.01 | 0 | 3.04 | 0 | 1.60 |
| 5.35 | 1.19 | 0.75 | 0.72 | 0.72 | 3.37 | 0.01 | 0 | 3.21 | 0 | 1.90 |
| 5.45 | 1.17 | 0.74 | 0.76 | 0.74 | 2.72 | 0.04 | 0 | 2.99 | 0 | 1.53 |
| 5.55 | 1.16 | 0.75 | 0.77 | 0.83 | 2.06 | 0.09 | 0 | 1.64 | 0 | 1.16 |
| 5.65 | 1.09 | 0.77 | 0.83 | 0.87 | 1.16 | 0.33 | 0 | 1.21 | 0 | 1.10 |
| 5.75 | 1.07 | 0.81 | 0.88 | 0.91 | 1.07 | 0.78 | 0 | 1.01 | 0 | 1.39 |
| 5.85 | 1.06 | 0.86 | 0.92 | 0.94 | 1.71 | 1.61 | 0 | 1.72 | 0 | 2.15 |
| 5.95 | 1.05 | 0.97 | 1.05 | 1.01 | 2.13 | 2.17 | 0 | 2.54 | 0 | 2.59 |

At 1250 K:

| r (Å) | F–F | F–Pr | F–Tb | F–Hf | Pr–Pr | Pr–Tb | Pr–Hf | Tb–Tb | Tb–Hf | Hf–Hf |
| --- | --- | --- | --- | --- | --- | --- | --- | --- | --- | --- |
| 1.75 | 0 | 0 | 0 | 0.01 | 0 | 0 | 0 | 0 | 0 | 0 |
| 1.85 | 0 | 0 | 0.01 | 1.04 | 0 | 0 | 0 | 0 | 0 | 0 |
| 1.95 | 0 | 0.01 | 0.16 | 6.17 | 0 | 0 | 0 | 0 | 0 | 0 |
| 2.05 | 0.01 | 0.36 | 1.43 | 9.03 | 0 | 0 | 0 | 0 | 0 | 0 |
| 2.15 | 0.10 | 2.19 | 4.57 | 5.51 | 0 | 0 | 0 | 0 | 0 | 0 |
| 2.25 | 0.41 | 4.46 | 5.79 | 2.08 | 0 | 0 | 0 | 0 | 0 | 0 |
| 2.35 | 1.02 | 5.15 | 4.27 | 0.61 | 0 | 0 | 0 | 0 | 0 | 0 |
| 2.45 | 1.62 | 3.49 | 2.37 | 0.19 | 0 | 0 | 0 | 0 | 0 | 0 |
| 2.55 | 2.05 | 1.91 | 1.11 | 0.07 | 0 | 0 | 0 | 0 | 0 | 0 |
| 2.65 | 2.17 | 0.91 | 0.42 | 0.02 | 0 | 0 | 0 | 0 | 0 | 0 |
| 2.75 | 1.98 | 0.50 | 0.21 | 0.03 | 0 | 0 | 0 | 0 | 0 | 0 |
| 2.85 | 1.69 | 0.30 | 0.13 | 0.02 | 0 | 0 | 0 | 0 | 0 | 0 |
| 2.95 | 1.45 | 0.19 | 0.14 | 0.03 | 0 | 0 | 0 | 0 | 0 | 0 |
| 3.05 | 1.24 | 0.23 | 0.12 | 0.04 | 0 | 0 | 0 | 0 | 0 | 0 |
| 3.15 | 1.05 | 0.19 | 0.13 | 0.09 | 0 | 0 | 0 | 0 | 0 | 0 |
| 3.25 | 0.93 | 0.26 | 0.18 | 0.12 | 0 | 0 | 0 | 0 | 0 | 0 |
| 3.35 | 0.85 | 0.30 | 0.26 | 0.20 | 0 | 0 | 0 | 0 | 0 | 0 |
| 3.45 | 0.81 | 0.39 | 0.31 | 0.30 | 0 | 0 | 0.01 | 0 | 0 | 0 |
| 3.55 | 0.83 | 0.46 | 0.50 | 0.40 | 0 | 0 | 0.04 | 0 | 0.04 | 0 |
| 3.65 | 0.83 | 0.59 | 0.61 | 0.54 | 0 | 0 | 0.09 | 0 | 0.09 | 0 |
| 3.75 | 0.89 | 0.74 | 0.74 | 0.69 | 0 | 0 | 0.43 | 0 | 0.37 | 0 |
| 3.85 | 0.94 | 0.83 | 1.00 | 0.86 | 0 | 0 | 0.82 | 0.02 | 1.00 | 0 |
| 3.95 | 1.02 | 1.03 | 1.08 | 1.04 | 0.04 | 0.02 | 2.01 | 0 | 2.48 | 0 |
| 4.05 | 1.00 | 1.17 | 1.33 | 1.19 | 0.11 | 0.07 | 3.75 | 0 | 5.37 | 0.01 |
| 4.15 | 0.93 | 1.32 | 1.52 | 1.31 | 0.33 | 0.08 | 6.28 | 0.12 | 8.59 | 0.01 |
| 4.25 | 0.88 | 1.44 | 1.65 | 1.50 | 0.49 | 0.36 | 8.89 | 0.24 | 9.18 | 0.04 |
| 4.35 | 0.89 | 1.49 | 1.72 | 1.51 | 0.92 | 0.79 | 8.31 | 0.86 | 7.50 | 0.21 |
| 4.45 | 0.88 | 1.59 | 1.78 | 1.58 | 1.09 | 1.07 | 5.46 | 1.29 | 3.97 | 0.48 |
| 4.55 | 0.86 | 1.63 | 1.69 | 1.55 | 1.65 | 1.48 | 2.83 | 1.73 | 1.86 | 0.98 |
| 4.65 | 0.85 | 1.49 | 1.51 | 1.45 | 1.74 | 1.55 | 1.19 | 1.57 | 0.71 | 1.55 |
| 4.75 | 0.86 | 1.44 | 1.32 | 1.31 | 1.42 | 1.62 | 0.37 | 1.69 | 0.23 | 1.81 |
| 4.85 | 0.89 | 1.24 | 1.15 | 1.12 | 1.40 | 1.19 | 0.16 | 1.30 | 0.07 | 1.83 |
| 4.95 | 0.92 | 1.08 | 0.95 | 0.98 | 1.22 | 0.70 | 0.05 | 1.35 | 0.04 | 1.43 |
| 5.05 | 1.02 | 0.95 | 0.77 | 0.86 | 1.33 | 0.50 | 0.01 | 1.41 | 0.02 | 1.15 |
| 5.15 | 1.07 | 0.84 | 0.75 | 0.74 | 1.89 | 0.21 | 0 | 1.67 | 0.01 | 1.22 |
| 5.25 | 1.11 | 0.76 | 0.68 | 0.74 | 2.64 | 0.09 | 0.01 | 2.45 | 0 | 1.42 |
| 5.35 | 1.15 | 0.74 | 0.71 | 0.72 | 2.34 | 0.04 | 0 | 2.85 | 0 | 1.67 |
| 5.45 | 1.15 | 0.75 | 0.70 | 0.76 | 2.47 | 0.12 | 0 | 2.60 | 0 | 1.55 |
| 5.55 | 1.13 | 0.74 | 0.76 | 0.78 | 2.00 | 0.16 | 0 | 2.01 | 0 | 1.43 |
| 5.65 | 1.10 | 0.77 | 0.81 | 0.84 | 1.26 | 0.54 | 0 | 1.36 | 0 | 1.48 |
| 5.75 | 1.07 | 0.82 | 0.88 | 0.88 | 1.53 | 0.93 | 0 | 1.43 | 0 | 1.85 |
| 5.85 | 1.06 | 0.91 | 0.94 | 0.95 | 1.47 | 1.56 | 0 | 1.57 | 0 | 2.09 |
| 5.95 | 1.06 | 1.00 | 1.07 | 1.03 | 1.77 | 1.99 | 0 | 1.92 | 0 | 2.29 |

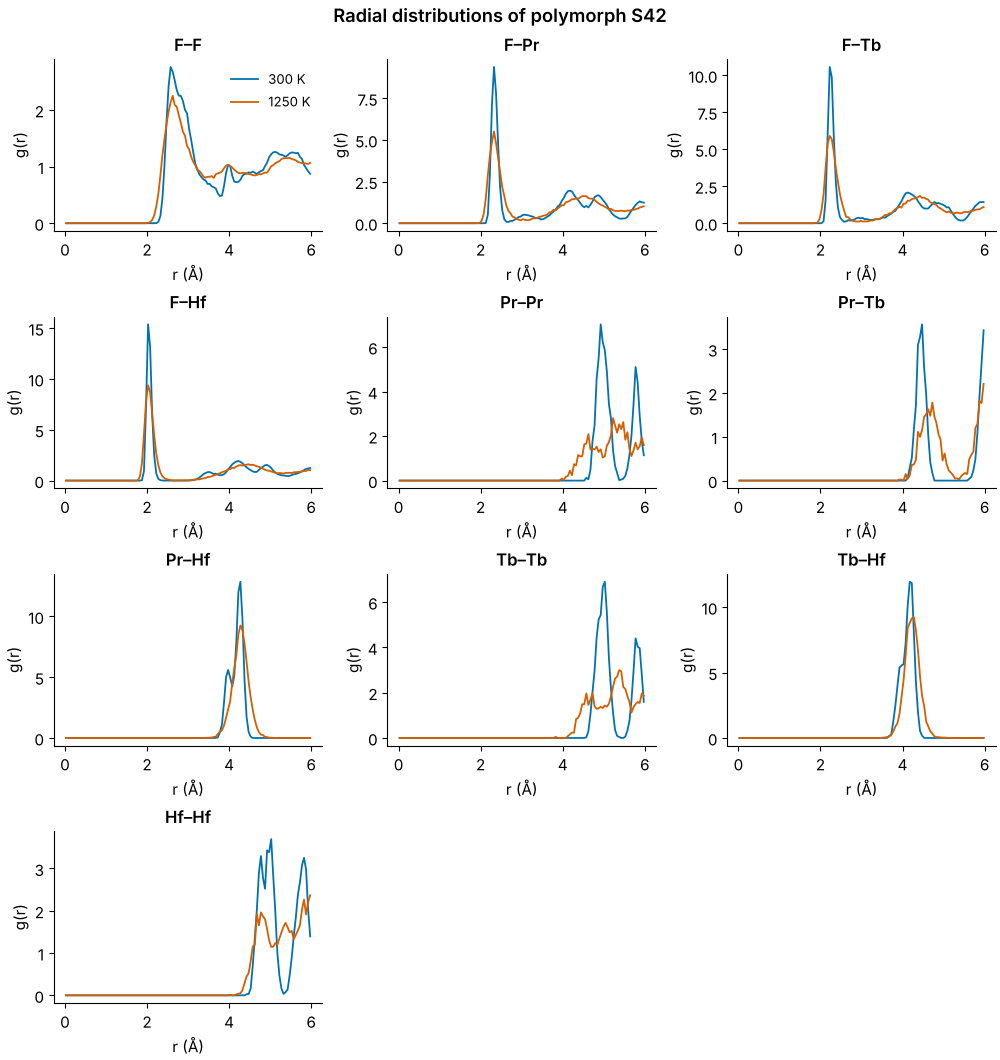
The radial distribution of each pair of elements in polymorph S42, at 300 and 1250 K.

The number of neighbours is the integral of 4πr²ρ g(r) out to the minimum after the first peak, on the finer steps. A peak under 0.8 doesn't count, and a pair is left out unless g(r), smoothed, then falls to under 1 and under 0.6 of the peak within the range gathered.

| T (K) | Pair | Peak (Å) | Height | Minimum (Å) | Of the second round the first | Of the first round the second |
| --- | --- | --- | --- | --- | --- | --- |
| 300 | F–F | 2.58 | 2.8 | 3.80 | 12.44 | 12.44 |
| 550 | F–F | 2.62 | 2.6 | 3.75 | 11.26 | 11.26 |
| 775 | F–F | 2.58 | 2.5 | 3.50 | 9.15 | 9.15 |
| 1000 | F–F | 2.62 | 2.3 | 3.50 | 9.12 | 9.12 |
| 1250 | F–F | 2.62 | 2.2 | 3.50 | 9.13 | 9.13 |
| 300 | F–Pr | 2.33 | 9.4 | 2.70 | 0.50 | 7.02 |
| 550 | F–Pr | 2.33 | 7.6 | 3.35 | 0.57 | 8.01 |
| 775 | F–Pr | 2.33 | 6.7 | 2.90 | 0.51 | 7.07 |
| 1000 | F–Pr | 2.33 | 5.6 | 3.00 | 0.51 | 7.16 |
| 1250 | F–Pr | 2.33 | 5.5 | 3.15 | 0.53 | 7.45 |
| 300 | F–Tb | 2.23 | 10.6 | 2.65 | 0.50 | 7.06 |
| 550 | F–Tb | 2.27 | 8.3 | 3.35 | 0.57 | 8.00 |
| 775 | F–Tb | 2.23 | 7.4 | 2.85 | 0.50 | 7.02 |
| 1000 | F–Tb | 2.23 | 6.8 | 3.00 | 0.51 | 7.09 |
| 1250 | F–Tb | 2.23 | 5.9 | 2.95 | 0.51 | 7.11 |
| 300 | F–Hf | 2.02 | 15.4 | 2.55 | 1.00 | 7.00 |
| 550 | F–Hf | 2.02 | 12.7 | 2.75 | 1.00 | 7.00 |
| 775 | F–Hf | 2.02 | 12.2 | 2.80 | 1.00 | 7.00 |
| 1000 | F–Hf | 2.02 | 10.2 | 2.85 | 1.00 | 7.00 |
| 1250 | F–Hf | 2.02 | 9.4 | 2.75 | 1.00 | 6.98 |
| 300 | Pr–Pr | 4.93 | 7.0 | 5.45 | 3.00 | 3.00 |
| 550 | Pr–Pr | 4.67 | 2.9 | 5.05 | 1.01 | 1.01 |
| 775 | Pr–Pr | 4.67 | 2.3 | 4.95 | 0.96 | 0.96 |
| 300 | Pr–Tb | 4.48 | 3.6 | 4.90 | 1.00 | 1.00 |
| 550 | Pr–Tb | 4.23 | 4.0 | 4.80 | 1.00 | 1.00 |
| 775 | Pr–Tb | 4.73 | 2.4 | 5.40 | 1.00 | 1.00 |
| 1000 | Pr–Tb | 4.67 | 2.2 | 5.35 | 1.00 | 1.00 |
| 1250 | Pr–Tb | 4.73 | 1.8 | 5.35 | 1.00 | 1.00 |
| 300 | Pr–Hf | 4.28 | 12.9 | 4.70 | 7.00 | 3.50 |
| 550 | Pr–Hf | 4.28 | 12.6 | 4.90 | 7.00 | 3.50 |
| 775 | Pr–Hf | 4.28 | 11.3 | 5.00 | 7.00 | 3.50 |
| 1000 | Pr–Hf | 4.33 | 10.2 | 5.20 | 7.00 | 3.50 |
| 1250 | Pr–Hf | 4.28 | 9.3 | 5.40 | 7.00 | 3.50 |
| 300 | Tb–Tb | 5.03 | 6.9 | 5.45 | 3.00 | 3.00 |
| 550 | Tb–Tb | 4.73 | 3.0 | 5.05 | 1.00 | 1.00 |
| 775 | Tb–Tb | 4.67 | 2.4 | 5.00 | 0.99 | 0.99 |
| 1000 | Tb–Tb | 4.67 | 2.4 | 5.00 | 1.01 | 1.01 |
| 300 | Tb–Hf | 4.17 | 11.9 | 4.70 | 7.00 | 3.50 |
| 550 | Tb–Hf | 4.23 | 12.7 | 4.90 | 7.00 | 3.50 |
| 775 | Tb–Hf | 4.23 | 12.2 | 4.95 | 7.00 | 3.50 |
| 1000 | Tb–Hf | 4.23 | 10.8 | 5.10 | 7.00 | 3.50 |
| 1250 | Tb–Hf | 4.28 | 9.2 | 5.40 | 7.00 | 3.50 |
| 300 | Hf–Hf | 5.03 | 3.7 | 5.35 | 4.00 | 4.00 |
| 550 | Hf–Hf | 4.78 | 2.7 | 5.10 | 2.01 | 2.01 |
| 775 | Hf–Hf | 4.83 | 2.3 | 5.05 | 1.97 | 1.97 |
| 1000 | Hf–Hf | 4.78 | 2.2 | 5.10 | 2.05 | 2.05 |

### Vibrational spectra

Each element's spectrum is the power of the Fourier transform of its velocities, in overlapping windows of 4 ps, with the frequencies corrected for the time step. For comparison the 1296 harmonic modes of the same box were found at 0 K by finite displacements, up to 18.9 THz, and none is imaginary beyond 0.3i THz. The difference between the two is from expansion and anharmonic motion.

The spectrum of F in 1/THz, smoothed by a Gaussian of σ = 0.15 THz, up to 21.6 THz and without the empty rows:

| THz | Harmonic | 300 K | 550 K | 775 K | 1000 K | 1250 K |
| --- | --- | --- | --- | --- | --- | --- |
| 0.12 | 0.002 | 0.000 | 0.000 | 0.002 | 0.002 | 0.002 |
| 0.38 | 0.000 | 0.001 | 0.001 | 0.005 | 0.005 | 0.006 |
| 0.62 | 0.001 | 0.002 | 0.003 | 0.011 | 0.011 | 0.011 |
| 0.88 | 0.007 | 0.006 | 0.007 | 0.018 | 0.019 | 0.020 |
| 1.12 | 0.018 | 0.015 | 0.016 | 0.030 | 0.030 | 0.032 |
| 1.38 | 0.016 | 0.019 | 0.026 | 0.042 | 0.042 | 0.043 |
| 1.62 | 0.017 | 0.022 | 0.035 | 0.051 | 0.050 | 0.051 |
| 1.88 | 0.024 | 0.030 | 0.044 | 0.057 | 0.056 | 0.057 |
| 2.12 | 0.033 | 0.038 | 0.056 | 0.064 | 0.062 | 0.063 |
| 2.38 | 0.037 | 0.047 | 0.066 | 0.070 | 0.068 | 0.069 |
| 2.62 | 0.044 | 0.058 | 0.075 | 0.074 | 0.072 | 0.074 |
| 2.88 | 0.051 | 0.066 | 0.079 | 0.077 | 0.074 | 0.074 |
| 3.12 | 0.062 | 0.070 | 0.077 | 0.078 | 0.076 | 0.075 |
| 3.38 | 0.067 | 0.073 | 0.072 | 0.078 | 0.076 | 0.075 |
| 3.62 | 0.072 | 0.074 | 0.066 | 0.075 | 0.075 | 0.074 |
| 3.88 | 0.070 | 0.073 | 0.066 | 0.073 | 0.072 | 0.073 |
| 4.12 | 0.066 | 0.071 | 0.070 | 0.070 | 0.068 | 0.071 |
| 4.38 | 0.073 | 0.073 | 0.074 | 0.065 | 0.065 | 0.068 |
| 4.62 | 0.075 | 0.079 | 0.076 | 0.060 | 0.062 | 0.064 |
| 4.88 | 0.091 | 0.080 | 0.072 | 0.057 | 0.059 | 0.061 |
| 5.12 | 0.080 | 0.074 | 0.067 | 0.055 | 0.056 | 0.060 |
| 5.38 | 0.068 | 0.069 | 0.066 | 0.053 | 0.056 | 0.060 |
| 5.62 | 0.069 | 0.067 | 0.063 | 0.054 | 0.058 | 0.062 |
| 5.88 | 0.072 | 0.062 | 0.063 | 0.061 | 0.064 | 0.067 |
| 6.12 | 0.065 | 0.062 | 0.070 | 0.072 | 0.073 | 0.074 |
| 6.38 | 0.079 | 0.075 | 0.080 | 0.084 | 0.082 | 0.080 |
| 6.62 | 0.094 | 0.085 | 0.086 | 0.092 | 0.087 | 0.085 |
| 6.88 | 0.094 | 0.089 | 0.089 | 0.093 | 0.088 | 0.086 |
| 7.12 | 0.088 | 0.093 | 0.090 | 0.090 | 0.087 | 0.085 |
| 7.38 | 0.093 | 0.090 | 0.087 | 0.085 | 0.085 | 0.083 |
| 7.62 | 0.083 | 0.085 | 0.083 | 0.080 | 0.081 | 0.080 |
| 7.88 | 0.067 | 0.083 | 0.079 | 0.079 | 0.079 | 0.078 |
| 8.12 | 0.083 | 0.083 | 0.078 | 0.079 | 0.080 | 0.079 |
| 8.38 | 0.095 | 0.082 | 0.081 | 0.081 | 0.083 | 0.080 |
| 8.62 | 0.090 | 0.081 | 0.085 | 0.083 | 0.084 | 0.082 |
| 8.88 | 0.080 | 0.077 | 0.087 | 0.084 | 0.085 | 0.082 |
| 9.12 | 0.081 | 0.076 | 0.086 | 0.082 | 0.083 | 0.080 |
| 9.38 | 0.071 | 0.081 | 0.086 | 0.079 | 0.081 | 0.079 |
| 9.62 | 0.053 | 0.088 | 0.079 | 0.077 | 0.078 | 0.076 |
| 9.88 | 0.073 | 0.089 | 0.064 | 0.070 | 0.072 | 0.070 |
| 10.12 | 0.092 | 0.078 | 0.050 | 0.058 | 0.060 | 0.062 |
| 10.38 | 0.087 | 0.063 | 0.044 | 0.045 | 0.050 | 0.053 |
| 10.62 | 0.078 | 0.048 | 0.040 | 0.037 | 0.044 | 0.048 |
| 10.88 | 0.052 | 0.034 | 0.037 | 0.034 | 0.042 | 0.045 |
| 11.12 | 0.008 | 0.030 | 0.034 | 0.034 | 0.041 | 0.044 |
| 11.38 | 0.016 | 0.037 | 0.034 | 0.037 | 0.041 | 0.046 |
| 11.62 | 0.062 | 0.047 | 0.040 | 0.041 | 0.045 | 0.049 |
| 11.88 | 0.051 | 0.056 | 0.047 | 0.046 | 0.050 | 0.051 |
| 12.12 | 0.069 | 0.063 | 0.056 | 0.053 | 0.057 | 0.056 |
| 12.38 | 0.068 | 0.071 | 0.065 | 0.061 | 0.065 | 0.060 |
| 12.62 | 0.078 | 0.080 | 0.076 | 0.071 | 0.069 | 0.061 |
| 12.88 | 0.100 | 0.083 | 0.086 | 0.079 | 0.069 | 0.060 |
| 13.12 | 0.092 | 0.078 | 0.092 | 0.080 | 0.066 | 0.056 |
| 13.38 | 0.083 | 0.074 | 0.091 | 0.073 | 0.058 | 0.051 |
| 13.62 | 0.055 | 0.072 | 0.078 | 0.060 | 0.049 | 0.045 |
| 13.88 | 0.065 | 0.065 | 0.057 | 0.046 | 0.039 | 0.039 |
| 14.12 | 0.059 | 0.052 | 0.038 | 0.035 | 0.033 | 0.034 |
| 14.38 | 0.054 | 0.037 | 0.026 | 0.028 | 0.029 | 0.029 |
| 14.62 | 0.041 | 0.024 | 0.020 | 0.023 | 0.025 | 0.026 |
| 14.88 | 0.015 | 0.015 | 0.017 | 0.021 | 0.022 | 0.025 |
| 15.12 | 0.008 | 0.011 | 0.015 | 0.019 | 0.021 | 0.023 |
| 15.38 | 0.001 | 0.011 | 0.015 | 0.018 | 0.021 | 0.022 |
| 15.62 | 0.001 | 0.013 | 0.017 | 0.018 | 0.021 | 0.022 |
| 15.88 | 0.009 | 0.018 | 0.020 | 0.019 | 0.022 | 0.022 |
| 16.12 | 0.030 | 0.022 | 0.023 | 0.021 | 0.022 | 0.022 |
| 16.38 | 0.030 | 0.027 | 0.026 | 0.022 | 0.022 | 0.022 |
| 16.62 | 0.036 | 0.027 | 0.026 | 0.023 | 0.023 | 0.022 |
| 16.88 | 0.031 | 0.025 | 0.025 | 0.024 | 0.023 | 0.023 |
| 17.12 | 0.019 | 0.020 | 0.022 | 0.023 | 0.023 | 0.022 |
| 17.38 | 0.015 | 0.016 | 0.020 | 0.022 | 0.023 | 0.022 |
| 17.62 | 0.006 | 0.016 | 0.021 | 0.023 | 0.023 | 0.022 |
| 17.88 | 0.001 | 0.025 | 0.025 | 0.024 | 0.023 | 0.022 |
| 18.12 | 0.019 | 0.038 | 0.029 | 0.025 | 0.023 | 0.021 |
| 18.38 | 0.078 | 0.040 | 0.029 | 0.026 | 0.022 | 0.020 |
| 18.62 | 0.064 | 0.030 | 0.024 | 0.023 | 0.020 | 0.019 |
| 18.88 | 0.022 | 0.017 | 0.017 | 0.019 | 0.018 | 0.017 |
| 19.12 | 0.003 | 0.010 | 0.012 | 0.016 | 0.015 | 0.015 |
| 19.38 | 0.000 | 0.006 | 0.009 | 0.012 | 0.012 | 0.012 |
| 19.62 | 0.000 | 0.004 | 0.006 | 0.009 | 0.009 | 0.010 |
| 19.88 | 0.000 | 0.003 | 0.005 | 0.007 | 0.008 | 0.009 |
| 20.12 | 0.000 | 0.003 | 0.004 | 0.006 | 0.007 | 0.007 |
| 20.38 | 0.000 | 0.002 | 0.003 | 0.005 | 0.006 | 0.006 |
| 20.62 | 0.000 | 0.002 | 0.003 | 0.004 | 0.005 | 0.006 |
| 20.88 | 0.000 | 0.002 | 0.002 | 0.003 | 0.004 | 0.005 |
| 21.12 | 0.000 | 0.001 | 0.002 | 0.003 | 0.004 | 0.004 |
| 21.38 | 0.000 | 0.001 | 0.002 | 0.003 | 0.003 | 0.004 |
| 21.62 | 0.000 | 0.001 | 0.002 | 0.002 | 0.003 | 0.003 |

The spectrum of Pr in 1/THz, smoothed by a Gaussian of σ = 0.15 THz, up to 21.6 THz and without the empty rows:

| THz | Harmonic | 300 K | 550 K | 775 K | 1000 K | 1250 K |
| --- | --- | --- | --- | --- | --- | --- |
| 0.12 | 0.012 | 0.000 | 0.000 | 0.001 | 0.002 | 0.002 |
| 0.38 | 0.002 | 0.003 | 0.003 | 0.004 | 0.005 | 0.007 |
| 0.62 | 0.010 | 0.013 | 0.010 | 0.012 | 0.014 | 0.020 |
| 0.88 | 0.062 | 0.047 | 0.024 | 0.031 | 0.031 | 0.046 |
| 1.12 | 0.147 | 0.107 | 0.056 | 0.066 | 0.066 | 0.086 |
| 1.38 | 0.109 | 0.126 | 0.100 | 0.109 | 0.110 | 0.126 |
| 1.62 | 0.094 | 0.110 | 0.121 | 0.135 | 0.136 | 0.153 |
| 1.88 | 0.109 | 0.121 | 0.133 | 0.148 | 0.152 | 0.171 |
| 2.12 | 0.138 | 0.140 | 0.153 | 0.162 | 0.170 | 0.186 |
| 2.38 | 0.137 | 0.155 | 0.170 | 0.169 | 0.176 | 0.192 |
| 2.62 | 0.158 | 0.179 | 0.198 | 0.172 | 0.173 | 0.180 |
| 2.88 | 0.184 | 0.192 | 0.208 | 0.165 | 0.165 | 0.166 |
| 3.12 | 0.232 | 0.192 | 0.190 | 0.151 | 0.158 | 0.168 |
| 3.38 | 0.229 | 0.204 | 0.183 | 0.152 | 0.164 | 0.184 |
| 3.62 | 0.214 | 0.210 | 0.183 | 0.172 | 0.184 | 0.205 |
| 3.88 | 0.207 | 0.189 | 0.188 | 0.204 | 0.205 | 0.220 |
| 4.12 | 0.160 | 0.155 | 0.191 | 0.223 | 0.221 | 0.221 |
| 4.38 | 0.103 | 0.143 | 0.192 | 0.233 | 0.232 | 0.206 |
| 4.62 | 0.105 | 0.157 | 0.192 | 0.234 | 0.231 | 0.191 |
| 4.88 | 0.156 | 0.169 | 0.183 | 0.214 | 0.211 | 0.177 |
| 5.12 | 0.157 | 0.164 | 0.174 | 0.187 | 0.179 | 0.151 |
| 5.38 | 0.153 | 0.148 | 0.171 | 0.158 | 0.145 | 0.121 |
| 5.62 | 0.108 | 0.142 | 0.149 | 0.122 | 0.113 | 0.095 |
| 5.88 | 0.113 | 0.129 | 0.109 | 0.088 | 0.086 | 0.077 |
| 6.12 | 0.123 | 0.098 | 0.077 | 0.069 | 0.066 | 0.063 |
| 6.38 | 0.095 | 0.072 | 0.061 | 0.057 | 0.052 | 0.050 |
| 6.62 | 0.072 | 0.058 | 0.050 | 0.047 | 0.044 | 0.043 |
| 6.88 | 0.065 | 0.051 | 0.042 | 0.041 | 0.038 | 0.038 |
| 7.12 | 0.059 | 0.045 | 0.038 | 0.036 | 0.034 | 0.034 |
| 7.38 | 0.047 | 0.038 | 0.034 | 0.032 | 0.032 | 0.032 |
| 7.62 | 0.032 | 0.030 | 0.032 | 0.031 | 0.030 | 0.029 |
| 7.88 | 0.026 | 0.026 | 0.032 | 0.030 | 0.030 | 0.028 |
| 8.12 | 0.025 | 0.028 | 0.031 | 0.030 | 0.030 | 0.027 |
| 8.38 | 0.030 | 0.031 | 0.029 | 0.033 | 0.031 | 0.027 |
| 8.62 | 0.030 | 0.032 | 0.029 | 0.033 | 0.032 | 0.028 |
| 8.88 | 0.030 | 0.032 | 0.030 | 0.031 | 0.031 | 0.026 |
| 9.12 | 0.034 | 0.031 | 0.029 | 0.028 | 0.027 | 0.023 |
| 9.38 | 0.030 | 0.029 | 0.027 | 0.025 | 0.022 | 0.022 |
| 9.62 | 0.020 | 0.028 | 0.023 | 0.022 | 0.020 | 0.020 |
| 9.88 | 0.017 | 0.030 | 0.019 | 0.018 | 0.017 | 0.017 |
| 10.12 | 0.026 | 0.028 | 0.015 | 0.014 | 0.013 | 0.014 |
| 10.38 | 0.036 | 0.021 | 0.012 | 0.011 | 0.011 | 0.011 |
| 10.62 | 0.025 | 0.014 | 0.010 | 0.008 | 0.009 | 0.009 |
| 10.88 | 0.011 | 0.008 | 0.008 | 0.006 | 0.007 | 0.008 |
| 11.12 | 0.001 | 0.005 | 0.006 | 0.005 | 0.006 | 0.006 |
| 11.38 | 0.001 | 0.004 | 0.005 | 0.004 | 0.005 | 0.006 |
| 11.62 | 0.005 | 0.004 | 0.005 | 0.004 | 0.005 | 0.005 |
| 11.88 | 0.003 | 0.004 | 0.005 | 0.004 | 0.004 | 0.005 |
| 12.12 | 0.002 | 0.003 | 0.004 | 0.003 | 0.004 | 0.004 |
| 12.38 | 0.002 | 0.003 | 0.004 | 0.003 | 0.004 | 0.004 |
| 12.62 | 0.001 | 0.002 | 0.003 | 0.003 | 0.003 | 0.003 |
| 12.88 | 0.002 | 0.002 | 0.003 | 0.003 | 0.003 | 0.003 |
| 13.12 | 0.002 | 0.002 | 0.003 | 0.003 | 0.003 | 0.003 |
| 13.38 | 0.001 | 0.002 | 0.003 | 0.003 | 0.003 | 0.003 |
| 13.62 | 0.001 | 0.002 | 0.002 | 0.002 | 0.002 | 0.003 |
| 13.88 | 0.001 | 0.002 | 0.002 | 0.002 | 0.002 | 0.002 |
| 14.12 | 0.002 | 0.002 | 0.001 | 0.002 | 0.002 | 0.002 |
| 14.38 | 0.002 | 0.001 | 0.001 | 0.001 | 0.002 | 0.002 |
| 14.62 | 0.001 | 0.001 | 0.001 | 0.001 | 0.002 | 0.002 |
| 14.88 | 0.000 | 0.001 | 0.001 | 0.001 | 0.001 | 0.002 |
| 15.12 | 0.000 | 0.001 | 0.001 | 0.001 | 0.001 | 0.002 |
| 15.38 | 0.000 | 0.001 | 0.001 | 0.001 | 0.001 | 0.002 |
| 15.62 | 0.000 | 0.001 | 0.001 | 0.001 | 0.001 | 0.002 |
| 15.88 | 0.001 | 0.001 | 0.001 | 0.001 | 0.001 | 0.002 |
| 16.12 | 0.002 | 0.001 | 0.001 | 0.001 | 0.002 | 0.002 |
| 16.38 | 0.001 | 0.002 | 0.001 | 0.001 | 0.002 | 0.002 |
| 16.62 | 0.001 | 0.002 | 0.002 | 0.002 | 0.002 | 0.002 |
| 16.88 | 0.001 | 0.001 | 0.002 | 0.002 | 0.002 | 0.002 |
| 17.12 | 0.001 | 0.001 | 0.001 | 0.002 | 0.002 | 0.002 |
| 17.38 | 0.001 | 0.001 | 0.001 | 0.002 | 0.002 | 0.002 |
| 17.62 | 0.000 | 0.001 | 0.001 | 0.002 | 0.002 | 0.002 |
| 17.88 | 0.000 | 0.002 | 0.002 | 0.002 | 0.002 | 0.002 |
| 18.12 | 0.001 | 0.003 | 0.002 | 0.002 | 0.002 | 0.002 |
| 18.38 | 0.005 | 0.003 | 0.002 | 0.002 | 0.002 | 0.002 |
| 18.62 | 0.005 | 0.002 | 0.002 | 0.002 | 0.002 | 0.002 |
| 18.88 | 0.002 | 0.001 | 0.002 | 0.002 | 0.002 | 0.001 |
| 19.12 | 0.000 | 0.001 | 0.001 | 0.001 | 0.001 | 0.001 |
| 19.38 | 0.000 | 0.001 | 0.001 | 0.001 | 0.001 | 0.001 |
| 19.62 | 0.000 | 0.000 | 0.001 | 0.001 | 0.001 | 0.001 |
| 19.88 | 0.000 | 0.000 | 0.000 | 0.001 | 0.001 | 0.001 |
| 20.12 | 0.000 | 0.000 | 0.000 | 0.001 | 0.001 | 0.001 |
| 20.38 | 0.000 | 0.000 | 0.000 | 0.000 | 0.001 | 0.001 |

The spectrum of Tb in 1/THz, smoothed by a Gaussian of σ = 0.15 THz, up to 21.6 THz and without the empty rows:

| THz | Harmonic | 300 K | 550 K | 775 K | 1000 K | 1250 K |
| --- | --- | --- | --- | --- | --- | --- |
| 0.12 | 0.014 | 0.000 | 0.000 | 0.001 | 0.001 | 0.002 |
| 0.38 | 0.002 | 0.004 | 0.003 | 0.004 | 0.004 | 0.007 |
| 0.62 | 0.010 | 0.015 | 0.012 | 0.011 | 0.013 | 0.019 |
| 0.88 | 0.055 | 0.048 | 0.028 | 0.029 | 0.033 | 0.044 |
| 1.12 | 0.149 | 0.102 | 0.062 | 0.064 | 0.070 | 0.085 |
| 1.38 | 0.119 | 0.124 | 0.108 | 0.110 | 0.112 | 0.124 |
| 1.62 | 0.115 | 0.127 | 0.124 | 0.140 | 0.137 | 0.148 |
| 1.88 | 0.133 | 0.144 | 0.130 | 0.154 | 0.152 | 0.164 |
| 2.12 | 0.144 | 0.157 | 0.160 | 0.171 | 0.170 | 0.175 |
| 2.38 | 0.160 | 0.181 | 0.197 | 0.182 | 0.183 | 0.181 |
| 2.62 | 0.192 | 0.201 | 0.217 | 0.183 | 0.186 | 0.190 |
| 2.88 | 0.197 | 0.191 | 0.212 | 0.173 | 0.182 | 0.190 |
| 3.12 | 0.186 | 0.188 | 0.205 | 0.153 | 0.167 | 0.191 |
| 3.38 | 0.205 | 0.202 | 0.201 | 0.144 | 0.166 | 0.204 |
| 3.62 | 0.234 | 0.199 | 0.190 | 0.163 | 0.189 | 0.216 |
| 3.88 | 0.203 | 0.185 | 0.201 | 0.204 | 0.217 | 0.236 |
| 4.12 | 0.159 | 0.171 | 0.220 | 0.246 | 0.238 | 0.247 |
| 4.38 | 0.140 | 0.163 | 0.220 | 0.260 | 0.251 | 0.229 |
| 4.62 | 0.113 | 0.166 | 0.204 | 0.250 | 0.242 | 0.203 |
| 4.88 | 0.141 | 0.164 | 0.174 | 0.231 | 0.203 | 0.172 |
| 5.12 | 0.137 | 0.158 | 0.154 | 0.195 | 0.160 | 0.139 |
| 5.38 | 0.125 | 0.153 | 0.144 | 0.150 | 0.130 | 0.109 |
| 5.62 | 0.126 | 0.136 | 0.122 | 0.109 | 0.102 | 0.082 |
| 5.88 | 0.120 | 0.106 | 0.089 | 0.079 | 0.076 | 0.064 |
| 6.12 | 0.093 | 0.078 | 0.062 | 0.059 | 0.058 | 0.053 |
| 6.38 | 0.080 | 0.060 | 0.048 | 0.044 | 0.047 | 0.046 |
| 6.62 | 0.067 | 0.053 | 0.042 | 0.039 | 0.042 | 0.040 |
| 6.88 | 0.063 | 0.047 | 0.036 | 0.036 | 0.037 | 0.035 |
| 7.12 | 0.055 | 0.040 | 0.032 | 0.031 | 0.032 | 0.031 |
| 7.38 | 0.041 | 0.033 | 0.029 | 0.028 | 0.029 | 0.028 |
| 7.62 | 0.027 | 0.027 | 0.028 | 0.027 | 0.028 | 0.026 |
| 7.88 | 0.022 | 0.025 | 0.027 | 0.027 | 0.027 | 0.024 |
| 8.12 | 0.022 | 0.026 | 0.027 | 0.027 | 0.027 | 0.024 |
| 8.38 | 0.032 | 0.028 | 0.027 | 0.028 | 0.028 | 0.025 |
| 8.62 | 0.028 | 0.028 | 0.027 | 0.028 | 0.028 | 0.025 |
| 8.88 | 0.027 | 0.027 | 0.028 | 0.026 | 0.027 | 0.023 |
| 9.12 | 0.028 | 0.026 | 0.027 | 0.024 | 0.024 | 0.021 |
| 9.38 | 0.029 | 0.028 | 0.023 | 0.021 | 0.021 | 0.019 |
| 9.62 | 0.022 | 0.029 | 0.020 | 0.018 | 0.018 | 0.017 |
| 9.88 | 0.023 | 0.027 | 0.017 | 0.016 | 0.015 | 0.014 |
| 10.12 | 0.031 | 0.022 | 0.013 | 0.012 | 0.012 | 0.011 |
| 10.38 | 0.028 | 0.016 | 0.010 | 0.008 | 0.009 | 0.009 |
| 10.62 | 0.023 | 0.012 | 0.009 | 0.006 | 0.007 | 0.007 |
| 10.88 | 0.016 | 0.008 | 0.007 | 0.005 | 0.006 | 0.006 |
| 11.12 | 0.002 | 0.005 | 0.006 | 0.004 | 0.005 | 0.005 |
| 11.38 | 0.001 | 0.003 | 0.004 | 0.003 | 0.004 | 0.005 |
| 11.62 | 0.002 | 0.004 | 0.004 | 0.003 | 0.004 | 0.004 |
| 11.88 | 0.003 | 0.004 | 0.005 | 0.003 | 0.003 | 0.004 |
| 12.12 | 0.004 | 0.004 | 0.005 | 0.003 | 0.003 | 0.004 |
| 12.38 | 0.003 | 0.003 | 0.004 | 0.003 | 0.003 | 0.004 |
| 12.62 | 0.002 | 0.003 | 0.004 | 0.003 | 0.003 | 0.004 |
| 12.88 | 0.002 | 0.002 | 0.003 | 0.003 | 0.003 | 0.003 |
| 13.12 | 0.001 | 0.002 | 0.003 | 0.003 | 0.003 | 0.003 |
| 13.38 | 0.002 | 0.002 | 0.003 | 0.003 | 0.003 | 0.003 |
| 13.62 | 0.001 | 0.002 | 0.002 | 0.003 | 0.002 | 0.003 |
| 13.88 | 0.001 | 0.002 | 0.002 | 0.002 | 0.002 | 0.002 |
| 14.12 | 0.001 | 0.002 | 0.001 | 0.002 | 0.002 | 0.002 |
| 14.38 | 0.002 | 0.002 | 0.001 | 0.002 | 0.002 | 0.002 |
| 14.62 | 0.002 | 0.001 | 0.001 | 0.001 | 0.002 | 0.002 |
| 14.88 | 0.001 | 0.001 | 0.001 | 0.001 | 0.002 | 0.002 |
| 15.12 | 0.001 | 0.001 | 0.001 | 0.001 | 0.001 | 0.002 |
| 15.38 | 0.000 | 0.001 | 0.001 | 0.001 | 0.001 | 0.002 |
| 15.62 | 0.000 | 0.001 | 0.001 | 0.001 | 0.001 | 0.002 |
| 15.88 | 0.001 | 0.001 | 0.001 | 0.001 | 0.001 | 0.002 |
| 16.12 | 0.001 | 0.001 | 0.001 | 0.001 | 0.002 | 0.002 |
| 16.38 | 0.001 | 0.001 | 0.001 | 0.001 | 0.002 | 0.002 |
| 16.62 | 0.002 | 0.002 | 0.001 | 0.002 | 0.002 | 0.002 |
| 16.88 | 0.001 | 0.001 | 0.001 | 0.002 | 0.002 | 0.002 |
| 17.12 | 0.001 | 0.001 | 0.001 | 0.002 | 0.002 | 0.002 |
| 17.38 | 0.001 | 0.001 | 0.001 | 0.001 | 0.002 | 0.002 |
| 17.62 | 0.000 | 0.001 | 0.001 | 0.002 | 0.002 | 0.002 |
| 17.88 | 0.000 | 0.002 | 0.002 | 0.002 | 0.002 | 0.002 |
| 18.12 | 0.001 | 0.003 | 0.002 | 0.002 | 0.002 | 0.002 |
| 18.38 | 0.005 | 0.003 | 0.002 | 0.002 | 0.002 | 0.002 |
| 18.62 | 0.005 | 0.002 | 0.002 | 0.002 | 0.002 | 0.001 |
| 18.88 | 0.002 | 0.001 | 0.001 | 0.002 | 0.002 | 0.001 |
| 19.12 | 0.000 | 0.001 | 0.001 | 0.001 | 0.001 | 0.001 |
| 19.38 | 0.000 | 0.001 | 0.001 | 0.001 | 0.001 | 0.001 |
| 19.62 | 0.000 | 0.000 | 0.001 | 0.001 | 0.001 | 0.001 |
| 19.88 | 0.000 | 0.000 | 0.000 | 0.001 | 0.001 | 0.001 |
| 20.12 | 0.000 | 0.000 | 0.000 | 0.001 | 0.001 | 0.001 |
| 20.38 | 0.000 | 0.000 | 0.000 | 0.000 | 0.001 | 0.001 |
| 20.62 | 0.000 | 0.000 | 0.000 | 0.000 | 0.001 | 0.001 |

The spectrum of Hf in 1/THz, smoothed by a Gaussian of σ = 0.15 THz, up to 21.6 THz and without the empty rows:

| THz | Harmonic | 300 K | 550 K | 775 K | 1000 K | 1250 K |
| --- | --- | --- | --- | --- | --- | --- |
| 0.12 | 0.016 | 0.000 | 0.000 | 0.001 | 0.001 | 0.002 |
| 0.38 | 0.002 | 0.004 | 0.003 | 0.004 | 0.005 | 0.007 |
| 0.62 | 0.011 | 0.015 | 0.013 | 0.012 | 0.015 | 0.020 |
| 0.88 | 0.056 | 0.047 | 0.032 | 0.033 | 0.036 | 0.050 |
| 1.12 | 0.140 | 0.104 | 0.076 | 0.077 | 0.077 | 0.098 |
| 1.38 | 0.115 | 0.131 | 0.136 | 0.135 | 0.127 | 0.148 |
| 1.62 | 0.109 | 0.130 | 0.163 | 0.172 | 0.161 | 0.177 |
| 1.88 | 0.139 | 0.158 | 0.173 | 0.188 | 0.179 | 0.193 |
| 2.12 | 0.176 | 0.188 | 0.196 | 0.202 | 0.199 | 0.203 |
| 2.38 | 0.210 | 0.212 | 0.214 | 0.216 | 0.213 | 0.208 |
| 2.62 | 0.237 | 0.219 | 0.223 | 0.223 | 0.210 | 0.202 |
| 2.88 | 0.191 | 0.196 | 0.210 | 0.205 | 0.192 | 0.180 |
| 3.12 | 0.170 | 0.155 | 0.166 | 0.162 | 0.167 | 0.152 |
| 3.38 | 0.126 | 0.125 | 0.128 | 0.124 | 0.137 | 0.131 |
| 3.62 | 0.117 | 0.117 | 0.112 | 0.101 | 0.110 | 0.118 |
| 3.88 | 0.117 | 0.112 | 0.112 | 0.091 | 0.096 | 0.107 |
| 4.12 | 0.089 | 0.105 | 0.112 | 0.084 | 0.088 | 0.097 |
| 4.38 | 0.101 | 0.099 | 0.107 | 0.079 | 0.084 | 0.086 |
| 4.62 | 0.097 | 0.097 | 0.096 | 0.076 | 0.081 | 0.078 |
| 4.88 | 0.101 | 0.096 | 0.080 | 0.073 | 0.075 | 0.074 |
| 5.12 | 0.094 | 0.088 | 0.072 | 0.069 | 0.070 | 0.072 |
| 5.38 | 0.088 | 0.081 | 0.075 | 0.066 | 0.068 | 0.071 |
| 5.62 | 0.079 | 0.074 | 0.077 | 0.064 | 0.069 | 0.073 |
| 5.88 | 0.068 | 0.061 | 0.075 | 0.068 | 0.076 | 0.079 |
| 6.12 | 0.050 | 0.054 | 0.077 | 0.083 | 0.088 | 0.087 |
| 6.38 | 0.050 | 0.062 | 0.086 | 0.100 | 0.097 | 0.096 |
| 6.62 | 0.065 | 0.078 | 0.085 | 0.110 | 0.104 | 0.099 |
| 6.88 | 0.079 | 0.088 | 0.076 | 0.105 | 0.100 | 0.090 |
| 7.12 | 0.081 | 0.083 | 0.070 | 0.091 | 0.086 | 0.081 |
| 7.38 | 0.068 | 0.070 | 0.067 | 0.080 | 0.078 | 0.075 |
| 7.62 | 0.055 | 0.062 | 0.065 | 0.074 | 0.074 | 0.067 |
| 7.88 | 0.053 | 0.059 | 0.064 | 0.070 | 0.071 | 0.062 |
| 8.12 | 0.066 | 0.060 | 0.062 | 0.067 | 0.070 | 0.060 |
| 8.38 | 0.061 | 0.059 | 0.058 | 0.068 | 0.068 | 0.058 |
| 8.62 | 0.051 | 0.057 | 0.056 | 0.068 | 0.065 | 0.057 |
| 8.88 | 0.048 | 0.056 | 0.054 | 0.063 | 0.059 | 0.051 |
| 9.12 | 0.056 | 0.052 | 0.049 | 0.053 | 0.049 | 0.043 |
| 9.38 | 0.046 | 0.048 | 0.040 | 0.040 | 0.039 | 0.036 |
| 9.62 | 0.030 | 0.045 | 0.032 | 0.030 | 0.031 | 0.030 |
| 9.88 | 0.032 | 0.040 | 0.024 | 0.024 | 0.024 | 0.023 |
| 10.12 | 0.040 | 0.031 | 0.018 | 0.018 | 0.018 | 0.018 |
| 10.38 | 0.033 | 0.021 | 0.014 | 0.014 | 0.015 | 0.015 |
| 10.62 | 0.023 | 0.015 | 0.011 | 0.011 | 0.012 | 0.013 |
| 10.88 | 0.015 | 0.010 | 0.010 | 0.009 | 0.010 | 0.012 |
| 11.12 | 0.002 | 0.007 | 0.009 | 0.008 | 0.010 | 0.011 |
| 11.38 | 0.001 | 0.006 | 0.008 | 0.008 | 0.009 | 0.011 |
| 11.62 | 0.003 | 0.007 | 0.009 | 0.008 | 0.010 | 0.011 |
| 11.88 | 0.004 | 0.009 | 0.009 | 0.009 | 0.011 | 0.012 |
| 12.12 | 0.012 | 0.012 | 0.010 | 0.010 | 0.013 | 0.013 |
| 12.38 | 0.018 | 0.016 | 0.013 | 0.013 | 0.016 | 0.015 |
| 12.62 | 0.021 | 0.020 | 0.017 | 0.017 | 0.017 | 0.015 |
| 12.88 | 0.025 | 0.022 | 0.023 | 0.021 | 0.018 | 0.015 |
| 13.12 | 0.029 | 0.024 | 0.027 | 0.022 | 0.018 | 0.015 |
| 13.38 | 0.029 | 0.026 | 0.029 | 0.020 | 0.016 | 0.014 |
| 13.62 | 0.022 | 0.027 | 0.026 | 0.016 | 0.014 | 0.013 |
| 13.88 | 0.033 | 0.023 | 0.018 | 0.013 | 0.011 | 0.011 |
| 14.12 | 0.024 | 0.017 | 0.011 | 0.010 | 0.009 | 0.010 |
| 14.38 | 0.016 | 0.011 | 0.008 | 0.007 | 0.008 | 0.009 |
| 14.62 | 0.011 | 0.007 | 0.006 | 0.006 | 0.007 | 0.008 |
| 14.88 | 0.004 | 0.004 | 0.005 | 0.006 | 0.007 | 0.007 |
| 15.12 | 0.002 | 0.003 | 0.004 | 0.005 | 0.006 | 0.007 |
| 15.38 | 0.000 | 0.003 | 0.004 | 0.005 | 0.006 | 0.006 |
| 15.62 | 0.001 | 0.004 | 0.005 | 0.005 | 0.006 | 0.006 |
| 15.88 | 0.003 | 0.006 | 0.006 | 0.006 | 0.006 | 0.006 |
| 16.12 | 0.010 | 0.008 | 0.007 | 0.006 | 0.007 | 0.006 |
| 16.38 | 0.010 | 0.010 | 0.009 | 0.006 | 0.006 | 0.006 |
| 16.62 | 0.013 | 0.010 | 0.009 | 0.007 | 0.007 | 0.006 |
| 16.88 | 0.013 | 0.009 | 0.009 | 0.007 | 0.007 | 0.006 |
| 17.12 | 0.009 | 0.008 | 0.007 | 0.006 | 0.006 | 0.006 |
| 17.38 | 0.007 | 0.005 | 0.005 | 0.006 | 0.006 | 0.005 |
| 17.62 | 0.003 | 0.003 | 0.004 | 0.005 | 0.005 | 0.004 |
| 17.88 | 0.000 | 0.003 | 0.003 | 0.004 | 0.004 | 0.004 |
| 18.12 | 0.001 | 0.003 | 0.003 | 0.003 | 0.003 | 0.003 |
| 18.38 | 0.005 | 0.003 | 0.002 | 0.003 | 0.003 | 0.003 |
| 18.62 | 0.005 | 0.002 | 0.002 | 0.002 | 0.002 | 0.002 |
| 18.88 | 0.002 | 0.001 | 0.001 | 0.002 | 0.002 | 0.002 |
| 19.12 | 0.000 | 0.001 | 0.001 | 0.002 | 0.002 | 0.002 |
| 19.38 | 0.000 | 0.001 | 0.001 | 0.001 | 0.002 | 0.002 |
| 19.62 | 0.000 | 0.001 | 0.001 | 0.001 | 0.001 | 0.002 |
| 19.88 | 0.000 | 0.001 | 0.001 | 0.001 | 0.001 | 0.001 |
| 20.12 | 0.000 | 0.000 | 0.001 | 0.001 | 0.001 | 0.001 |
| 20.38 | 0.000 | 0.000 | 0.001 | 0.001 | 0.001 | 0.001 |
| 20.62 | 0.000 | 0.000 | 0.001 | 0.001 | 0.001 | 0.001 |
| 20.88 | 0.000 | 0.000 | 0.000 | 0.001 | 0.001 | 0.001 |
| 21.12 | 0.000 | 0.000 | 0.000 | 0.001 | 0.001 | 0.001 |
| 21.38 | 0.000 | 0.000 | 0.000 | 0.001 | 0.001 | 0.001 |
| 21.62 | 0.000 | 0.000 | 0.000 | 0.001 | 0.001 | 0.001 |

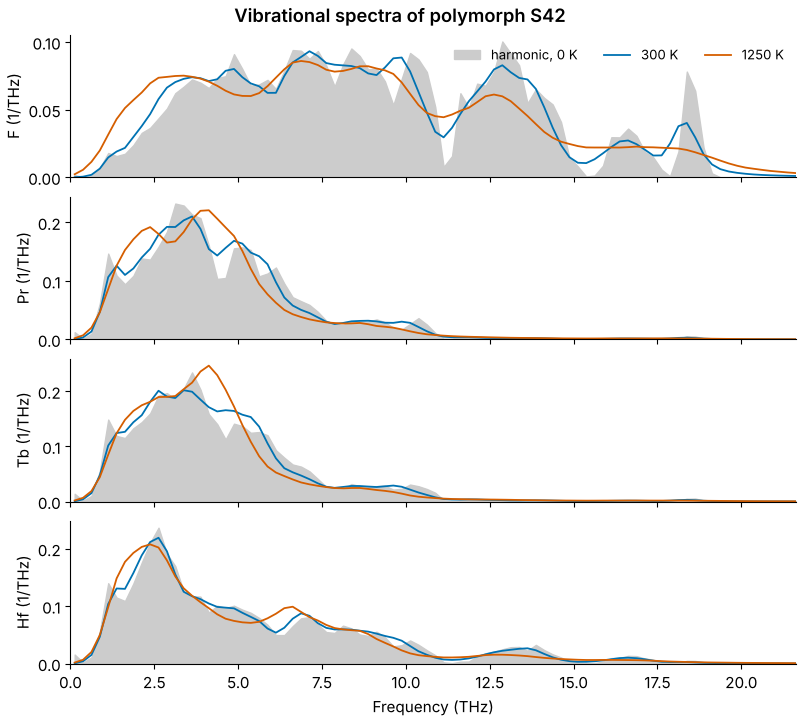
Each element's vibrational spectrum in polymorph S42, from its velocities at 300 and 1250 K, over the harmonic spectrum of the same box at 0 K (grey). Each curve has an area of 1.

Each element's mean frequency is the first moment of its spectrum before smoothing, from 0.2 THz to a quarter above the highest harmonic mode. Broad tails count in it, so it can rise while the peaks fall. The table has it in THz, with the error from the scatter between parts of the run, and its change from the harmonic one.

| Element | Harmonic | 300 K | 550 K | 775 K | 1000 K | 1250 K |
| --- | --- | --- | --- | --- | --- | --- |
| F | 9.09 | 8.98 ± 0.04 (−1.3%) | 8.81 ± 0.05 (−3.1%) | 8.65 ± 0.03 (−4.8%) | 8.66 ± 0.02 (−4.8%) | 8.60 ± 0.03 (−5.4%) |
| Pr | 4.47 | 4.49 ± 0.04 (+0.5%) | 4.48 ± 0.04 (+0.3%) | 4.45 ± 0.01 (−0.4%) | 4.42 ± 0.01 (−1.2%) | 4.27 ± 0.04 (−4.5%) |
| Tb | 4.37 | 4.36 ± 0.04 (−0.1%) | 4.32 ± 0.01 (−1.0%) | 4.34 ± 0.01 (−0.6%) | 4.32 ± 0.04 (−1.0%) | 4.18 ± 0.03 (−4.2%) |
| Hf | 5.28 | 5.29 ± 0.06 (+0.2%) | 5.19 ± 0.02 (−1.8%) | 5.22 ± 0.04 (−1.2%) | 5.24 ± 0.04 (−0.8%) | 5.10 ± 0.04 (−3.4%) |

## Field gradients at the nuclei of TbPrHf2F14, polymorph S42

A nucleus with a spin above 1/2 isn't spherical, so its energy depends on its direction in the gradient of the electric field at its site. That gradient is a traceless tensor, zero at a cubic site, and comes mostly from the atom's own p and d electrons close to the nucleus. It is therefore a sensitive mark of how a site is bonded. Its principal values are ordered so that |Vxx| ≤ |Vyy| ≤ |Vzz|, and it is described by Vzz and the asymmetry η = |Vxx − Vyy|/|Vzz|. The sign of Vzz means little where η is near 1.

VASP finds the tensor from the all-electron density that the PAW method rebuilds inside each atom. The structures are held as they were relaxed in r²SCAN+rVV10, and the dispersion term, which hardly touches the density, is left out here. Each run is made in r²SCAN and again in LAK, a meta-GGA of another design, and the difference is the error bar. Each functional has its own zero of total energy, so the two energies can't be compared. The bar shows how far a value hangs on the functional, and leaves out the error of the structure, vibrations and spin–orbit coupling. Like atoms' values are averaged. A gradient under 0.005×10²¹ V/m² is within the numerical noise, and gets no η or coupling.

The coupling C_Q = eQVzz/h sets the levels of H = h C_Q [3Iz² − I(I + 1) + η(Ix² − Iy²)]/(4I(2I − 1)), whose transitions in no magnetic field are the lines of quadrupole resonance. Nuclear constants, which are inputs: ¹⁷⁷Hf, spin 7/2, Q = 3370 mb. The usual NMR nuclei of F have no quadrupole moment, so their gradients split no NMR line.

Polymorph S42 has the space group C2 and 36 atoms in its cell. The 4f shell of Pr and Tb is frozen in the core, without spin.

They made up the lowest mixture of competing phases at 0 K in the learned potential of the structure search. DFT may favour another mixture, so a sample that split could hold other phases, with other spectra.

Values at Pr, Tb are in VASP's tables but aren't used, since they hang on shells that this calculation treats poorly.

### TbPrHf2F14, polymorph S42

Within 0.02 Å its space group is C2, and its cell of 36 atoms has these vectors in Å, which fix x, y and z: a₁ = (0.0000, -4.6985, 0.0000); a₂ = (-9.9644, 2.3492, -0.0451); a₃ = (-1.7189, 2.3492, -9.8508). Each atom's number in VASP's tables for this cell (a supercell has its own), its site and its fractional coordinates are:

```
  1 F1    0.28434 0.16771 0.52782
  2 F2    0.13798 0.92052 0.35371
  3 F3    0.80564 0.88923 0.09116
  4 F4    0.26878 0.60363 0.40551
  5 F4    0.25964 0.39637 0.59449
  6 F5    0.79186 0.70058 0.33001
  7 F6    0.10270 0.35402 0.33744
  8 F7    0.86160 0.59195 0.58753
  9 F8    0.68016 0.13707 0.38104
 10 F8    0.16205 0.86293 0.61896
 11 F9    0.65816 0.84375 0.83893
 12 F9    0.97548 0.15624 0.16107
 13 F1    0.58881 0.83229 0.47218
 14 F2    0.86376 0.07948 0.64629
 15 F10   0.94387 0.56586 0.14320
 16 F11   0.78792 0.34517 0.96115
 17 F5    0.76127 0.29942 0.66999
 18 F12   0.31383 0.21675 0.82786
 19 F12   0.26921 0.78324 0.17214
 20 F3    0.82525 0.11077 0.90884
 21 F13   0.20821 0.89611 0.92237
 22 F13   0.38972 0.10388 0.07763
 23 F14   0.89243 0.62764 0.87508
 24 F14   0.38971 0.37235 0.12492
 25 F7    0.68212 0.40804 0.41247
 26 F6    0.41124 0.64597 0.66256
 27 F10   0.23482 0.43414 0.85681
 28 F11   0.48161 0.65483 0.03885
 29 Pr1   0.42294 0.03437 0.74572
 30 Pr1   0.64285 0.96563 0.25428
 31 Tb1   0.41513 0.53320 0.24668
 32 Tb1   0.63524 0.46680 0.75332
 33 Hf1   0.15714 0.73610 0.49394
 34 Hf1   0.92711 0.26390 0.50606
 35 Hf2   0.14906 0.25052 0.99206
 36 Hf2   0.90648 0.74948 0.00794
```

| Site | Atoms in the cell | Neighbours (within 1.2 times either atom's nearest, as they are or scaled by covalent radii, with no atom but hydrogen between; a cation among anions lists only those) |
| --- | --- | --- |
| F1 | 2 | 1 Hf at 2.08 Å; 1 Pr at 2.39 Å; 1 F at 2.45 Å |
| F2 | 2 | 1 Hf at 2.11 Å; 2 Pr at 2.42–2.70 Å; 2 F at 2.45–2.48 Å |
| F3 | 2 | 1 Hf at 2.01 Å; 1 Pr at 2.33 Å; 1 F at 2.54 Å |
| F4 | 2 | 1 Hf at 2.01 Å; 1 Tb at 2.22 Å; 1 F at 2.55 Å |
| F5 | 2 | 1 Hf at 2.14 Å; 1 Tb at 2.32 Å; 2 F at 2.48–2.55 Å; 1 Pr at 2.86 Å |
| F6 | 2 | 1 Hf at 2.03 Å; 1 Tb at 2.24 Å |
| F7 | 2 | 1 Hf at 2.02 Å; 1 Tb at 2.22 Å |
| F8 | 2 | 1 Hf at 2.01 Å; 1 Pr at 2.36 Å |
| F9 | 2 | 1 Hf at 2.04 Å; 1 Pr at 2.37 Å |
| F10 | 2 | 1 Hf at 2.09 Å; 1 Tb at 2.29 Å; 2 F at 2.43–2.47 Å |
| F11 | 2 | 1 Hf at 2.07 Å; 1 Tb at 2.27 Å; 1 F at 2.47 Å |
| F12 | 2 | 1 Hf at 2.13 Å; 1 Pr at 2.41 Å; 3 F at 2.43–2.55 Å; 1 Tb at 2.70 Å |
| F13 | 2 | 1 Hf at 2.01 Å; 1 Pr at 2.32 Å; 1 F at 2.55 Å |
| F14 | 2 | 1 Hf at 2.02 Å; 1 Tb at 2.24 Å |
| Pr1 | 2 | 9 F at 2.32–2.86 Å |
| Tb1 | 2 | 7 F at 2.22–2.32 Å; 1 F at 2.70 Å |
| Hf1 | 2 | 7 F at 2.01–2.14 Å |
| Hf2 | 2 | 7 F at 2.01–2.13 Å |

The main run is in r²SCAN, on a 5×3×3 mesh of k-points. Its settings, its last cycles and its gradients are:

```
ENCUT = 600
LASPH = True
EDIFF = 7.2e-06
ISMEAR = 0
SIGMA = 0.03
METAGGA = R2SCAN
LEFG = True

       N       E                     dE             d eps       ncg     rms          rms(c)
DAV:   6    -0.552734205645E+03    0.26820E-04   -0.98049E-04 13724   0.194E-01    0.507E-02
DAV:   7    -0.552734193531E+03    0.12115E-04   -0.86655E-05 12356   0.577E-02    0.235E-02
DAV:   8    -0.552734190226E+03    0.33048E-05   -0.10123E-05  6900   0.273E-02
   1 F= -.55273419E+03 E0= -.55273419E+03  d E =-.122210E-11

Electric field gradients (V/A^2)
---------------------------------------------------------------------
 ion       V_xx      V_yy      V_zz      V_xy      V_xz      V_yz
---------------------------------------------------------------------
   1     -22.837    36.356   -13.519   -38.890   -10.303    19.394
   2      -6.274    10.410    -4.136   -13.207   -49.096    -6.489
   3      17.315   -12.134    -5.181   -35.271    35.219   -33.832
   4      11.973   -11.992     0.019   -36.311    36.233   -38.205
   5      11.974   -11.993     0.019    36.310    36.233    38.201
   6       0.629   -13.589    12.960    18.825    31.708    52.585
   7     -11.329   -16.362    27.691    39.084   -34.574   -47.576
   8       9.461    -7.703    -1.758    37.803   -32.284   -44.230
   9      24.112   -19.837    -4.275     1.888    46.498    14.863
  10      24.107   -19.832    -4.275    -1.898    46.498   -14.861
  11     -10.291   -16.025    26.316   -32.364   -38.395    41.598
  12     -10.286   -16.030    26.316    32.358   -38.396   -41.595
  13     -22.836    36.355   -13.519    38.894   -10.305   -19.394
  14      -6.276    10.409    -4.133    13.196   -49.096     6.487
  15     -12.099    13.020    -0.921   -19.450   -45.340     2.794
  16     -30.024    32.096    -2.072   -39.794   -15.461    19.849
  17       0.629   -13.586    12.957   -18.832    31.710   -52.597
  18       0.461   -11.793    11.332   -13.972    26.371   -52.197
  19       0.461   -11.793    11.331    13.970    26.372    52.196
  20      17.313   -12.127    -5.185    35.265    35.223    33.824
  21      15.493    -9.529    -5.964    36.879   -27.703   -37.235
  22      15.494    -9.529    -5.965   -36.889   -27.704    37.218
  23      23.020   -19.980    -3.040     4.685    54.673   -14.815
  24      23.022   -19.984    -3.038    -4.691    54.671    14.804
  25       9.459    -7.704    -1.755   -37.817   -32.280    44.229
  26     -11.333   -16.363    27.696   -39.076   -34.573    47.577
  27     -12.103    13.023    -0.920    19.444   -45.338    -2.809
  28     -30.025    32.097    -2.072    39.789   -15.459   -19.844
  29     -18.343    73.007   -54.664     3.419    13.028   -37.893
  30     -18.344    73.008   -54.664    -3.419    13.028    37.893
  31      -1.933    80.385   -78.452    -5.483    -0.185    14.883
  32      -1.933    80.385   -78.452     5.483    -0.185   -14.883
  33    -103.103   135.146   -32.044   -30.310   -32.402    21.329
  34    -103.103   135.146   -32.043    30.308   -32.402   -21.328
  35    -136.059   152.323   -16.264    38.542     5.400     3.282
  36    -136.058   152.323   -16.265   -38.544     5.400    -3.282
```

For an error bar it is repeated in LAK, on a 5×3×3 mesh of k-points. Its settings, its last cycles and its gradients are:

```
ENCUT = 600
LASPH = True
EDIFF = 7.2e-06
ISMEAR = 0
SIGMA = 0.03
METAGGA = LAK
LEFG = True

       N       E                     dE             d eps       ncg     rms          rms(c)
DAV:   8     0.173108854690E+03   -0.31825E-04   -0.44774E-05  9996   0.390E-02    0.708E-02
DAV:   9     0.173108815282E+03   -0.39409E-04   -0.16033E-05  6924   0.320E-02    0.101E-01
DAV:  10     0.173108817589E+03    0.23074E-05   -0.83105E-06  6060   0.191E-02
   1 F= 0.17310882E+03 E0= 0.17310882E+03  d E =-.455684E-29

Electric field gradients (V/A^2)
---------------------------------------------------------------------
 ion       V_xx      V_yy      V_zz      V_xy      V_xz      V_yz
---------------------------------------------------------------------
   1     -20.761    34.924   -14.163   -36.867    -8.136    18.238
   2      -4.426     7.891    -3.465   -12.870   -45.991    -8.070
   3      17.030   -11.669    -5.361   -32.773    32.154   -30.906
   4      11.594   -11.374    -0.220   -33.986    33.457   -35.536
   5      11.595   -11.376    -0.219    33.986    33.457    35.534
   6       0.028   -13.245    13.217    16.844    29.869    49.201
   7     -11.051   -15.986    27.037    36.256   -32.114   -44.525
   8      10.142    -8.428    -1.714    34.730   -29.596   -41.010
   9      21.403   -17.248    -4.155     1.290    42.200    14.667
  10      21.398   -17.243    -4.155    -1.298    42.200   -14.664
  11     -10.138   -15.757    25.894   -29.131   -35.793    38.363
  12     -10.133   -15.761    25.894    29.128   -35.794   -38.359
  13     -20.760    34.922   -14.162    36.873    -8.138   -18.236
  14      -4.428     7.890    -3.462    12.863   -45.991     8.068
  15     -11.060    11.557    -0.497   -18.945   -42.418     0.411
  16     -28.223    30.692    -2.470   -37.806   -13.503    18.371
  17       0.027   -13.243    13.215   -16.849    29.870   -49.211
  18      -0.472   -11.097    11.569   -12.206    24.398   -48.801
  19      -0.471   -11.097    11.568    12.207    24.399    48.803
  20      17.028   -11.663    -5.365    32.770    32.158    30.900
  21      16.437   -10.133    -6.305    33.642   -24.717   -33.902
  22      16.438   -10.132    -6.306   -33.651   -24.718    33.889
  23      20.434   -17.330    -3.104     5.137    50.574   -14.603
  24      20.435   -17.334    -3.102    -5.141    50.572    14.595
  25      10.141    -8.429    -1.712   -34.741   -29.592    41.009
  26     -11.055   -15.987    27.042   -36.248   -32.113    44.528
  27     -11.064    11.560    -0.496    18.942   -42.416    -0.423
  28     -28.223    30.693    -2.470    37.805   -13.502   -18.365
  29     -19.517    76.537   -57.020     4.480    13.882   -39.904
  30     -19.518    76.537   -57.019    -4.480    13.882    39.904
  31      -4.455    90.815   -86.360    -7.159    -1.637    12.149
  32      -4.455    90.815   -86.360     7.159    -1.637   -12.149
  33    -109.793   143.993   -34.200   -32.783   -33.748    22.640
  34    -109.794   143.993   -34.200    32.782   -33.749   -22.640
  35    -144.798   162.241   -17.443    41.805     5.855     3.498
  36    -144.797   162.241   -17.444   -41.806     5.855    -3.497
```

At Hf2, atom 35 of the table, the tensor's principal values are -16.16, -141.32 and 157.48 V/Å². As 1 V/Å² is 10²⁰ V/m², Vzz = 15.748×10²¹ V/m², and η = |-1.616 − (-14.132)|/15.748 = 0.79. Its coupling is C_Q = eQVzz/h = 0.02418 × (3370) × (15.748) = 1283.210 MHz.

| Site | Atoms | Vzz (10²¹ V/m²) | η |
| --- | --- | --- | --- |
| F1 | 2 | +6.201 ± 0.327 | 0.36 ± 0.03 |
| F2 | 2 | -5.721 ± 0.369 | 0.56 ± 0.03 |
| F3 | 2 | +7.130 ± 0.556 | 0.20 ± 0.01 |
| F4 | 2 | +7.456 ± 0.520 | 0.22 ± 0.01 |
| F5 | 2 | +7.257 ± 0.461 | 0.52 ± <0.01 |
| F6 | 2 | +8.473 ± 0.545 | 0.32 ± 0.01 |
| F7 | 2 | +7.627 ± 0.594 | 0.31 ± 0.03 |
| F8 | 2 | +5.990 ± 0.582 | 0.46 ± 0.05 |
| F9 | 2 | +7.943 ± 0.573 | 0.17 ± <0.01 |
| F10 | 2 | -5.467 ± 0.299 | 0.69 ± 0.04 |
| F11 | 2 | +6.114 ± 0.357 | 0.64 ± <0.01 |
| F12 | 2 | +6.633 ± 0.450 | 0.64 ± <0.01 |
| F13 | 2 | +6.876 ± 0.610 | 0.36 ± 0.04 |
| F14 | 2 | +6.655 ± 0.563 | 0.58 ± 0.05 |
| Hf1 | 2 | +14.265 ± 0.942 | 0.65 ± 0.01 |
| Hf2 | 2 | +15.748 ± 1.045 | 0.79 ± <0.01 |

| Site | Nucleus | C_Q (MHz) | Lines with no applied or hyperfine field (MHz) |
| --- | --- | --- | --- |
| Hf1 | ¹⁷⁷Hf | +1162.4 ± 76.7 | 162.2, 151.1, 238.1 |
| Hf2 | ¹⁷⁷Hf | +1283.2 ± 85.2 | 207.4, 167.1, 256.4 |

### HfF4, a competing phase

Within 0.02 Å its space group is P42/m, and its cell of 40 atoms has these vectors in Å, which fix x, y and z: a₁ = (0.0000, 0.0000, 7.6378); a₂ = (7.8188, 0.0000, 0.0000); a₃ = (0.0000, 7.8188, 0.0000). Each atom's number in VASP's tables for this cell (a supercell has its own), its site and its fractional coordinates are:

```
  1 F1    0.50000 0.29106 0.67024
  2 F2    0.80862 0.71140 0.44018
  3 F3    0.21042 0.20263 0.06161
  4 F2    0.19138 0.28860 0.55982
  5 F3    0.28958 0.06161 0.79737
  6 F2    0.69138 0.44018 0.28860
  7 F4    0.69965 0.00000 0.50000
  8 F3    0.71042 0.93839 0.20263
  9 F5    0.00000 0.96272 0.66480
 10 F3    0.78958 0.20263 0.06161
 11 F4    0.80035 0.50000 0.00000
 12 F3    0.78958 0.79737 0.93839
 13 F3    0.28958 0.93839 0.20263
 14 F4    0.19965 0.50000 0.00000
 15 F5    0.00000 0.03728 0.33520
 16 F2    0.69138 0.55982 0.71140
 17 F3    0.71042 0.06161 0.79737
 18 F2    0.80862 0.28860 0.55982
 19 F6    0.00000 0.69667 0.18209
 20 F5    0.50000 0.33520 0.96272
 21 F1    0.00000 0.67024 0.70894
 22 F5    0.50000 0.66480 0.03728
 23 F6    0.50000 0.18209 0.30333
 24 F3    0.21042 0.79737 0.93839
 25 F6    0.00000 0.30333 0.81790
 26 F2    0.30862 0.44018 0.28860
 27 F1    0.00000 0.32976 0.29106
 28 F4    0.30035 0.00000 0.50000
 29 F2    0.30862 0.55982 0.71140
 30 F6    0.50000 0.81790 0.69667
 31 F2    0.19138 0.71140 0.44018
 32 F1    0.50000 0.70894 0.32976
 33 Hf1   0.76976 0.18258 0.31916
 34 Hf1   0.23024 0.81742 0.68084
 35 Hf1   0.23024 0.18258 0.31916
 36 Hf1   0.73024 0.31916 0.81742
 37 Hf1   0.76976 0.81742 0.68084
 38 Hf1   0.73024 0.68084 0.18258
 39 Hf1   0.26976 0.68084 0.18258
 40 Hf1   0.26976 0.31916 0.81742
```

| Site | Atoms in the cell | Neighbours (within 1.2 times either atom's nearest, as they are or scaled by covalent radii, with no atom but hydrogen between; a cation among anions lists only those) |
| --- | --- | --- |
| F1 | 4 | 2 Hf at 2.11 Å; 3 F at 2.31–2.51 Å |
| F2 | 8 | 2 Hf at 2.08–2.11 Å; 2 F at 2.45–2.51 Å |
| F3 | 8 | 2 Hf at 2.03–2.16 Å; 3 F at 2.38–2.42 Å |
| F4 | 4 | 2 Hf at 2.08 Å; 4 F at 2.38–2.45 Å |
| F5 | 4 | 2 Hf at 2.10 Å; 1 F at 2.31 Å |
| F6 | 4 | 2 Hf at 2.06 Å |
| Hf1 | 8 | 8 F at 2.03–2.16 Å |

The main run is in r²SCAN, on a 3×3×3 mesh of k-points. Its settings, its last cycles and its gradients are:

```
ENCUT = 600
LASPH = True
EDIFF = 8e-06
ISMEAR = 0
SIGMA = 0.03
METAGGA = R2SCAN
LEFG = True

       N       E                     dE             d eps       ncg     rms          rms(c)
DAV:   7    -0.646801598721E+03    0.49718E-04   -0.12500E-05  1888   0.315E-02    0.318E-01
DAV:   8    -0.646801610958E+03   -0.12236E-04   -0.73345E-06  1816   0.238E-02    0.973E-02
DAV:   9    -0.646801606695E+03    0.42623E-05   -0.32870E-06  1680   0.120E-02
   1 F= -.64680161E+03 E0= -.64680161E+03  d E =-.221961E-64

Electric field gradients (V/A^2)
---------------------------------------------------------------------
 ion       V_xx      V_yy      V_zz      V_xy      V_xz      V_yz
---------------------------------------------------------------------
   1     -57.907   -12.736    70.642    10.887    -0.000    -0.000
   2     -49.019    93.072   -44.052    43.513     5.362    11.942
   3     -65.012    96.041   -31.029   -40.890    21.611    -7.333
   4     -49.019    93.072   -44.052    43.513     5.362    11.942
   5      96.041   -65.012   -31.029    40.890     7.333    21.611
   6      93.072   -49.019   -44.052   -43.513   -11.942     5.362
   7      22.224     4.895   -27.118   -98.042    -0.000    -0.000
   8      96.041   -65.012   -31.029    40.890     7.333    21.611
   9     -27.501   -36.468    63.970     1.372     0.000    -0.000
  10     -65.012    96.041   -31.029   -40.890   -21.611     7.333
  11       4.895    22.224   -27.118    98.042     0.000     0.000
  12     -65.012    96.041   -31.029   -40.890    21.611    -7.333
  13      96.041   -65.012   -31.029    40.890    -7.333   -21.611
  14       4.895    22.224   -27.118    98.042    -0.000    -0.000
  15     -27.501   -36.468    63.970     1.372    -0.000     0.000
  16      93.072   -49.019   -44.052   -43.513    11.942    -5.362
  17      96.041   -65.012   -31.029    40.890    -7.333   -21.611
  18     -49.019    93.072   -44.052    43.513    -5.362   -11.942
  19     -29.282   -76.731   106.013   -10.032     0.000     0.000
  20     -36.468   -27.501    63.970    -1.372     0.000     0.000
  21     -12.736   -57.907    70.642   -10.887     0.000    -0.000
  22     -36.468   -27.501    63.970    -1.372     0.000    -0.000
  23     -76.731   -29.282   106.013    10.032     0.000    -0.000
  24     -65.012    96.041   -31.029   -40.890   -21.611     7.333
  25     -29.282   -76.731   106.013   -10.032    -0.000    -0.000
  26      93.072   -49.019   -44.052   -43.513    11.942    -5.362
  27     -12.736   -57.907    70.642   -10.887    -0.000     0.000
  28      22.224     4.895   -27.118   -98.042     0.000     0.000
  29      93.072   -49.019   -44.052   -43.513   -11.942     5.362
  30     -76.731   -29.282   106.013    10.032     0.000     0.000
  31     -49.019    93.072   -44.052    43.513    -5.362   -11.942
  32     -57.907   -12.736    70.642    10.887     0.000     0.000
  33       9.786   -44.118    34.332    58.241   -53.228     2.803
  34       9.786   -44.118    34.332    58.241   -53.228     2.803
  35       9.786   -44.118    34.332    58.241    53.228    -2.803
  36     -44.118     9.786    34.332   -58.241    -2.803   -53.228
  37       9.786   -44.118    34.332    58.241    53.228    -2.803
  38     -44.118     9.786    34.332   -58.241     2.803    53.228
  39     -44.118     9.786    34.332   -58.241    -2.803   -53.228
  40     -44.118     9.786    34.332   -58.241     2.803    53.228
```

For an error bar it is repeated in LAK, on a 3×3×3 mesh of k-points. Its settings, its last cycles and its gradients are:

```
ENCUT = 600
LASPH = True
EDIFF = 8e-06
ISMEAR = 0
SIGMA = 0.03
METAGGA = LAK
LEFG = True

       N       E                     dE             d eps       ncg     rms          rms(c)
DAV:   7     0.158484701091E+03   -0.11569E-03   -0.82521E-05  2856   0.439E-02    0.312E-01
DAV:   8     0.158484658615E+03   -0.42477E-04   -0.22041E-04  3320   0.733E-02    0.222E-01
DAV:   9     0.158484660621E+03    0.20059E-05   -0.67176E-06  1800   0.211E-02
   1 F= 0.15848466E+03 E0= 0.15848466E+03  d E =-.288633E-21

Electric field gradients (V/A^2)
---------------------------------------------------------------------
 ion       V_xx      V_yy      V_zz      V_xy      V_xz      V_yz
---------------------------------------------------------------------
   1     -54.385   -11.903    66.288    10.057    -0.000    -0.000
   2     -46.414    87.567   -41.153    41.380     5.495    10.732
   3     -63.278    90.552   -27.274   -38.592    21.278    -6.519
   4     -46.414    87.567   -41.153    41.380     5.495    10.732
   5      90.552   -63.278   -27.274    38.592     6.519    21.278
   6      87.567   -46.414   -41.153   -41.380   -10.732     5.495
   7      21.008     2.885   -23.893   -93.630    -0.000    -0.000
   8      90.552   -63.278   -27.274    38.592     6.519    21.278
   9     -27.177   -32.920    60.097     1.850     0.000    -0.000
  10     -63.278    90.552   -27.274   -38.592   -21.278     6.519
  11       2.885    21.008   -23.893    93.630     0.000     0.000
  12     -63.278    90.552   -27.274   -38.592    21.278    -6.519
  13      90.552   -63.278   -27.274    38.592    -6.519   -21.278
  14       2.885    21.008   -23.893    93.630    -0.000    -0.000
  15     -27.177   -32.920    60.097     1.850    -0.000     0.000
  16      87.567   -46.414   -41.153   -41.380    10.732    -5.495
  17      90.552   -63.278   -27.274    38.592    -6.519   -21.278
  18     -46.414    87.567   -41.153    41.380    -5.495   -10.732
  19     -25.673   -73.973    99.646   -10.522     0.000     0.000
  20     -32.920   -27.177    60.097    -1.850     0.000     0.000
  21     -11.903   -54.385    66.288   -10.057     0.000    -0.000
  22     -32.920   -27.177    60.097    -1.850     0.000    -0.000
  23     -73.973   -25.673    99.646    10.522     0.000    -0.000
  24     -63.278    90.552   -27.274   -38.592   -21.278     6.519
  25     -25.673   -73.973    99.646   -10.522    -0.000     0.000
  26      87.567   -46.414   -41.153   -41.380    10.732    -5.495
  27     -11.903   -54.385    66.288   -10.057    -0.000     0.000
  28      21.008     2.885   -23.893   -93.630     0.000     0.000
  29      87.567   -46.414   -41.153   -41.380   -10.732     5.495
  30     -73.973   -25.673    99.646    10.522     0.000     0.000
  31     -46.414    87.567   -41.153    41.380    -5.495   -10.732
  32     -54.385   -11.903    66.288    10.057     0.000     0.000
  33       9.770   -46.272    36.502    62.089   -57.155     3.483
  34       9.770   -46.272    36.502    62.089   -57.155     3.483
  35       9.770   -46.272    36.502    62.089    57.155    -3.483
  36     -46.272     9.770    36.502   -62.089    -3.483   -57.155
  37       9.770   -46.272    36.502    62.089    57.155    -3.483
  38     -46.272     9.770    36.502   -62.089     3.483    57.155
  39     -46.272     9.770    36.502   -62.089    -3.483   -57.155
  40     -46.272     9.770    36.502   -62.089     3.483    57.155
```

At Hf1, atom 33 of the table, the tensor's principal values are 3.03, 87.01 and -90.04 V/Å². As 1 V/Å² is 10²⁰ V/m², Vzz = -9.004×10²¹ V/m², and η = |0.303 − (8.701)|/9.004 = 0.93. Its coupling is C_Q = eQVzz/h = 0.02418 × (3370) × (-9.004) = -733.699 MHz.

| Site | Atoms | Vzz (10²¹ V/m²) | η |
| --- | --- | --- | --- |
| F1 | 4 | +7.064 ± 0.435 | 0.71 ± <0.01 |
| F2 | 8 | +10.645 ± 0.615 | 0.16 ± 0.01 |
| F3 | 8 | +10.692 ± 0.622 | 0.54 ± 0.04 |
| F4 | 4 | +11.198 ± 0.597 | 0.52 ± 0.03 |
| F5 | 4 | +6.397 ± 0.387 | 0.15 ± 0.03 |
| F6 | 4 | +10.601 ± 0.637 | 0.49 ± 0.04 |
| Hf1 | 8 | -9.004 ± 0.608 | 0.93 ± <0.01 |

| Site | Nucleus | C_Q (MHz) | Lines with no applied or hyperfine field (MHz) |
| --- | --- | --- | --- |
| Hf1 | ¹⁷⁷Hf | -733.7 ± 49.6 | 133.3, 97.4, 142.5 |

### Pictures

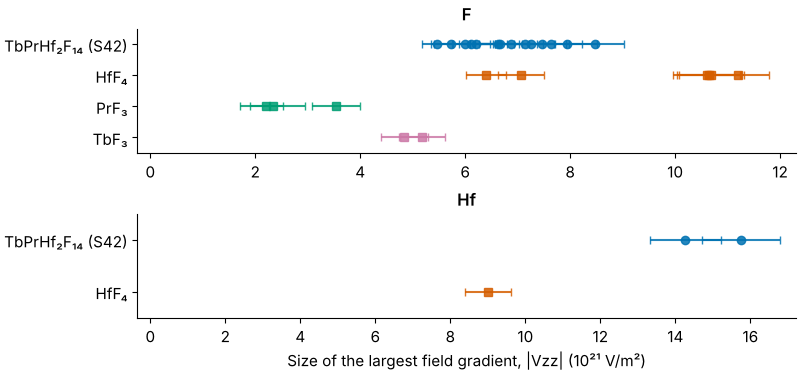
The size of the largest principal field gradient, |Vzz|, at each site of TbPrHf2F14 (S42), as circles, and of its competing phases, as squares, in VASP's r²SCAN. A bar is the change to LAK. Each element has its own scale.

Each is the whole time from the start to the converged result. Like runs can differ several times over from one machine to another.

```
```

## Core-level photoemission of TbPrHf2F14, polymorph S42

A core electron's binding energy is the cost of taking it out, and has two parts. The first is the depth of its level in the ground state, which follows the electrostatic potential at the atom. The second is the energy that the other electrons gain as they screen the hole. The second's change between crystals can outweigh the first's, so both are calculated. What the hole adds to the depth is E(hole) − E(ground) + the level in that supercell + the images' correction, or in a metal less the Fermi level in place of that correction. Softer PAW files move the zero of all levels, so a supercell's level differs from that in the crystal's own cell.

The depths come from the crystal's own cell, in r²SCAN at a cutoff of 500 eV, on the structure that r²SCAN+rVV10 relaxed. They are repeated in LAK, a meta-GGA of another design, for an error bar. A level includes exchange and correlation, and feels the potential over its own shell, so its shifts differ from shell to shell, and from those of the electrostatic potential at the core. The holes are made one at a time in supercells, in the same functional at 450 eV with the atoms held, and with softer PAW files for the atoms that only screen. They are made on sites that are picked to differ in depth and in neighbours, and each other site takes the screening of the one that is most like it in both.

Every energy with a hole holds a constant of that atom's PAW file, so the sums below aren't binding energies, and only their differences between crystals or sites have meaning. Each crystal's energies are counted from its own valence top, or from its Fermi level if it has no gap. A spectrometer counts from the Fermi level, whose place in a gap depends on the sample, so a measurement would shift all of one insulator's lines together, and their spacings are the safer test. Spin–orbit partners, multiplets and satellites aren't calculated.

Polymorph S42 has the space group C2 and 36 atoms in its cell. The 4f shell of Pr and Tb is frozen in the core, without spin.

They made up the lowest mixture of competing phases at 0 K in the learned potential of the structure search. DFT may favour another mixture, so a sample that split could hold other phases, with other spectra.

### TbPrHf2F14, polymorph S42

Within 0.02 Å its space group is C2, and its cell of 36 atoms has these vectors in Å, which fix x, y and z: a₁ = (0.0000, -4.6985, 0.0000); a₂ = (-9.9644, 2.3492, -0.0451); a₃ = (-1.7189, 2.3492, -9.8508). Each atom's number in VASP's tables for this cell (a supercell has its own), its site and its fractional coordinates are:

(This output is printed above, under “Field gradients at the nuclei of TbPrHf2F14, polymorph S42”.)

(This table is printed above, under “Field gradients at the nuclei of TbPrHf2F14, polymorph S42”.)

The ground state in r²SCAN, on a 5×3×3 mesh, where the highest filled level is at -0.4556 and the lowest empty one at 7.1593 eV. Its core levels, by atom, are:

```
       N       E                     dE             d eps       ncg     rms          rms(c)
DAV:   8    -0.552836524297E+03    0.51519E-06   -0.87682E-06  6676   0.210E-02
   1 F= -.55283652E+03 E0= -.55283652E+03  d E =-.150961E-11

the core state eigenenergies are
   1-  1s   -666.7046
   2-  1s   -667.0759
   3-  1s   -666.7311
   4-  1s   -666.8683
   5-  1s   -666.8679
   6-  1s   -666.8457
   7-  1s   -666.3782
   8-  1s   -666.9244
   9-  1s   -666.8794
  10-  1s   -666.8790
  11-  1s   -666.2598
  12-  1s   -666.2597
  13-  1s   -666.7041
  14-  1s   -667.0766
  15-  1s   -666.8986
  16-  1s   -666.8257
  17-  1s   -666.8455
  18-  1s   -666.7801
  19-  1s   -666.7800
  20-  1s   -666.7315
  21-  1s   -666.8579
  22-  1s   -666.8581
  23-  1s   -666.8578
  24-  1s   -666.8574
  25-  1s   -666.9241
  26-  1s   -666.3781
  27-  1s   -666.8979
  28-  1s   -666.8262
  29-  1s -41946.7346  2s  -6777.0916  2p  -6070.6435  3s  -1473.9126  3p  -1249.0138
       3d   -933.7794  4s   -297.4648  4p   -223.1784  4d   -116.3900  4f     -2.3235
  30-  1s -41946.7344  2s  -6777.0914  2p  -6070.6433  3s  -1473.9124  3p  -1249.0136
       3d   -933.7792  4s   -297.4646  4p   -223.1782  4d   -116.3898  4f     -2.3235
  31-  1s -52005.2296  2s  -8653.9196  2p  -7697.0116  3s  -1933.5948  3p  -1637.2912
       3d  -1252.0862  4s   -389.9334  4p   -291.4957  4d   -155.8602  4f     -7.2950
       5s    -46.0228
  32-  1s -52005.2294  2s  -8653.9194  2p  -7697.0114  3s  -1933.5946  3p  -1637.2910
       3d  -1252.0860  4s   -389.9332  4p   -291.4955  4d   -155.8600  4f     -7.2948
       5s    -46.0226
  33-  1s -65441.2795  2s -11224.6354  2p  -9863.3760  3s  -2569.6778  3p  -2161.6367
       3d  -1679.9027  4s   -522.6508  4p   -387.9306  4d   -213.3316  4f    -19.7463
  34-  1s -65441.2796  2s -11224.6355  2p  -9863.3761  3s  -2569.6779  3p  -2161.6369
       3d  -1679.9028  4s   -522.6509  4p   -387.9308  4d   -213.3317  4f    -19.7464
  35-  1s -65441.1627  2s -11224.5193  2p  -9863.2598  3s  -2569.5635  3p  -2161.5225
       3d  -1679.7882  4s   -522.5405  4p   -387.8207  4d   -213.2222  4f    -19.6391
  36-  1s -65441.1629  2s -11224.5196  2p  -9863.2601  3s  -2569.5637  3p  -2161.5227
       3d  -1679.7884  4s   -522.5407  4p   -387.8209  4d   -213.2224  4f    -19.6393
```

The ground state in LAK, on a 5×3×3 mesh, where the highest filled level is at -0.4023 and the lowest empty one at 7.3255 eV. Its core levels, by atom, are:

```
       N       E                     dE             d eps       ncg     rms          rms(c)
DAV:  10     0.172617880756E+03   -0.44364E-05   -0.42151E-06  5612   0.143E-02
   1 F= 0.17261788E+03 E0= 0.17261788E+03  d E =-.621936E-30

the core state eigenenergies are
   1-  1s   -667.5868
   2-  1s   -667.9575
   3-  1s   -667.6209
   4-  1s   -667.7615
   5-  1s   -667.7610
   6-  1s   -667.7373
   7-  1s   -667.2580
   8-  1s   -667.8264
   9-  1s   -667.7806
  10-  1s   -667.7803
  11-  1s   -667.1406
  12-  1s   -667.1405
  13-  1s   -667.5864
  14-  1s   -667.9582
  15-  1s   -667.7859
  16-  1s   -667.7131
  17-  1s   -667.7372
  18-  1s   -667.6608
  19-  1s   -667.6607
  20-  1s   -667.6213
  21-  1s   -667.7588
  22-  1s   -667.7591
  23-  1s   -667.7621
  24-  1s   -667.7618
  25-  1s   -667.8261
  26-  1s   -667.2580
  27-  1s   -667.7851
  28-  1s   -667.7137
  29-  1s -41973.8637  2s  -6792.7009  2p  -6087.5109  3s  -1480.0027  3p  -1255.3853
       3d   -941.2259  4s   -300.7196  4p   -226.3432  4d   -119.1702  4f     -3.7043
  30-  1s -41973.8634  2s  -6792.7007  2p  -6087.5106  3s  -1480.0025  3p  -1255.3851
       3d   -941.2257  4s   -300.7194  4p   -226.3430  4d   -119.1699  4f     -3.7043
  31-  1s -52035.0078  2s  -8671.2690  2p  -7715.8839  3s  -1940.6292  3p  -1644.6948
       3d  -1260.6922  4s   -393.5074  4p   -295.0260  4d   -159.1449  4f     -9.2494
       5s    -46.5606
  32-  1s -52035.0072  2s  -8671.2685  2p  -7715.8834  3s  -1940.6286  3p  -1644.6943
       3d  -1260.6916  4s   -393.5069  4p   -295.0255  4d   -159.1444  4f     -9.2489
       5s    -46.5601
  33-  1s -65473.5502  2s -11244.0077  2p  -9884.5557  3s  -2578.0053  3p  -2170.4323
       3d  -1689.9718  4s   -526.6587  4p   -391.9188  4d   -217.2584  4f    -22.5790
  34-  1s -65473.5503  2s -11244.0078  2p  -9884.5558  3s  -2578.0055  3p  -2170.4324
       3d  -1689.9719  4s   -526.6588  4p   -391.9190  4d   -217.2585  4f    -22.5791
  35-  1s -65473.4314  2s -11243.8898  2p  -9884.4377  3s  -2577.8894  3p  -2170.3164
       3d  -1689.8556  4s   -526.5468  4p   -391.8075  4d   -217.1476  4f    -22.4707
  36-  1s -65473.4317  2s -11243.8901  2p  -9884.4380  3s  -2577.8896  3p  -2170.3166
       3d  -1689.8558  4s   -526.5471  4p   -391.8077  4d   -217.1478  4f    -22.4709
```

A level's depth is the highest filled level less its own energy:

| Site | Shell | Depth in r²SCAN (eV) | Depth in LAK (eV) |
| --- | --- | --- | --- |
| F1 | 1s | 666.249 | 667.184 |
| F2 | 1s | 666.621 | 667.556 |
| F3 | 1s | 666.276 | 667.219 |
| F4 | 1s | 666.412 | 667.359 |
| F5 | 1s | 666.390 | 667.335 |
| F6 | 1s | 665.923 | 666.856 |
| F7 | 1s | 666.469 | 667.424 |
| F8 | 1s | 666.424 | 667.378 |
| F9 | 1s | 665.804 | 666.738 |
| F10 | 1s | 666.443 | 667.383 |
| F11 | 1s | 666.370 | 667.311 |
| F12 | 1s | 666.324 | 667.258 |
| F13 | 1s | 666.402 | 667.357 |
| F14 | 1s | 666.402 | 667.360 |
| Pr1 | 3d | 933.324 | 940.823 |
| Tb1 | 3d | 1251.630 | 1260.290 |
| Hf1 | 4f | 19.291 | 22.177 |
| Hf2 | 4f | 19.184 | 22.069 |

Its holes are made in a supercell of 72 atoms, in which a hole's images lie at least 9.4 Å away. The electron leaves the cell, whose charge a uniform background cancels.

The charge's images are screened by the electrons' permittivity, which r²SCAN gives, for independent particles and at zero frequency, as:

```
  frequency dependent      REAL DIELECTRIC FUNCTION (independent particle, no local field effects) density-density
     E(ev)        X           Y           Z
  ------------------------------------------------
    0.000000    2.569111    2.505224    2.563480
```

Only the diagonal is shown and used.

With it, Ewald's sum for a point charge in this supercell gives 0.829 eV, which the images have taken off the hole's energy and is added back.

A hole in F1's 1s shell, on a 2×2×2 mesh. The settings with the hole are below, and then the last cycles without it and with it.

```
ENCUT = 450
LREAL = Auto
NBANDS = 287
ISMEAR = 0
SIGMA = 0.03
METAGGA = R2SCAN
ICORELEVEL = 2
CLNT = 1
CLN = 1
CLL = 0
CLZ = 1
NELECT = 552.0

       N       E                     dE             d eps       ncg     rms          rms(c)
DAV:  27    -0.108434216677E+04   -0.32248E-03   -0.67836E-04  5160   0.647E-02    0.487E-01
DAV:  28    -0.108434214095E+04    0.25824E-04   -0.27450E-05  2760   0.161E-02
   1 F= -.10843421E+04 E0= -.10843421E+04  d E =-.364054E-26
the core state eigenenergies are
   1-  1s   -668.3115

       N       E                     dE             d eps       ncg     rms          rms(c)
DAV:  13    -0.126175452038E+04    0.74748E-05   -0.93803E-04  5280   0.824E-02    0.754E-02
DAV:  14    -0.126175452341E+04   -0.30284E-05   -0.12861E-04  3615   0.347E-02
   1 F= -.12617545E+04 E0= -.12617545E+04  d E =-.307695E-25
```

VASP's list of core levels for the supercell without the hole has it at -668.3115 eV. So the hole adds (-1261.755) − (-1084.342) + (-668.312) + 0.829 = -844.895 eV to the level's depth.

A hole in F2's 1s shell, on a 2×2×2 mesh. The settings with the hole are below, and then the last cycles without it and with it.

```
ENCUT = 450
LREAL = Auto
NBANDS = 287
ISMEAR = 0
SIGMA = 0.03
METAGGA = R2SCAN
ICORELEVEL = 2
CLNT = 1
CLN = 1
CLL = 0
CLZ = 1
NELECT = 552.0

       N       E                     dE             d eps       ncg     rms          rms(c)
DAV:   4    -0.108433672329E+04   -0.38982E-05   -0.16563E-05  2925   0.133E-02    0.116E-02
DAV:   5    -0.108433672735E+04   -0.40620E-05   -0.78484E-06  2760   0.138E-02
   1 F= -.10843367E+04 E0= -.10843367E+04  d E =-.256480E-26
the core state eigenenergies are
   1-  1s   -668.6742

       N       E                     dE             d eps       ncg     rms          rms(c)
DAV:  13    -0.126136254931E+04   -0.58711E-04   -0.85037E-04  5250   0.704E-02    0.726E-02
DAV:  14    -0.126136253609E+04    0.13223E-04   -0.79031E-05  3240   0.371E-02
   1 F= -.12613625E+04 E0= -.12613625E+04  d E =-.156380E-15
```

VASP's list of core levels for the supercell without the hole has it at -668.6742 eV. So the hole adds (-1261.363) − (-1084.337) + (-668.674) + 0.829 = -844.871 eV to the level's depth.

A hole in F6's 1s shell, on a 2×2×2 mesh. The settings with the hole are below, and then the last cycles without it and with it.

```
ENCUT = 450
LREAL = Auto
NBANDS = 287
ISMEAR = 0
SIGMA = 0.03
METAGGA = R2SCAN
ICORELEVEL = 2
CLNT = 1
CLN = 1
CLL = 0
CLZ = 1
NELECT = 552.0

       N       E                     dE             d eps       ncg     rms          rms(c)
DAV:   4    -0.108434168248E+04   -0.30770E-05   -0.80026E-06  2895   0.853E-03    0.869E-03
DAV:   5    -0.108434168292E+04   -0.43907E-06   -0.30720E-06  2760   0.755E-03
   1 F= -.10843417E+04 E0= -.10843417E+04  d E =-.597395E-27
the core state eigenenergies are
   1-  1s   -667.9765

       N       E                     dE             d eps       ncg     rms          rms(c)
DAV:  12    -0.126197990537E+04    0.30793E-04   -0.32305E-03  5340   0.231E-01    0.122E-01
DAV:  13    -0.126197986548E+04    0.39891E-04   -0.64016E-04  5235   0.792E-02
   1 F= -.12619799E+04 E0= -.12619799E+04  d E =-.577400E-27
```

VASP's list of core levels for the supercell without the hole has it at -667.9765 eV. So the hole adds (-1261.980) − (-1084.342) + (-667.976) + 0.829 = -844.786 eV to the level's depth.

A hole in F9's 1s shell, on a 2×2×2 mesh. The settings with the hole are below, and then the last cycles without it and with it.

```
ENCUT = 450
LREAL = Auto
NBANDS = 287
ISMEAR = 0
SIGMA = 0.03
METAGGA = R2SCAN
ICORELEVEL = 2
CLNT = 1
CLN = 1
CLL = 0
CLZ = 1
NELECT = 552.0

       N       E                     dE             d eps       ncg     rms          rms(c)
DAV:   4    -0.108433939992E+04   -0.73062E-06   -0.74523E-06  3000   0.919E-03    0.868E-03
DAV:   5    -0.108433940077E+04   -0.84622E-06   -0.49737E-06  2760   0.135E-02
   1 F= -.10843394E+04 E0= -.10843394E+04  d E =-.660023E-27
the core state eigenenergies are
   1-  1s   -667.8621

       N       E                     dE             d eps       ncg     rms          rms(c)
DAV:  13    -0.126213544845E+04    0.58721E-04   -0.11912E-03  5550   0.120E-01    0.863E-02
DAV:  14    -0.126213543611E+04    0.12339E-04   -0.25895E-04  3990   0.444E-02
   1 F= -.12621354E+04 E0= -.12621354E+04  d E =-.655435E-27
```

VASP's list of core levels for the supercell without the hole has it at -667.8621 eV. So the hole adds (-1262.135) − (-1084.339) + (-667.862) + 0.829 = -844.829 eV to the level's depth.

A hole in F12's 1s shell, on a 2×2×2 mesh. The settings with the hole are below, and then the last cycles without it and with it.

```
ENCUT = 450
LREAL = Auto
NBANDS = 287
ISMEAR = 0
SIGMA = 0.03
METAGGA = R2SCAN
ICORELEVEL = 2
CLNT = 1
CLN = 1
CLL = 0
CLZ = 1
NELECT = 552.0

       N       E                     dE             d eps       ncg     rms          rms(c)
DAV:  27    -0.108433187330E+04   -0.74461E-04   -0.21536E-04  3945   0.348E-02    0.324E-01
DAV:  28    -0.108433190076E+04   -0.27459E-04   -0.10441E-05  2760   0.927E-03
   1 F= -.10843319E+04 E0= -.10843319E+04  d E =-.197914E-26
the core state eigenenergies are
   1-  1s   -668.3752

       N       E                     dE             d eps       ncg     rms          rms(c)
DAV:  13    -0.126166500110E+04   -0.12971E-03   -0.28541E-03  5400   0.138E-01    0.740E-02
DAV:  14    -0.126166504217E+04   -0.41070E-04   -0.15238E-04  3660   0.421E-02
   1 F= -.12616650E+04 E0= -.12616650E+04  d E =-.119976E-23
```

VASP's list of core levels for the supercell without the hole has it at -668.3752 eV. So the hole adds (-1261.665) − (-1084.332) + (-668.375) + 0.829 = -844.879 eV to the level's depth.

A hole in F14's 1s shell, on a 2×2×2 mesh. The settings with the hole are below, and then the last cycles without it and with it.

```
ENCUT = 450
LREAL = Auto
NBANDS = 287
ISMEAR = 0
SIGMA = 0.03
METAGGA = R2SCAN
ICORELEVEL = 2
CLNT = 1
CLN = 1
CLL = 0
CLZ = 1
NELECT = 552.0

       N       E                     dE             d eps       ncg     rms          rms(c)
DAV:   4    -0.108433852226E+04   -0.25413E-05   -0.89683E-06  2940   0.936E-03    0.935E-03
DAV:   5    -0.108433852289E+04   -0.63307E-06   -0.29896E-06  2760   0.623E-03
   1 F= -.10843385E+04 E0= -.10843385E+04  d E =-.703492E-26
the core state eigenenergies are
   1-  1s   -668.4572

       N       E                     dE             d eps       ncg     rms          rms(c)
DAV:  12    -0.126148387393E+04   -0.44342E-05   -0.24611E-03  6480   0.237E-01    0.912E-02
DAV:  13    -0.126148389637E+04   -0.22431E-04   -0.63556E-04  5190   0.673E-02
   1 F= -.12614839E+04 E0= -.12614839E+04  d E =-.768019E-23
```

VASP's list of core levels for the supercell without the hole has it at -668.4572 eV. So the hole adds (-1261.484) − (-1084.339) + (-668.457) + 0.829 = -844.773 eV to the level's depth.

A hole in Pr1's 3d shell, on a 2×2×2 mesh. The settings with the hole are below, and then the last cycles without it and with it.

```
ENCUT = 450
LREAL = Auto
NBANDS = 287
ISMEAR = 0
SIGMA = 0.03
METAGGA = R2SCAN
ICORELEVEL = 2
CLNT = 2
CLN = 3
CLL = 2
CLZ = 1
NELECT = 552.0

       N       E                     dE             d eps       ncg     rms          rms(c)
DAV:   4    -0.108436206601E+04   -0.12164E-05   -0.44837E-06  2656   0.453E-03    0.137E-02
DAV:   5    -0.108436206391E+04    0.20947E-05   -0.39854E-06  2656   0.591E-03
   1 F= -.10843621E+04 E0= -.10843621E+04  d E =-.183116E-30
the core state eigenenergies are
  57-  1s -41948.0511  2s  -6778.4082  2p  -6071.9601  3s  -1475.2294  3p  -1250.3305
       3d   -935.0962  4s   -298.7818  4p   -224.4954  4d   -117.7071  4f     -3.6409

       N       E                     dE             d eps       ncg     rms          rms(c)
DAV:  12    -0.113001842278E+04    0.24071E-03   -0.20435E-03  4568   0.160E-01    0.702E-02
DAV:  13    -0.113001839111E+04    0.31669E-04   -0.45882E-04  4536   0.646E-02
   1 F= -.11300184E+04 E0= -.11300184E+04  d E =-.324114E-16
```

VASP's list of core levels for the supercell without the hole has it at -935.0962 eV. So the hole adds (-1130.018) − (-1084.362) + (-935.096) + 0.829 = -979.923 eV to the level's depth.

A hole in Tb1's 3d shell, on a 2×2×2 mesh. The settings with the hole are below, and then the last cycles without it and with it.

```
ENCUT = 450
LREAL = Auto
NBANDS = 287
ISMEAR = 0
SIGMA = 0.03
METAGGA = R2SCAN
ICORELEVEL = 2
CLNT = 3
CLN = 3
CLL = 2
CLZ = 1
NELECT = 552.0

       N       E                     dE             d eps       ncg     rms          rms(c)
DAV:   4    -0.108436206601E+04   -0.12162E-05   -0.44837E-06  2656   0.453E-03    0.137E-02
DAV:   5    -0.108436206391E+04    0.20945E-05   -0.39855E-06  2656   0.591E-03
   1 F= -.10843621E+04 E0= -.10843621E+04  d E =-.183120E-30
the core state eigenenergies are
  61-  1s -52006.5479  2s  -8655.2380  2p  -7698.3300  3s  -1934.9133  3p  -1638.6097
       3d  -1253.4047  4s   -391.2521  4p   -292.8144  4d   -157.1789  4f     -8.6139
       5s    -47.3420

       N       E                     dE             d eps       ncg     rms          rms(c)
DAV:  11    -0.107599359615E+04    0.43236E-03   -0.29540E-03  4776   0.168E-01    0.112E-01
DAV:  12    -0.107599354810E+04    0.48045E-04   -0.62633E-04  4672   0.704E-02
   1 F= -.10759935E+04 E0= -.10759935E+04  d E =-.333680E-20
```

VASP's list of core levels for the supercell without the hole has it at -1253.4047 eV. So the hole adds (-1075.994) − (-1084.362) + (-1253.405) + 0.829 = -1244.207 eV to the level's depth.

A hole in Hf1's 4f shell, on a 2×2×2 mesh. The settings with the hole are below, and then the last cycles without it and with it.

```
ENCUT = 450
LREAL = Auto
NBANDS = 288
ISMEAR = 0
SIGMA = 0.03
NELECT = 554.0
METAGGA = R2SCAN
ICORELEVEL = 2
CLNT = 4
CLN = 4
CLL = 3
CLZ = 1

       N       E                     dE             d eps       ncg     rms          rms(c)
DAV:   7    -0.108698649908E+04   -0.10614E-03   -0.38187E-04  4400   0.597E-02    0.963E-02
DAV:   8    -0.108698649818E+04    0.90023E-06   -0.99246E-05  2688   0.292E-02
   1 F= -.10869865E+04 E0= -.10869865E+04  d E =-.329840E-56
the core state eigenenergies are
  65-  1s -65442.5426  2s -11225.8947  2p  -9864.6357  3s  -2570.9325  3p  -2162.8915
       3d  -1681.1579  4s   -523.8990  4p   -389.1782  4d   -214.5782  4f    -20.9899

       N       E                     dE             d eps       ncg     rms          rms(c)
DAV:  17    -0.125723661683E+04    0.24171E-03   -0.44714E-04  4096   0.568E-02    0.209E-01
DAV:  18    -0.125723656089E+04    0.55943E-04   -0.87954E-05  2496   0.265E-02
   1 F= -.12572366E+04 E0= -.12572366E+04  d E =-.142856E-49
```

VASP's list of core levels for the supercell without the hole has it at -20.9899 eV. So the hole adds (-1257.237) − (-1086.986) + (-20.990) + 0.829 = -190.411 eV to the level's depth.

| Site | Depth (eV) | Hole taken from | What it adds (eV) | Sum (eV) |
| --- | --- | --- | --- | --- |
| F1 | 666.249 | F1 | -844.895 | -178.646 |
| F2 | 666.621 | F2 | -844.871 | -178.250 |
| F3 | 666.276 | F1 | -844.895 | -178.619 |
| F4 | 666.412 | F14 | -844.773 | -178.361 |
| F5 | 666.390 | F12 | -844.879 | -178.489 |
| F6 | 665.923 | F6 | -844.786 | -178.863 |
| F7 | 666.469 | F14 | -844.773 | -178.305 |
| F8 | 666.424 | F1 | -844.895 | -178.471 |
| F9 | 665.804 | F9 | -844.829 | -179.025 |
| F10 | 666.443 | F14 | -844.773 | -178.331 |
| F11 | 666.370 | F14 | -844.773 | -178.403 |
| F12 | 666.324 | F12 | -844.879 | -178.555 |
| F13 | 666.402 | F1 | -844.895 | -178.492 |
| F14 | 666.402 | F14 | -844.773 | -178.371 |
| Pr1 | 933.324 | Pr1 | -979.923 | -46.600 |
| Tb1 | 1251.630 | Tb1 | -1244.207 | 7.423 |
| Hf1 | 19.291 | Hf1 | -190.411 | -171.120 |
| Hf2 | 19.184 | Hf1 | -190.411 | -171.227 |

### HfF4, a competing phase

Within 0.02 Å its space group is P42/m, and its cell of 40 atoms has these vectors in Å, which fix x, y and z: a₁ = (0.0000, 0.0000, 7.6378); a₂ = (7.8188, 0.0000, 0.0000); a₃ = (0.0000, 7.8188, 0.0000). Each atom's number in VASP's tables for this cell (a supercell has its own), its site and its fractional coordinates are:

(This output is printed above, under “Field gradients at the nuclei of TbPrHf2F14, polymorph S42”.)

(This table is printed above, under “Field gradients at the nuclei of TbPrHf2F14, polymorph S42”.)

The ground state in r²SCAN, on a 3×3×3 mesh, where the highest filled level is at 0.7501 and the lowest empty one at 7.4224 eV. Its core levels, by atom, are:

```
       N       E                     dE             d eps       ncg     rms          rms(c)
DAV:   9    -0.646917570035E+03    0.38694E-05   -0.24332E-06  1680   0.849E-03
   1 F= -.64691757E+03 E0= -.64691757E+03  d E =-.158967E-11

the core state eigenenergies are
   1-  1s   -665.8560
   2-  1s   -666.0544
   3-  1s   -665.9248
   4-  1s   -666.0544
   5-  1s   -665.9248
   6-  1s   -666.0544
   7-  1s   -665.9179
   8-  1s   -665.9248
   9-  1s   -666.4255
  10-  1s   -665.9248
  11-  1s   -665.9179
  12-  1s   -665.9248
  13-  1s   -665.9248
  14-  1s   -665.9179
  15-  1s   -666.4255
  16-  1s   -666.0544
  17-  1s   -665.9248
  18-  1s   -666.0544
  19-  1s   -666.4432
  20-  1s   -666.4255
  21-  1s   -665.8560
  22-  1s   -666.4255
  23-  1s   -666.4432
  24-  1s   -665.9248
  25-  1s   -666.4432
  26-  1s   -666.0544
  27-  1s   -665.8560
  28-  1s   -665.9179
  29-  1s   -666.0544
  30-  1s   -666.4432
  31-  1s   -666.0544
  32-  1s   -665.8560
  33-  1s -65440.7694  2s -11224.1222  2p  -9862.8635  3s  -2569.1509  3p  -2161.1097
       3d  -1679.3780  4s   -522.0913  4p   -387.3676  4d   -212.7644  4f    -19.1599
  34-  1s -65440.7694  2s -11224.1222  2p  -9862.8635  3s  -2569.1509  3p  -2161.1097
       3d  -1679.3780  4s   -522.0913  4p   -387.3676  4d   -212.7644  4f    -19.1599
  35-  1s -65440.7694  2s -11224.1222  2p  -9862.8635  3s  -2569.1509  3p  -2161.1097
       3d  -1679.3780  4s   -522.0913  4p   -387.3676  4d   -212.7644  4f    -19.1599
  36-  1s -65440.7694  2s -11224.1222  2p  -9862.8635  3s  -2569.1509  3p  -2161.1097
       3d  -1679.3780  4s   -522.0913  4p   -387.3676  4d   -212.7644  4f    -19.1599
  37-  1s -65440.7694  2s -11224.1222  2p  -9862.8635  3s  -2569.1509  3p  -2161.1097
       3d  -1679.3780  4s   -522.0913  4p   -387.3676  4d   -212.7644  4f    -19.1599
  38-  1s -65440.7694  2s -11224.1222  2p  -9862.8635  3s  -2569.1509  3p  -2161.1097
       3d  -1679.3780  4s   -522.0913  4p   -387.3676  4d   -212.7644  4f    -19.1599
  39-  1s -65440.7694  2s -11224.1222  2p  -9862.8635  3s  -2569.1509  3p  -2161.1097
       3d  -1679.3780  4s   -522.0913  4p   -387.3676  4d   -212.7644  4f    -19.1599
  40-  1s -65440.7694  2s -11224.1222  2p  -9862.8635  3s  -2569.1509  3p  -2161.1097
       3d  -1679.3780  4s   -522.0913  4p   -387.3676  4d   -212.7644  4f    -19.1599
```

The ground state in LAK, on a 3×3×3 mesh, where the highest filled level is at 0.8092 and the lowest empty one at 7.6022 eV. Its core levels, by atom, are:

```
       N       E                     dE             d eps       ncg     rms          rms(c)
DAV:   9     0.157922821935E+03    0.66080E-05   -0.34596E-06  1696   0.105E-02
   1 F= 0.15792282E+03 E0= 0.15792282E+03  d E =-.264518E-22

the core state eigenenergies are
   1-  1s   -666.7220
   2-  1s   -666.9352
   3-  1s   -666.7996
   4-  1s   -666.9352
   5-  1s   -666.7996
   6-  1s   -666.9352
   7-  1s   -666.7826
   8-  1s   -666.7996
   9-  1s   -667.3172
  10-  1s   -666.7996
  11-  1s   -666.7826
  12-  1s   -666.7996
  13-  1s   -666.7996
  14-  1s   -666.7826
  15-  1s   -667.3172
  16-  1s   -666.9352
  17-  1s   -666.7996
  18-  1s   -666.9352
  19-  1s   -667.3388
  20-  1s   -667.3172
  21-  1s   -666.7220
  22-  1s   -667.3172
  23-  1s   -667.3388
  24-  1s   -666.7996
  25-  1s   -667.3388
  26-  1s   -666.9352
  27-  1s   -666.7220
  28-  1s   -666.7826
  29-  1s   -666.9352
  30-  1s   -667.3388
  31-  1s   -666.9352
  32-  1s   -666.7220
  33-  1s -65473.0403  2s -11243.4948  2p  -9884.0435  3s  -2577.4788  3p  -2169.9057
       3d  -1689.4474  4s   -526.0999  4p   -391.3565  4d   -216.6916  4f    -21.9909
  34-  1s -65473.0403  2s -11243.4948  2p  -9884.0435  3s  -2577.4788  3p  -2169.9057
       3d  -1689.4474  4s   -526.0999  4p   -391.3565  4d   -216.6916  4f    -21.9909
  35-  1s -65473.0403  2s -11243.4948  2p  -9884.0435  3s  -2577.4788  3p  -2169.9057
       3d  -1689.4474  4s   -526.0999  4p   -391.3565  4d   -216.6916  4f    -21.9909
  36-  1s -65473.0403  2s -11243.4948  2p  -9884.0435  3s  -2577.4788  3p  -2169.9057
       3d  -1689.4474  4s   -526.0999  4p   -391.3565  4d   -216.6916  4f    -21.9909
  37-  1s -65473.0403  2s -11243.4948  2p  -9884.0435  3s  -2577.4788  3p  -2169.9057
       3d  -1689.4474  4s   -526.0999  4p   -391.3565  4d   -216.6916  4f    -21.9909
  38-  1s -65473.0403  2s -11243.4948  2p  -9884.0435  3s  -2577.4788  3p  -2169.9057
       3d  -1689.4474  4s   -526.0999  4p   -391.3565  4d   -216.6916  4f    -21.9909
  39-  1s -65473.0403  2s -11243.4948  2p  -9884.0435  3s  -2577.4788  3p  -2169.9057
       3d  -1689.4474  4s   -526.0999  4p   -391.3565  4d   -216.6916  4f    -21.9909
  40-  1s -65473.0403  2s -11243.4948  2p  -9884.0435  3s  -2577.4788  3p  -2169.9057
       3d  -1689.4474  4s   -526.0999  4p   -391.3565  4d   -216.6916  4f    -21.9909
```

A level's depth is the highest filled level less its own energy:

| Site | Shell | Depth in r²SCAN (eV) | Depth in LAK (eV) |
| --- | --- | --- | --- |
| F1 | 1s | 666.606 | 667.531 |
| F2 | 1s | 666.804 | 667.744 |
| F3 | 1s | 666.675 | 667.609 |
| F4 | 1s | 666.668 | 667.592 |
| F5 | 1s | 667.176 | 668.126 |
| F6 | 1s | 667.193 | 668.148 |
| Hf1 | 4f | 19.910 | 22.800 |

Its holes are made in a supercell of 80 atoms, in which a hole's images lie at least 10.9 Å away. The electron leaves the cell, whose charge a uniform background cancels.

The charge's images are screened by the electrons' permittivity, which r²SCAN gives, for independent particles and at zero frequency, as:

```
  frequency dependent      REAL DIELECTRIC FUNCTION (independent particle, no local field effects) density-density
     E(ev)        X           Y           Z          XY          YZ          ZX
  --------------------------------------------------------------------------------------------------------------
    0.000000    2.616437    2.616437    2.599151   -0.006014    0.000000    0.000000
```

With it, Ewald's sum for a point charge in this supercell gives 0.815 eV, which the images have taken off the hole's energy and is added back.

A hole in F1's 1s shell, on a 2×2×2 mesh. The settings with the hole are below, and then the last cycles without it and with it.

```
ENCUT = 450
LREAL = Auto
NBANDS = 316
ISMEAR = 0
SIGMA = 0.03
METAGGA = R2SCAN
ICORELEVEL = 2
CLNT = 1
CLN = 1
CLL = 0
CLZ = 1
NELECT = 608.0

       N       E                     dE             d eps       ncg     rms          rms(c)
DAV:   7    -0.125095173962E+04    0.49535E-03   -0.16295E-03  5415   0.133E-01    0.597E-01
DAV:   8    -0.125095172061E+04    0.19010E-04   -0.89364E-05  2550   0.291E-02
   1 F= -.12509517E+04 E0= -.12509517E+04  d E =-.413175E-33
the core state eigenenergies are
   1-  1s   -668.2428

       N       E                     dE             d eps       ncg     rms          rms(c)
DAV:  13    -0.142834696852E+04   -0.86976E-04   -0.79522E-04  4200   0.624E-02    0.638E-02
DAV:  14    -0.142834697143E+04   -0.29138E-05   -0.28356E-05  2520   0.156E-02
   1 F= -.14283470E+04 E0= -.14283470E+04  d E =-.101014E-32
```

VASP's list of core levels for the supercell without the hole has it at -668.2428 eV. So the hole adds (-1428.347) − (-1250.952) + (-668.243) + 0.815 = -844.823 eV to the level's depth.

A hole in F2's 1s shell, on a 2×2×2 mesh. The settings with the hole are below, and then the last cycles without it and with it.

```
ENCUT = 450
LREAL = Auto
NBANDS = 316
ISMEAR = 0
SIGMA = 0.03
METAGGA = R2SCAN
ICORELEVEL = 2
CLNT = 1
CLN = 1
CLL = 0
CLZ = 1
NELECT = 608.0

       N       E                     dE             d eps       ncg     rms          rms(c)
DAV:   4    -0.125094175105E+04    0.35314E-04   -0.91869E-06  3000   0.198E-02    0.114E-02
DAV:   5    -0.125094174670E+04    0.43505E-05   -0.77189E-06  3000   0.144E-02
   1 F= -.12509417E+04 E0= -.12509417E+04  d E =-.512672E-27
the core state eigenenergies are
   1-  1s   -668.4698

       N       E                     dE             d eps       ncg     rms          rms(c)
DAV:  12    -0.142812462136E+04    0.12112E-03   -0.16176E-03  6660   0.187E-01    0.112E-01
DAV:  13    -0.142812467670E+04   -0.55343E-04   -0.62543E-04  5535   0.647E-02
   1 F= -.14281247E+04 E0= -.14281247E+04  d E =-.108384E-25
```

VASP's list of core levels for the supercell without the hole has it at -668.4698 eV. So the hole adds (-1428.125) − (-1250.942) + (-668.470) + 0.815 = -844.838 eV to the level's depth.

A hole in F6's 1s shell, on a 2×2×2 mesh. The settings with the hole are below, and then the last cycles without it and with it.

```
ENCUT = 450
LREAL = Auto
NBANDS = 316
ISMEAR = 0
SIGMA = 0.03
METAGGA = R2SCAN
ICORELEVEL = 2
CLNT = 1
CLN = 1
CLL = 0
CLZ = 1
NELECT = 608.0

       N       E                     dE             d eps       ncg     rms          rms(c)
DAV:   4    -0.125093980570E+04    0.45457E-04   -0.16321E-05  2250   0.157E-02    0.159E-02
DAV:   5    -0.125093980944E+04   -0.37376E-05   -0.13411E-05  2250   0.100E-02
   1 F= -.12509398E+04 E0= -.12509398E+04  d E =-.517015E-27
the core state eigenenergies are
   1-  1s   -668.8525

       N       E                     dE             d eps       ncg     rms          rms(c)
DAV:  12    -0.142770836056E+04   -0.13300E-03   -0.10467E-03  5145   0.137E-01    0.131E-01
DAV:  13    -0.142770835594E+04    0.46202E-05   -0.40817E-04  3945   0.608E-02
   1 F= -.14277084E+04 E0= -.14277084E+04  d E =-.382924E-11
```

VASP's list of core levels for the supercell without the hole has it at -668.8525 eV. So the hole adds (-1427.708) − (-1250.940) + (-668.852) + 0.815 = -844.806 eV to the level's depth.

A hole in Hf1's 4f shell, on a 2×2×2 mesh. The settings with the hole are below, and then the last cycles without it and with it.

```
ENCUT = 450
LREAL = Auto
NBANDS = 317
ISMEAR = 0
SIGMA = 0.03
NELECT = 610.0
METAGGA = R2SCAN
ICORELEVEL = 2
CLNT = 2
CLN = 4
CLL = 3
CLZ = 1

       N       E                     dE             d eps       ncg     rms          rms(c)
DAV:   6    -0.125361936185E+04    0.96813E-04   -0.47260E-04  4520   0.678E-02    0.109E-01
DAV:   7    -0.125361931791E+04    0.43941E-04   -0.30196E-04  4344   0.542E-02
   1 F= -.12536193E+04 E0= -.12536193E+04  d E =-.472515E-13
the core state eigenenergies are
  65-  1s -65442.8435  2s -11226.1926  2p  -9864.9343  3s  -2571.2163  3p  -2163.1752
       3d  -1681.4440  4s   -524.1495  4p   -389.4251  4d   -214.8209  4f    -21.2130

       N       E                     dE             d eps       ncg     rms          rms(c)
DAV:   4    -0.142371874125E+04    0.22524E-04   -0.25703E-05  2848   0.122E-02    0.274E-02
DAV:   5    -0.142371873955E+04    0.16930E-05   -0.81049E-06  2848   0.608E-03
   1 F= -.14237187E+04 E0= -.14237187E+04  d E =-.428191E-23
```

VASP's list of core levels for the supercell without the hole has it at -21.2130 eV. So the hole adds (-1423.719) − (-1253.619) + (-21.213) + 0.815 = -190.498 eV to the level's depth.

| Site | Depth (eV) | Hole taken from | What it adds (eV) | Sum (eV) |
| --- | --- | --- | --- | --- |
| F1 | 666.606 | F1 | -844.823 | -178.217 |
| F2 | 666.804 | F2 | -844.838 | -178.033 |
| F3 | 666.675 | F1 | -844.823 | -178.148 |
| F4 | 666.668 | F1 | -844.823 | -178.155 |
| F5 | 667.176 | F6 | -844.806 | -177.631 |
| F6 | 667.193 | F6 | -844.806 | -177.613 |
| Hf1 | 19.910 | Hf1 | -190.498 | -170.588 |

### Shifts

The mean of F's sums in HfF4, weighted by atoms, is -177.997 eV. So F1's line lies at -178.646 − (-177.997) = -0.65 eV from it. The column without the hole is the same difference of the depths alone, and the error bar is how much that changes in LAK.

| Element | Reference | Mean of its sums (eV) |
| --- | --- | --- |
| F | HfF4 | -177.997 |
| Hf | HfF4 | -170.588 |

| Line | Phase | Site | Atoms | Reference | Shift (eV) | That shell's level, without the hole (eV) | Own hole |
| --- | --- | --- | --- | --- | --- | --- | --- |
| F 1s | S42 | F1 | 2 | HfF4 | -0.65 ± <0.01 | -0.58 | yes |
| F 1s | S42 | F2 | 2 | HfF4 | -0.25 ± <0.01 | -0.20 | yes |
| F 1s | S42 | F3 | 2 | HfF4 | -0.62 ± 0.01 | -0.55 | no |
| F 1s | S42 | F4 | 2 | HfF4 | -0.36 ± 0.01 | -0.41 | no |
| F 1s | S42 | F5 | 2 | HfF4 | -0.49 ± 0.01 | -0.44 | no |
| F 1s | S42 | F6 | 2 | HfF4 | -0.87 ± <0.01 | -0.90 | yes |
| F 1s | S42 | F7 | 2 | HfF4 | -0.31 ± 0.02 | -0.36 | no |
| F 1s | S42 | F8 | 2 | HfF4 | -0.47 ± 0.02 | -0.40 | no |
| F 1s | S42 | F9 | 2 | HfF4 | -1.03 ± <0.01 | -1.02 | yes |
| F 1s | S42 | F10 | 2 | HfF4 | -0.33 ± <0.01 | -0.38 | no |
| F 1s | S42 | F11 | 2 | HfF4 | -0.41 ± <0.01 | -0.45 | no |
| F 1s | S42 | F12 | 2 | HfF4 | -0.56 ± <0.01 | -0.50 | yes |
| F 1s | S42 | F13 | 2 | HfF4 | -0.50 ± 0.02 | -0.42 | no |
| F 1s | S42 | F14 | 2 | HfF4 | -0.37 ± 0.02 | -0.42 | yes |
| F 1s | HfF4 | F1 | 4 | HfF4 | -0.22 ± 0.01 | -0.22 | yes |
| F 1s | HfF4 | F2 | 8 | HfF4 | -0.04 ± <0.01 | -0.02 | yes |
| F 1s | HfF4 | F3 | 8 | HfF4 | -0.15 ± <0.01 | -0.15 | no |
| F 1s | HfF4 | F4 | 4 | HfF4 | -0.16 ± 0.01 | -0.16 | no |
| F 1s | HfF4 | F5 | 4 | HfF4 | +0.37 ± 0.01 | +0.35 | no |
| F 1s | HfF4 | F6 | 4 | HfF4 | +0.38 ± 0.02 | +0.37 | yes |
| Hf 4f | S42 | Hf1 | 2 | HfF4 | -0.53 ± <0.01 | -0.62 | yes |
| Hf 4f | S42 | Hf2 | 2 | HfF4 | -0.64 ± 0.01 | -0.73 | no |

The spacing of two elements' lines needs no valence top, and no correction for images while both holes stay compact, so its change from a competing phase is the surer mark. Its error bar is how much the same change, taken from the depths alone, differs in LAK.

| Lines | Phase | Competing phase | Difference of the mean sums (eV) | The same in the competing phase (eV) | Change (eV) |
| --- | --- | --- | --- | --- | --- |
| Hf 4f − F 1s | S42 | HfF4 | 7.339 | 7.410 | -0.07 ± 0.01 |

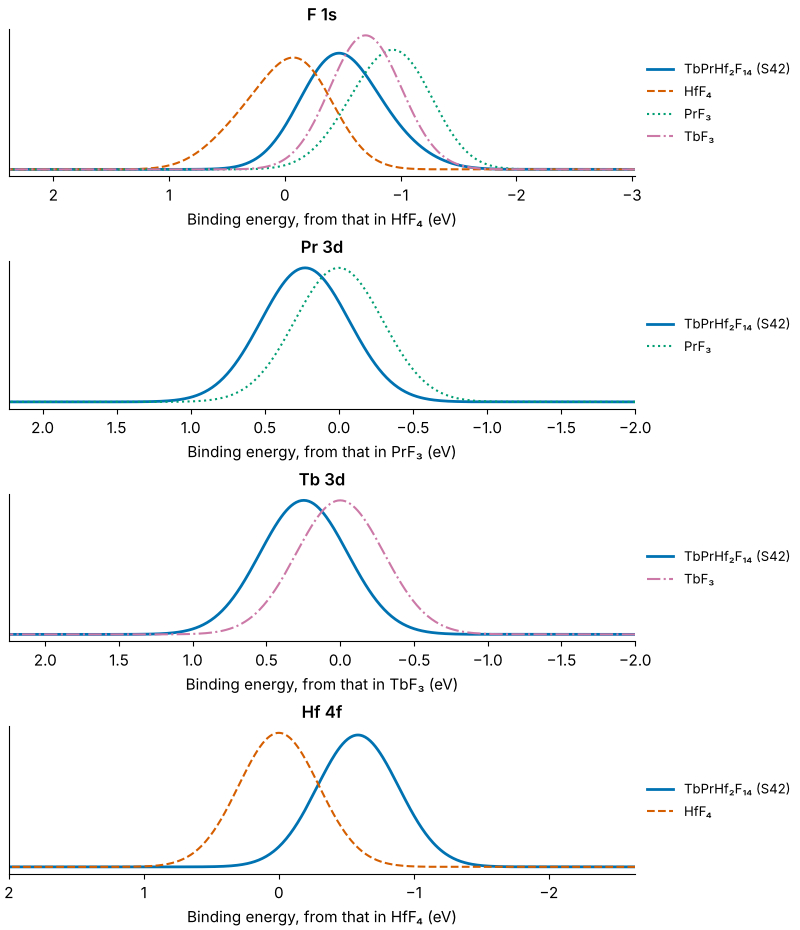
The core-level photoemission lines of TbPrHf2F14 (S42) and of its competing phases, with a core hole, in r²SCAN. Each crystal's energies are counted from its own valence top, or Fermi level if it has no gap, so unless both are metals, an offset between two crystals' lines includes the difference between those zeros. Each panel's zero is the mean line of the phase that its axis names. Lines are drawn 0.7 eV wide, without spin–orbit partners or satellites.

Each is the whole time from the start to the converged result. Like runs can differ several times over from one machine to another.

```
```

## Valence photoemission of TbPrHf2F14, polymorph S42

An X-ray ejects a valence electron from close to a nucleus, where its orbital is much as in the free atom. So the spectrum is the density of filled states, with each element's s, p, d and f parts weighted by that atomic shell's cross-section: I(E) = Σ (σ/s) × D(E), with s the share that is explained below. The weights fall at different rates as the photons harden, so two photon energies tell the orbitals apart.

The states are from r²SCAN, at a cutoff of 500 eV, on the structure that r²SCAN+rVV10 relaxed, and are repeated in LAK, a meta-GGA of another design, for an error bar. Their energies are Kohn–Sham levels, which put localised bands at too small a binding energy. Spin–orbit splitting, satellites, lifetimes and the angle of emission are left out. Spectra are broadened to 0.6 eV at half height.

A cross-section is for a whole electron, while D(E) counts only the part of each state that lies inside the atoms' spheres. So each cross-section is divided by the share of the free atom's orbital that lies inside the same sphere. That is rough where the share is small, as for a cation's empty outer shells.

Nothing bound by more than 34 eV is shown. The line of Pr 4f, Tb 4f, Hf 4f is missing too, since that shell is frozen, though it would lie among these bands and could be the tallest.

Polymorph S42 has the space group C2 and 36 atoms in its cell. The 4f shell of Pr and Tb is frozen in the core, without spin.

They made up the lowest mixture of competing phases at 0 K in the learned potential of the structure search. DFT may favour another mixture, so a sample that split could hold other phases, with other spectra.

The cross-sections are calculated for free atoms in their ground configurations, in the Hartree–Fock–Slater model, without relativity. For each electron of a shell l they are σ = (4π²αω/3)[l R(l − 1)² + (l + 1) R(l + 1)²]/(2l + 1), with R the radial dipole integral to the continuum. Each orbital is given the cross-section of the element's outermost shell of that kind. Where the filled s or p shell beneath is in the valence too, states within 6 eV of that deep band's peak are given the deep shell's cross-section instead. A d or f part with no such shell in the valence is mostly the neighbours' tails, and gets no weight.

| Shell | Level in the free atom (eV) | Barns per electron at 1.5 keV | Barns per electron at 6 keV | Radius set for the sphere (Å) | Share inside it |
| --- | --- | --- | --- | --- | --- |
| F 2s | -35.9 | 1400 | 29.8 | 0.85 | 0.908 |
| F 2p | -17.0 | 126 | 0.679 | 0.85 | 0.846 |
| Pr 6s | -4.7 | 155 | 10.9 | 1.45 | 0.0915 |
| Pr 5s | -39.7 | 1690 | 119 | 1.45 | 0.976 |
| Pr 6p | -2.8 | 72.5 | 3.8 | 1.45 | 0.0271 |
| Pr 5p | -25.0 | 1550 | 81.4 | 1.45 | 0.936 |
| Pr 5d | -4.9 | 632 | 12 | 1.45 | 0.586 |
| Tb 6s | -5.0 | 166 | 12.1 | 1.45 | 0.127 |
| Tb 6p | -2.9 | 72.5 | 4.23 | 1.45 | 0.0319 |
| Tb 5p | -28.4 | 1830 | 107 | 1.45 | 0.965 |
| Tb 5d | -4.4 | 706 | 16.5 | 1.45 | 0.62 |
| Hf 6s | -6.1 | 230 | 17.5 | 1.45 | 0.241 |
| Hf 6p | -3.2 | 97.7 | 6.38 | 1.45 | 0.0646 |
| Hf 5p | -38.7 | 2380 | 156 | 1.45 | 0.989 |
| Hf 5d | -6.7 | 1160 | 34.4 | 1.45 | 0.795 |

### TbPrHf2F14, polymorph S42

In r²SCAN, on a 6×3×3 mesh, the highest filled level is at -0.4555 eV. The settings and the last cycles are below, and then, as a sample of VASP's projections, those of the highest filled band at the first k-point. The atoms are 28 F, 2 Pr, 2 Tb, 4 Hf, in that order.

```
ENCUT = 500
ISMEAR = 0
SIGMA = 0.03
METAGGA = R2SCAN
LORBIT = 1
RWIGS = 0.85 1.45 1.45 1.45

       N       E                     dE             d eps       ncg     rms          rms(c)
DAV:   7    -0.552838752861E+03    0.37947E-04   -0.44752E-05  6952   0.423E-02    0.258E-02
DAV:   8    -0.552838754670E+03   -0.18096E-05   -0.22372E-05  5960   0.340E-02
   1 F= -.55283875E+03 E0= -.55283875E+03  d E =-.136772E-11

band   142 # energy   -0.46329557 # occ.  2.00000000
ion      s     py     pz     px    dxy    dyz    dz2    dxz  x2-y2  fy3x2   fxyz   fyz2    fz3   fxz2   fzx2    fx3    tot
    1  0.000  0.000  0.000  0.000  0.000  0.000  0.000  0.000  0.000  0.000  0.000  0.000  0.000  0.000  0.000  0.000  0.001
    2  0.000  0.000  0.000  0.003  0.000  0.000  0.000  0.000  0.000  0.000  0.000  0.000  0.000  0.000  0.000  0.000  0.003
    3  0.000  0.003  0.000  0.003  0.000  0.000  0.000  0.000  0.000  0.000  0.000  0.000  0.000  0.000  0.000  0.000  0.006
    4  0.000  0.002  0.007  0.002  0.000  0.000  0.000  0.000  0.000  0.000  0.000  0.000  0.000  0.000  0.000  0.000  0.010
    5  0.000  0.002  0.007  0.002  0.000  0.000  0.000  0.000  0.000  0.000  0.000  0.000  0.000  0.000  0.000  0.000  0.010
    6  0.000  0.003  0.001  0.000  0.000  0.000  0.000  0.000  0.000  0.000  0.000  0.000  0.000  0.000  0.000  0.000  0.004
    7  0.000  0.010  0.006  0.000  0.000  0.000  0.000  0.000  0.000  0.000  0.000  0.000  0.000  0.000  0.000  0.000  0.016
    8  0.000  0.003  0.001  0.000  0.000  0.000  0.000  0.000  0.000  0.000  0.000  0.000  0.000  0.000  0.000  0.000  0.004
    9  0.000  0.000  0.001  0.000  0.000  0.000  0.000  0.000  0.000  0.000  0.000  0.000  0.000  0.000  0.000  0.000  0.002
   10  0.000  0.000  0.001  0.000  0.000  0.000  0.000  0.000  0.000  0.000  0.000  0.000  0.000  0.000  0.000  0.000  0.002
   11  0.000  0.179  0.008  0.037  0.000  0.000  0.000  0.000  0.000  0.000  0.000  0.000  0.000  0.000  0.000  0.000  0.224
   12  0.000  0.171  0.008  0.035  0.000  0.000  0.000  0.000  0.000  0.000  0.000  0.000  0.000  0.000  0.000  0.000  0.214
   13  0.000  0.000  0.000  0.000  0.000  0.000  0.000  0.000  0.000  0.000  0.000  0.000  0.000  0.000  0.000  0.000  0.001
   14  0.000  0.000  0.000  0.003  0.000  0.000  0.000  0.000  0.000  0.000  0.000  0.000  0.000  0.000  0.000  0.000  0.003
   15  0.000  0.000  0.000  0.002  0.000  0.000  0.000  0.000  0.000  0.000  0.000  0.000  0.000  0.000  0.000  0.000  0.002
   16  0.000  0.001  0.006  0.002  0.000  0.000  0.000  0.000  0.000  0.000  0.000  0.000  0.000  0.000  0.000  0.000  0.009
   17  0.000  0.003  0.001  0.000  0.000  0.000  0.000  0.000  0.000  0.000  0.000  0.000  0.000  0.000  0.000  0.000  0.004
   18  0.000  0.000  0.008  0.004  0.000  0.000  0.000  0.000  0.000  0.000  0.000  0.000  0.000  0.000  0.000  0.000  0.012
   19  0.000  0.000  0.008  0.004  0.000  0.000  0.000  0.000  0.000  0.000  0.000  0.000  0.000  0.000  0.000  0.000  0.012
   20  0.000  0.002  0.000  0.003  0.000  0.000  0.000  0.000  0.000  0.000  0.000  0.000  0.000  0.000  0.000  0.000  0.006
   21  0.000  0.095  0.020  0.003  0.000  0.000  0.000  0.000  0.000  0.000  0.000  0.000  0.000  0.000  0.000  0.000  0.117
   22  0.000  0.091  0.019  0.002  0.000  0.000  0.000  0.000  0.000  0.000  0.000  0.000  0.000  0.000  0.000  0.000  0.112
   23  0.000  0.000  0.000  0.000  0.000  0.000  0.000  0.000  0.000  0.000  0.000  0.000  0.000  0.000  0.000  0.000  0.000
   24  0.000  0.000  0.000  0.000  0.000  0.000  0.000  0.000  0.000  0.000  0.000  0.000  0.000  0.000  0.000  0.000  0.000
   25  0.000  0.003  0.001  0.000  0.000  0.000  0.000  0.000  0.000  0.000  0.000  0.000  0.000  0.000  0.000  0.000  0.004
   26  0.000  0.010  0.006  0.000  0.000  0.000  0.000  0.000  0.000  0.000  0.000  0.000  0.000  0.000  0.000  0.000  0.016
   27  0.000  0.000  0.000  0.002  0.000  0.000  0.000  0.000  0.000  0.000  0.000  0.000  0.000  0.000  0.000  0.000  0.002
   28  0.000  0.001  0.006  0.002  0.000  0.000  0.000  0.000  0.000  0.000  0.000  0.000  0.000  0.000  0.000  0.000  0.009
   29  0.000  0.000  0.000  0.000  0.000  0.000  0.000  0.000  0.000  0.000  0.000  0.000  0.000  0.000  0.000  0.000  0.001
   30  0.000  0.000  0.000  0.000  0.000  0.000  0.000  0.000  0.000  0.000  0.000  0.000  0.000  0.000  0.000  0.000  0.001
   31  0.000  0.000  0.000  0.000  0.000  0.000  0.000  0.000  0.000  0.000  0.000  0.000  0.000  0.000  0.000  0.000  0.001
   32  0.000  0.000  0.000  0.000  0.000  0.000  0.000  0.000  0.000  0.000  0.000  0.000  0.000  0.000  0.000  0.000  0.001
   33  0.000  0.000  0.000  0.000  0.000  0.000  0.000  0.000  0.000  0.000  0.000  0.000  0.000  0.000  0.000  0.000  0.000
   34  0.000  0.000  0.000  0.000  0.000  0.000  0.000  0.000  0.000  0.000  0.000  0.000  0.000  0.000  0.000  0.000  0.000
   35  0.000  0.000  0.000  0.000  0.000  0.000  0.000  0.000  0.000  0.000  0.000  0.000  0.000  0.000  0.000  0.000  0.002
   36  0.000  0.000  0.000  0.000  0.000  0.000  0.000  0.000  0.000  0.000  0.000  0.000  0.000  0.000  0.000  0.000  0.002
tot    0.001  0.581  0.116  0.112  0.000  0.000  0.002  0.001  0.000  0.001  0.001  0.000  0.001  0.000  0.000  0.000  0.817
```

In LAK, on a 6×3×3 mesh, the highest filled level is at -0.4021 eV. The settings and the last cycles are below, and then, as a sample of VASP's projections, those of the highest filled band at the first k-point. The atoms are 28 F, 2 Pr, 2 Tb, 4 Hf, in that order.

```
ENCUT = 500
ISMEAR = 0
SIGMA = 0.03
METAGGA = LAK
LORBIT = 1
RWIGS = 0.85 1.45 1.45 1.45

       N       E                     dE             d eps       ncg     rms          rms(c)
DAV:   6     0.172616118215E+03    0.23107E-03   -0.26802E-03 13440   0.246E-01    0.253E-01
DAV:   7     0.172616126956E+03    0.87408E-05   -0.22377E-04 10528   0.671E-02
   1 F= 0.17261613E+03 E0= 0.17261613E+03  d E =-.129970E-31

band   142 # energy   -0.40970148 # occ.  2.00000000
ion      s     py     pz     px    dxy    dyz    dz2    dxz  x2-y2  fy3x2   fxyz   fyz2    fz3   fxz2   fzx2    fx3    tot
    1  0.000  0.000  0.001  0.001  0.000  0.000  0.000  0.000  0.000  0.000  0.000  0.000  0.000  0.000  0.000  0.000  0.002
    2  0.000  0.000  0.000  0.003  0.000  0.000  0.000  0.000  0.000  0.000  0.000  0.000  0.000  0.000  0.000  0.000  0.003
    3  0.000  0.002  0.001  0.003  0.000  0.000  0.000  0.000  0.000  0.000  0.000  0.000  0.000  0.000  0.000  0.000  0.005
    4  0.000  0.001  0.006  0.002  0.000  0.000  0.000  0.000  0.000  0.000  0.000  0.000  0.000  0.000  0.000  0.000  0.010
    5  0.000  0.001  0.006  0.002  0.000  0.000  0.000  0.000  0.000  0.000  0.000  0.000  0.000  0.000  0.000  0.000  0.009
    6  0.000  0.003  0.002  0.000  0.000  0.000  0.000  0.000  0.000  0.000  0.000  0.000  0.000  0.000  0.000  0.000  0.004
    7  0.000  0.022  0.007  0.000  0.000  0.000  0.000  0.000  0.000  0.000  0.000  0.000  0.000  0.000  0.000  0.000  0.030
    8  0.000  0.009  0.002  0.000  0.000  0.000  0.000  0.000  0.000  0.000  0.000  0.000  0.000  0.000  0.000  0.000  0.011
    9  0.000  0.000  0.001  0.000  0.000  0.000  0.000  0.000  0.000  0.000  0.000  0.000  0.000  0.000  0.000  0.000  0.001
   10  0.000  0.000  0.001  0.000  0.000  0.000  0.000  0.000  0.000  0.000  0.000  0.000  0.000  0.000  0.000  0.000  0.001
   11  0.000  0.179  0.010  0.031  0.000  0.000  0.000  0.000  0.000  0.000  0.000  0.000  0.000  0.000  0.000  0.000  0.220
   12  0.000  0.158  0.009  0.028  0.000  0.000  0.000  0.000  0.000  0.000  0.000  0.000  0.000  0.000  0.000  0.000  0.195
   13  0.000  0.000  0.001  0.001  0.000  0.000  0.000  0.000  0.000  0.000  0.000  0.000  0.000  0.000  0.000  0.000  0.002
   14  0.000  0.000  0.000  0.003  0.000  0.000  0.000  0.000  0.000  0.000  0.000  0.000  0.000  0.000  0.000  0.000  0.003
   15  0.000  0.000  0.000  0.003  0.000  0.000  0.000  0.000  0.000  0.000  0.000  0.000  0.000  0.000  0.000  0.000  0.003
   16  0.000  0.001  0.005  0.001  0.000  0.000  0.000  0.000  0.000  0.000  0.000  0.000  0.000  0.000  0.000  0.000  0.007
   17  0.000  0.003  0.001  0.000  0.000  0.000  0.000  0.000  0.000  0.000  0.000  0.000  0.000  0.000  0.000  0.000  0.004
   18  0.000  0.000  0.007  0.004  0.000  0.000  0.000  0.000  0.000  0.000  0.000  0.000  0.000  0.000  0.000  0.000  0.011
   19  0.000  0.000  0.008  0.004  0.000  0.000  0.000  0.000  0.000  0.000  0.000  0.000  0.000  0.000  0.000  0.000  0.012
   20  0.000  0.001  0.001  0.003  0.000  0.000  0.000  0.000  0.000  0.000  0.000  0.000  0.000  0.000  0.000  0.000  0.005
   21  0.000  0.090  0.019  0.003  0.000  0.000  0.000  0.000  0.000  0.000  0.000  0.000  0.000  0.000  0.000  0.000  0.112
   22  0.000  0.079  0.017  0.003  0.000  0.000  0.000  0.000  0.000  0.000  0.000  0.000  0.000  0.000  0.000  0.000  0.099
   23  0.000  0.000  0.000  0.000  0.000  0.000  0.000  0.000  0.000  0.000  0.000  0.000  0.000  0.000  0.000  0.000  0.000
   24  0.000  0.000  0.000  0.000  0.000  0.000  0.000  0.000  0.000  0.000  0.000  0.000  0.000  0.000  0.000  0.000  0.000
   25  0.000  0.008  0.002  0.000  0.000  0.000  0.000  0.000  0.000  0.000  0.000  0.000  0.000  0.000  0.000  0.000  0.010
   26  0.000  0.024  0.008  0.001  0.000  0.000  0.000  0.000  0.000  0.000  0.000  0.000  0.000  0.000  0.000  0.000  0.032
   27  0.000  0.000  0.000  0.003  0.000  0.000  0.000  0.000  0.000  0.000  0.000  0.000  0.000  0.000  0.000  0.000  0.003
   28  0.000  0.001  0.006  0.002  0.000  0.000  0.000  0.000  0.000  0.000  0.000  0.000  0.000  0.000  0.000  0.000  0.009
   29  0.000  0.000  0.000  0.000  0.000  0.000  0.000  0.000  0.000  0.000  0.000  0.000  0.000  0.000  0.000  0.000  0.001
   30  0.000  0.000  0.000  0.000  0.000  0.000  0.000  0.000  0.000  0.000  0.000  0.000  0.000  0.000  0.000  0.000  0.001
   31  0.000  0.000  0.000  0.000  0.000  0.000  0.000  0.000  0.000  0.000  0.000  0.000  0.000  0.000  0.000  0.000  0.001
   32  0.000  0.000  0.000  0.000  0.000  0.000  0.000  0.000  0.000  0.000  0.000  0.000  0.000  0.000  0.000  0.000  0.001
   33  0.000  0.000  0.000  0.000  0.000  0.000  0.000  0.000  0.000  0.000  0.000  0.000  0.000  0.000  0.000  0.000  0.000
   34  0.000  0.000  0.000  0.000  0.000  0.000  0.000  0.000  0.000  0.000  0.000  0.000  0.000  0.000  0.000  0.000  0.000
   35  0.000  0.000  0.000  0.000  0.000  0.000  0.000  0.000  0.000  0.000  0.000  0.000  0.000  0.000  0.000  0.000  0.002
   36  0.000  0.000  0.000  0.000  0.000  0.000  0.000  0.000  0.000  0.000  0.000  0.000  0.000  0.000  0.000  0.000  0.002
tot    0.001  0.583  0.122  0.103  0.000  0.000  0.002  0.001  0.001  0.001  0.001  0.000  0.001  0.000  0.000  0.000  0.815
```

The filled states of r²SCAN, per eV and atom, summed from VASP's projections with a Gaussian of standard deviation 0.15 eV, and the two spectra in barns per eV and atom, are below. Rows with next to no filled states are left out.

| Binding energy (eV) | F s | F p | Pr s | Pr p | Pr d | Tb s | Tb p | Tb d | Hf s | Hf p | Hf d | Hf f | At 1.5 keV | At 6 keV |
| --- | --- | --- | --- | --- | --- | --- | --- | --- | --- | --- | --- | --- | --- | --- |
| -0.4 | 0.000 | 0.003 | 0.000 | 0.000 | 0.000 | 0.000 | 0.000 | 0.000 | 0.000 | 0.000 | 0.000 | 0.000 | 8.86 | 0.0743 |
| -0.2 | 0.000 | 0.083 | 0.000 | 0.000 | 0.000 | 0.000 | 0.000 | 0.000 | 0.000 | 0.000 | 0.000 | 0.000 | 34.4 | 0.296 |
| 0.0 | 0.000 | 0.470 | 0.000 | 0.001 | 0.001 | 0.000 | 0.000 | 0.000 | 0.000 | 0.000 | 0.001 | 0.001 | 85.3 | 0.758 |
| 0.2 | 0.000 | 0.979 | 0.000 | 0.002 | 0.002 | 0.000 | 0.001 | 0.001 | 0.000 | 0.001 | 0.002 | 0.003 | 146 | 1.36 |
| 0.4 | 0.001 | 1.259 | 0.000 | 0.002 | 0.002 | 0.000 | 0.001 | 0.002 | 0.000 | 0.002 | 0.003 | 0.005 | 191 | 1.88 |
| 0.6 | 0.001 | 1.257 | 0.000 | 0.003 | 0.003 | 0.000 | 0.002 | 0.003 | 0.000 | 0.003 | 0.004 | 0.006 | 210 | 2.26 |
| 0.8 | 0.001 | 1.207 | 0.000 | 0.003 | 0.003 | 0.000 | 0.002 | 0.004 | 0.000 | 0.004 | 0.006 | 0.008 | 211 | 2.52 |
| 1.0 | 0.001 | 1.086 | 0.000 | 0.004 | 0.003 | 0.000 | 0.002 | 0.004 | 0.000 | 0.004 | 0.007 | 0.010 | 204 | 2.74 |
| 1.2 | 0.002 | 0.950 | 0.000 | 0.004 | 0.003 | 0.000 | 0.002 | 0.004 | 0.000 | 0.005 | 0.009 | 0.012 | 197 | 3.07 |
| 1.4 | 0.002 | 0.874 | 0.000 | 0.006 | 0.004 | 0.000 | 0.003 | 0.004 | 0.001 | 0.007 | 0.011 | 0.013 | 202 | 3.71 |
| 1.6 | 0.002 | 0.875 | 0.000 | 0.007 | 0.005 | 0.000 | 0.004 | 0.005 | 0.001 | 0.013 | 0.015 | 0.013 | 221 | 4.74 |
| 1.8 | 0.002 | 0.927 | 0.000 | 0.008 | 0.006 | 0.001 | 0.006 | 0.008 | 0.001 | 0.021 | 0.019 | 0.012 | 246 | 5.87 |
| 2.0 | 0.003 | 0.937 | 0.001 | 0.006 | 0.008 | 0.001 | 0.006 | 0.010 | 0.002 | 0.029 | 0.022 | 0.009 | 262 | 6.66 |
| 2.2 | 0.003 | 0.875 | 0.001 | 0.005 | 0.008 | 0.001 | 0.005 | 0.011 | 0.002 | 0.030 | 0.027 | 0.007 | 262 | 6.79 |
| 2.4 | 0.002 | 0.759 | 0.001 | 0.004 | 0.008 | 0.001 | 0.004 | 0.010 | 0.002 | 0.023 | 0.034 | 0.005 | 249 | 6.39 |
| 2.6 | 0.002 | 0.637 | 0.001 | 0.003 | 0.006 | 0.002 | 0.003 | 0.008 | 0.003 | 0.013 | 0.046 | 0.004 | 240 | 6.01 |
| 2.8 | 0.003 | 0.627 | 0.001 | 0.004 | 0.006 | 0.001 | 0.003 | 0.007 | 0.004 | 0.006 | 0.064 | 0.003 | 250 | 6.18 |
| 3.0 | 0.004 | 0.698 | 0.001 | 0.004 | 0.007 | 0.001 | 0.004 | 0.008 | 0.009 | 0.005 | 0.078 | 0.002 | 271 | 6.76 |
| 3.2 | 0.004 | 0.711 | 0.001 | 0.004 | 0.008 | 0.002 | 0.004 | 0.011 | 0.015 | 0.004 | 0.081 | 0.002 | 281 | 7.19 |
| 3.4 | 0.004 | 0.660 | 0.001 | 0.003 | 0.009 | 0.003 | 0.003 | 0.013 | 0.021 | 0.003 | 0.077 | 0.001 | 266 | 7 |
| 3.6 | 0.003 | 0.559 | 0.001 | 0.002 | 0.008 | 0.004 | 0.002 | 0.013 | 0.025 | 0.002 | 0.063 | 0.001 | 215 | 5.84 |
| 3.8 | 0.002 | 0.293 | 0.001 | 0.001 | 0.005 | 0.003 | 0.001 | 0.008 | 0.016 | 0.001 | 0.030 | 0.001 | 134 | 3.72 |
| 4.0 | 0.000 | 0.058 | 0.000 | 0.000 | 0.001 | 0.000 | 0.000 | 0.002 | 0.004 | 0.000 | 0.005 | 0.000 | 57.1 | 1.62 |
| 4.2 | 0.000 | 0.003 | 0.000 | 0.000 | 0.000 | 0.000 | 0.000 | 0.000 | 0.000 | 0.000 | 0.000 | 0.000 | 15.5 | 0.445 |
| 14.0 | 0.001 | 0.000 | 0.000 | 0.023 | 0.000 | 0.000 | 0.000 | 0.000 | 0.000 | 0.000 | 0.000 | 0.000 | 204 | 10.4 |
| 14.2 | 0.012 | 0.005 | 0.000 | 0.276 | 0.000 | 0.000 | 0.000 | 0.000 | 0.000 | 0.000 | 0.000 | 0.000 | 518 | 26.5 |
| 14.4 | 0.027 | 0.013 | 0.000 | 0.675 | 0.000 | 0.000 | 0.000 | 0.000 | 0.000 | 0.001 | 0.001 | 0.000 | 739 | 37.8 |
| 14.6 | 0.014 | 0.008 | 0.000 | 0.388 | 0.000 | 0.000 | 0.000 | 0.000 | 0.000 | 0.001 | 0.001 | 0.000 | 596 | 30.5 |
| 14.8 | 0.002 | 0.001 | 0.000 | 0.061 | 0.000 | 0.000 | 0.000 | 0.000 | 0.000 | 0.000 | 0.000 | 0.000 | 275 | 14.1 |
| 15.0 | 0.000 | 0.000 | 0.000 | 0.002 | 0.000 | 0.000 | 0.000 | 0.000 | 0.000 | 0.000 | 0.000 | 0.000 | 72.9 | 3.74 |
| 17.8 | 0.000 | 0.000 | 0.000 | 0.000 | 0.000 | 0.000 | 0.002 | 0.000 | 0.000 | 0.000 | 0.000 | 0.000 | 91.1 | 4.83 |
| 18.0 | 0.013 | 0.001 | 0.000 | 0.000 | 0.000 | 0.000 | 0.060 | 0.000 | 0.000 | 0.000 | 0.000 | 0.000 | 336 | 17.8 |
| 18.2 | 0.078 | 0.004 | 0.000 | 0.000 | 0.000 | 0.000 | 0.381 | 0.000 | 0.000 | 0.003 | 0.001 | 0.000 | 702 | 37.3 |
| 18.4 | 0.112 | 0.006 | 0.000 | 0.000 | 0.000 | 0.000 | 0.577 | 0.000 | 0.001 | 0.004 | 0.002 | 0.001 | 842 | 44.8 |
| 18.6 | 0.045 | 0.002 | 0.000 | 0.000 | 0.000 | 0.000 | 0.248 | 0.000 | 0.000 | 0.001 | 0.001 | 0.000 | 585 | 31.2 |
| 18.8 | 0.005 | 0.000 | 0.000 | 0.000 | 0.000 | 0.000 | 0.030 | 0.000 | 0.000 | 0.000 | 0.000 | 0.000 | 237 | 12.7 |
| 19.0 | 0.000 | 0.000 | 0.000 | 0.000 | 0.000 | 0.000 | 0.001 | 0.000 | 0.000 | 0.000 | 0.000 | 0.000 | 55.8 | 2.99 |
| 20.2 | 0.004 | 0.000 | 0.000 | 0.000 | 0.000 | 0.000 | 0.000 | 0.000 | 0.000 | 0.000 | 0.000 | 0.000 | 73.6 | 1.74 |
| 20.4 | 0.081 | 0.000 | 0.000 | 0.001 | 0.000 | 0.000 | 0.000 | 0.000 | 0.000 | 0.003 | 0.001 | 0.000 | 256 | 6.08 |
| 20.6 | 0.335 | 0.000 | 0.000 | 0.002 | 0.001 | 0.000 | 0.002 | 0.001 | 0.001 | 0.014 | 0.002 | 0.001 | 597 | 14.2 |
| 20.8 | 0.607 | 0.000 | 0.001 | 0.003 | 0.001 | 0.000 | 0.006 | 0.002 | 0.001 | 0.028 | 0.004 | 0.003 | 1040 | 24.8 |
| 21.0 | 0.979 | 0.000 | 0.001 | 0.006 | 0.001 | 0.000 | 0.012 | 0.002 | 0.001 | 0.042 | 0.006 | 0.005 | 1430 | 34.2 |
| 21.2 | 1.050 | 0.000 | 0.001 | 0.009 | 0.001 | 0.001 | 0.017 | 0.002 | 0.001 | 0.035 | 0.010 | 0.005 | 1580 | 38 |
| 21.4 | 0.896 | 0.001 | 0.001 | 0.010 | 0.001 | 0.001 | 0.028 | 0.001 | 0.002 | 0.021 | 0.012 | 0.003 | 1480 | 36 |
| 21.6 | 0.717 | 0.001 | 0.000 | 0.008 | 0.000 | 0.000 | 0.044 | 0.001 | 0.003 | 0.011 | 0.011 | 0.002 | 1250 | 31.4 |
| 21.8 | 0.537 | 0.001 | 0.000 | 0.004 | 0.000 | 0.000 | 0.057 | 0.001 | 0.004 | 0.006 | 0.008 | 0.001 | 1020 | 26.4 |
| 22.0 | 0.461 | 0.001 | 0.000 | 0.003 | 0.000 | 0.000 | 0.061 | 0.000 | 0.006 | 0.004 | 0.005 | 0.001 | 777 | 20.9 |
| 22.2 | 0.271 | 0.000 | 0.000 | 0.002 | 0.000 | 0.000 | 0.036 | 0.000 | 0.005 | 0.002 | 0.001 | 0.000 | 491 | 13.4 |
| 22.4 | 0.056 | 0.000 | 0.000 | 0.000 | 0.000 | 0.000 | 0.007 | 0.000 | 0.001 | 0.000 | 0.000 | 0.000 | 219 | 5.98 |
| 22.6 | 0.003 | 0.000 | 0.000 | 0.000 | 0.000 | 0.000 | 0.000 | 0.000 | 0.000 | 0.000 | 0.000 | 0.000 | 61.6 | 1.69 |
| 28.6 | 0.000 | 0.000 | 0.000 | 0.000 | 0.000 | 0.000 | 0.000 | 0.000 | 0.000 | 0.008 | 0.000 | 0.000 | 298 | 19.2 |
| 28.8 | 0.007 | 0.001 | 0.000 | 0.000 | 0.000 | 0.000 | 0.000 | 0.000 | 0.000 | 0.196 | 0.000 | 0.000 | 1030 | 66.3 |
| 29.0 | 0.039 | 0.007 | 0.000 | 0.000 | 0.000 | 0.000 | 0.000 | 0.000 | 0.000 | 1.071 | 0.000 | 0.000 | 2000 | 129 |
| 29.2 | 0.051 | 0.009 | 0.000 | 0.000 | 0.000 | 0.000 | 0.000 | 0.000 | 0.000 | 1.344 | 0.000 | 0.000 | 2190 | 141 |
| 29.4 | 0.015 | 0.003 | 0.000 | 0.000 | 0.000 | 0.000 | 0.000 | 0.000 | 0.000 | 0.391 | 0.000 | 0.000 | 1350 | 86.8 |
| 29.6 | 0.001 | 0.000 | 0.000 | 0.000 | 0.000 | 0.000 | 0.000 | 0.000 | 0.000 | 0.025 | 0.000 | 0.000 | 468 | 30.1 |
| 32.8 | 0.000 | 0.000 | 0.005 | 0.000 | 0.000 | 0.000 | 0.000 | 0.000 | 0.000 | 0.000 | 0.000 | 0.000 | 72 | 5.04 |
| 33.0 | 0.000 | 0.000 | 0.093 | 0.000 | 0.000 | 0.000 | 0.000 | 0.000 | 0.000 | 0.000 | 0.000 | 0.000 | 194 | 13.6 |
| 33.2 | 0.001 | 0.000 | 0.274 | 0.000 | 0.000 | 0.000 | 0.000 | 0.000 | 0.000 | 0.000 | 0.000 | 0.000 | 283 | 19.8 |
| 33.4 | 0.001 | 0.000 | 0.137 | 0.000 | 0.000 | 0.000 | 0.000 | 0.000 | 0.000 | 0.000 | 0.000 | 0.000 | 222 | 15.6 |
| 33.6 | 0.000 | 0.000 | 0.012 | 0.000 | 0.000 | 0.000 | 0.000 | 0.000 | 0.000 | 0.000 | 0.000 | 0.000 | 94.5 | 6.62 |

The peaks at 1.5 keV are below. A peak's place in LAK is the energy that has the same share of the electrons above it.

| Phase | Binding energy (eV) | In LAK (eV) | Height (b/eV per atom) | Made of |
| --- | --- | --- | --- | --- |
| S42 | 2.1 ± <0.1 | 2.1 | 264 | F p 50%, Hf p 15%, Hf d 14% |
| S42 | 3.2 ± <0.1 | 3.2 | 281 | Hf d 40%, F p 36% |
| S42 | 14.4 ± 0.1 | 14.3 | 739 | Pr p 96% |
| S42 | 18.4 ± <0.1 | 18.4 | 842 | Tb p 86%, F s 14% |
| S42 | 21.2 ± 0.6 | 21.8 | 1580 | F s 92% |
| S42 | 29.1 ± <0.1 | 29.1 | 2250 | Hf p 98% |
| S42 | 33.2 ± <0.1 | 33.2 | 283 | Pr s 100% |

### HfF4, a competing phase

In r²SCAN, on a 4×4×4 mesh, the highest filled level is at 0.7955 eV. The settings and the last cycles are below, and then, as a sample of VASP's projections, those of the highest filled band at the first k-point. The atoms are 32 F, 8 Hf, in that order.

```
ENCUT = 500
ISMEAR = 0
SIGMA = 0.03
METAGGA = R2SCAN
LORBIT = 1
RWIGS = 0.85 1.45

       N       E                     dE             d eps       ncg     rms          rms(c)
DAV:   6    -0.646907084818E+03    0.74618E-04   -0.38261E-04  8984   0.976E-02    0.284E-01
DAV:   7    -0.646907050467E+03    0.34351E-04   -0.14936E-05  5408   0.273E-02
   1 F= -.64690705E+03 E0= -.64690705E+03  d E =-.482069E-43

band   160 # energy    0.52028491 # occ.  2.00000000
ion      s     py     pz     px    dxy    dyz    dz2    dxz  x2-y2  fy3x2   fxyz   fyz2    fz3   fxz2   fzx2    fx3    tot
    1  0.000  0.000  0.007  0.000  0.000  0.000  0.000  0.000  0.000  0.000  0.000  0.000  0.000  0.000  0.000  0.000  0.007
    2  0.000  0.001  0.009  0.013  0.000  0.000  0.000  0.000  0.000  0.000  0.000  0.000  0.000  0.000  0.000  0.000  0.023
    3  0.000  0.008  0.000  0.000  0.000  0.000  0.000  0.000  0.000  0.000  0.000  0.000  0.000  0.000  0.000  0.000  0.008
    4  0.000  0.001  0.009  0.013  0.000  0.000  0.000  0.000  0.000  0.000  0.000  0.000  0.000  0.000  0.000  0.000  0.023
    5  0.000  0.077  0.005  0.000  0.000  0.000  0.000  0.000  0.000  0.000  0.000  0.000  0.000  0.000  0.000  0.000  0.082
    6  0.000  0.003  0.000  0.001  0.000  0.000  0.000  0.000  0.000  0.000  0.000  0.000  0.000  0.000  0.000  0.000  0.004
    7  0.000  0.108  0.000  0.056  0.000  0.000  0.000  0.000  0.000  0.000  0.000  0.000  0.000  0.000  0.000  0.000  0.165
    8  0.000  0.077  0.005  0.000  0.000  0.000  0.000  0.000  0.000  0.000  0.000  0.000  0.000  0.000  0.000  0.000  0.082
    9  0.000  0.000  0.001  0.000  0.000  0.000  0.000  0.000  0.000  0.000  0.000  0.000  0.000  0.000  0.000  0.000  0.001
   10  0.000  0.008  0.000  0.000  0.000  0.000  0.000  0.000  0.000  0.000  0.000  0.000  0.000  0.000  0.000  0.000  0.008
   11  0.000  0.001  0.000  0.005  0.000  0.000  0.000  0.000  0.000  0.000  0.000  0.000  0.000  0.000  0.000  0.000  0.006
   12  0.000  0.008  0.000  0.000  0.000  0.000  0.000  0.000  0.000  0.000  0.000  0.000  0.000  0.000  0.000  0.000  0.008
   13  0.000  0.077  0.005  0.000  0.000  0.000  0.000  0.000  0.000  0.000  0.000  0.000  0.000  0.000  0.000  0.000  0.082
   14  0.000  0.001  0.000  0.005  0.000  0.000  0.000  0.000  0.000  0.000  0.000  0.000  0.000  0.000  0.000  0.000  0.006
   15  0.000  0.000  0.001  0.000  0.000  0.000  0.000  0.000  0.000  0.000  0.000  0.000  0.000  0.000  0.000  0.000  0.001
   16  0.000  0.003  0.000  0.001  0.000  0.000  0.000  0.000  0.000  0.000  0.000  0.000  0.000  0.000  0.000  0.000  0.004
   17  0.000  0.077  0.005  0.000  0.000  0.000  0.000  0.000  0.000  0.000  0.000  0.000  0.000  0.000  0.000  0.000  0.082
   18  0.000  0.001  0.009  0.013  0.000  0.000  0.000  0.000  0.000  0.000  0.000  0.000  0.000  0.000  0.000  0.000  0.023
   19  0.000  0.000  0.001  0.000  0.000  0.000  0.000  0.000  0.000  0.000  0.000  0.000  0.000  0.000  0.000  0.000  0.001
   20  0.000  0.000  0.000  0.000  0.000  0.000  0.000  0.000  0.000  0.000  0.000  0.000  0.000  0.000  0.000  0.000  0.000
   21  0.000  0.000  0.001  0.000  0.000  0.000  0.000  0.000  0.000  0.000  0.000  0.000  0.000  0.000  0.000  0.000  0.001
   22  0.000  0.000  0.000  0.000  0.000  0.000  0.000  0.000  0.000  0.000  0.000  0.000  0.000  0.000  0.000  0.000  0.000
   23  0.000  0.000  0.000  0.000  0.000  0.000  0.000  0.000  0.000  0.000  0.000  0.000  0.000  0.000  0.000  0.000  0.000
   24  0.000  0.008  0.000  0.000  0.000  0.000  0.000  0.000  0.000  0.000  0.000  0.000  0.000  0.000  0.000  0.000  0.008
   25  0.000  0.000  0.001  0.000  0.000  0.000  0.000  0.000  0.000  0.000  0.000  0.000  0.000  0.000  0.000  0.000  0.001
   26  0.000  0.003  0.000  0.001  0.000  0.000  0.000  0.000  0.000  0.000  0.000  0.000  0.000  0.000  0.000  0.000  0.004
   27  0.000  0.000  0.001  0.000  0.000  0.000  0.000  0.000  0.000  0.000  0.000  0.000  0.000  0.000  0.000  0.000  0.001
   28  0.000  0.108  0.000  0.056  0.000  0.000  0.000  0.000  0.000  0.000  0.000  0.000  0.000  0.000  0.000  0.000  0.165
   29  0.000  0.003  0.000  0.001  0.000  0.000  0.000  0.000  0.000  0.000  0.000  0.000  0.000  0.000  0.000  0.000  0.004
   30  0.000  0.000  0.000  0.000  0.000  0.000  0.000  0.000  0.000  0.000  0.000  0.000  0.000  0.000  0.000  0.000  0.000
   31  0.000  0.001  0.009  0.013  0.000  0.000  0.000  0.000  0.000  0.000  0.000  0.000  0.000  0.000  0.000  0.000  0.023
   32  0.000  0.000  0.007  0.000  0.000  0.000  0.000  0.000  0.000  0.000  0.000  0.000  0.000  0.000  0.000  0.000  0.007
   33  0.000  0.001  0.000  0.000  0.000  0.000  0.000  0.000  0.000  0.000  0.000  0.000  0.000  0.000  0.000  0.000  0.001
   34  0.000  0.001  0.000  0.000  0.000  0.000  0.000  0.000  0.000  0.000  0.000  0.000  0.000  0.000  0.000  0.000  0.001
   35  0.000  0.001  0.000  0.000  0.000  0.000  0.000  0.000  0.000  0.000  0.000  0.000  0.000  0.000  0.000  0.000  0.001
   36  0.000  0.000  0.000  0.000  0.000  0.000  0.000  0.000  0.000  0.000  0.000  0.000  0.000  0.000  0.000  0.000  0.001
   37  0.000  0.001  0.000  0.000  0.000  0.000  0.000  0.000  0.000  0.000  0.000  0.000  0.000  0.000  0.000  0.000  0.001
   38  0.000  0.000  0.000  0.000  0.000  0.000  0.000  0.000  0.000  0.000  0.000  0.000  0.000  0.000  0.000  0.000  0.001
   39  0.000  0.000  0.000  0.000  0.000  0.000  0.000  0.000  0.000  0.000  0.000  0.000  0.000  0.000  0.000  0.000  0.001
   40  0.000  0.000  0.000  0.000  0.000  0.000  0.000  0.000  0.000  0.000  0.000  0.000  0.000  0.000  0.000  0.000  0.001
tot    0.000  0.579  0.077  0.178  0.002  0.000  0.000  0.000  0.002  0.002  0.000  0.001  0.000  0.000  0.000  0.001  0.843
```

In LAK, on a 4×4×4 mesh, the highest filled level is at 0.8551 eV. The settings and the last cycles are below, and then, as a sample of VASP's projections, those of the highest filled band at the first k-point. The atoms are 32 F, 8 Hf, in that order.

```
ENCUT = 500
ISMEAR = 0
SIGMA = 0.03
METAGGA = LAK
LORBIT = 1
RWIGS = 0.85 1.45

       N       E                     dE             d eps       ncg     rms          rms(c)
DAV:   7     0.157931493761E+03   -0.53780E-04   -0.60431E-05  5592   0.373E-02    0.324E-01
DAV:   8     0.157931469108E+03   -0.24653E-04   -0.69724E-05  5704   0.485E-02
   1 F= 0.15793147E+03 E0= 0.15793147E+03  d E =-.206504E-11

band   160 # energy    0.57424487 # occ.  2.00000000
ion      s     py     pz     px    dxy    dyz    dz2    dxz  x2-y2  fy3x2   fxyz   fyz2    fz3   fxz2   fzx2    fx3    tot
    1  0.000  0.000  0.006  0.000  0.000  0.000  0.000  0.000  0.000  0.000  0.000  0.000  0.000  0.000  0.000  0.000  0.006
    2  0.000  0.001  0.008  0.014  0.000  0.000  0.000  0.000  0.000  0.000  0.000  0.000  0.000  0.000  0.000  0.000  0.023
    3  0.000  0.008  0.000  0.002  0.000  0.000  0.000  0.000  0.000  0.000  0.000  0.000  0.000  0.000  0.000  0.000  0.011
    4  0.000  0.001  0.008  0.014  0.000  0.000  0.000  0.000  0.000  0.000  0.000  0.000  0.000  0.000  0.000  0.000  0.023
    5  0.000  0.075  0.004  0.000  0.000  0.000  0.000  0.000  0.000  0.000  0.000  0.000  0.000  0.000  0.000  0.000  0.080
    6  0.000  0.002  0.001  0.001  0.000  0.000  0.000  0.000  0.000  0.000  0.000  0.000  0.000  0.000  0.000  0.000  0.004
    7  0.000  0.112  0.000  0.057  0.000  0.000  0.000  0.000  0.000  0.000  0.000  0.000  0.000  0.000  0.000  0.000  0.169
    8  0.000  0.075  0.004  0.000  0.000  0.000  0.000  0.000  0.000  0.000  0.000  0.000  0.000  0.000  0.000  0.000  0.080
    9  0.000  0.000  0.001  0.000  0.000  0.000  0.000  0.000  0.000  0.000  0.000  0.000  0.000  0.000  0.000  0.000  0.001
   10  0.000  0.008  0.000  0.002  0.000  0.000  0.000  0.000  0.000  0.000  0.000  0.000  0.000  0.000  0.000  0.000  0.011
   11  0.000  0.001  0.000  0.002  0.000  0.000  0.000  0.000  0.000  0.000  0.000  0.000  0.000  0.000  0.000  0.000  0.003
   12  0.000  0.008  0.000  0.002  0.000  0.000  0.000  0.000  0.000  0.000  0.000  0.000  0.000  0.000  0.000  0.000  0.011
   13  0.000  0.075  0.004  0.000  0.000  0.000  0.000  0.000  0.000  0.000  0.000  0.000  0.000  0.000  0.000  0.000  0.080
   14  0.000  0.001  0.000  0.002  0.000  0.000  0.000  0.000  0.000  0.000  0.000  0.000  0.000  0.000  0.000  0.000  0.003
   15  0.000  0.000  0.001  0.000  0.000  0.000  0.000  0.000  0.000  0.000  0.000  0.000  0.000  0.000  0.000  0.000  0.001
   16  0.000  0.002  0.001  0.001  0.000  0.000  0.000  0.000  0.000  0.000  0.000  0.000  0.000  0.000  0.000  0.000  0.004
   17  0.000  0.075  0.004  0.000  0.000  0.000  0.000  0.000  0.000  0.000  0.000  0.000  0.000  0.000  0.000  0.000  0.080
   18  0.000  0.001  0.008  0.014  0.000  0.000  0.000  0.000  0.000  0.000  0.000  0.000  0.000  0.000  0.000  0.000  0.023
   19  0.000  0.000  0.001  0.000  0.000  0.000  0.000  0.000  0.000  0.000  0.000  0.000  0.000  0.000  0.000  0.000  0.001
   20  0.000  0.000  0.000  0.000  0.000  0.000  0.000  0.000  0.000  0.000  0.000  0.000  0.000  0.000  0.000  0.000  0.000
   21  0.000  0.000  0.001  0.000  0.000  0.000  0.000  0.000  0.000  0.000  0.000  0.000  0.000  0.000  0.000  0.000  0.001
   22  0.000  0.000  0.000  0.000  0.000  0.000  0.000  0.000  0.000  0.000  0.000  0.000  0.000  0.000  0.000  0.000  0.000
   23  0.000  0.000  0.000  0.000  0.000  0.000  0.000  0.000  0.000  0.000  0.000  0.000  0.000  0.000  0.000  0.000  0.000
   24  0.000  0.008  0.000  0.002  0.000  0.000  0.000  0.000  0.000  0.000  0.000  0.000  0.000  0.000  0.000  0.000  0.011
   25  0.000  0.000  0.001  0.000  0.000  0.000  0.000  0.000  0.000  0.000  0.000  0.000  0.000  0.000  0.000  0.000  0.001
   26  0.000  0.002  0.001  0.001  0.000  0.000  0.000  0.000  0.000  0.000  0.000  0.000  0.000  0.000  0.000  0.000  0.004
   27  0.000  0.000  0.001  0.000  0.000  0.000  0.000  0.000  0.000  0.000  0.000  0.000  0.000  0.000  0.000  0.000  0.001
   28  0.000  0.112  0.000  0.057  0.000  0.000  0.000  0.000  0.000  0.000  0.000  0.000  0.000  0.000  0.000  0.000  0.169
   29  0.000  0.002  0.001  0.001  0.000  0.000  0.000  0.000  0.000  0.000  0.000  0.000  0.000  0.000  0.000  0.000  0.004
   30  0.000  0.000  0.000  0.000  0.000  0.000  0.000  0.000  0.000  0.000  0.000  0.000  0.000  0.000  0.000  0.000  0.000
   31  0.000  0.001  0.008  0.014  0.000  0.000  0.000  0.000  0.000  0.000  0.000  0.000  0.000  0.000  0.000  0.000  0.023
   32  0.000  0.000  0.006  0.000  0.000  0.000  0.000  0.000  0.000  0.000  0.000  0.000  0.000  0.000  0.000  0.000  0.006
   33  0.000  0.001  0.000  0.000  0.000  0.000  0.000  0.000  0.000  0.000  0.000  0.000  0.000  0.000  0.000  0.000  0.001
   34  0.000  0.001  0.000  0.000  0.000  0.000  0.000  0.000  0.000  0.000  0.000  0.000  0.000  0.000  0.000  0.000  0.001
   35  0.000  0.001  0.000  0.000  0.000  0.000  0.000  0.000  0.000  0.000  0.000  0.000  0.000  0.000  0.000  0.000  0.001
   36  0.000  0.000  0.000  0.000  0.000  0.000  0.000  0.000  0.000  0.000  0.000  0.000  0.000  0.000  0.000  0.000  0.001
   37  0.000  0.001  0.000  0.000  0.000  0.000  0.000  0.000  0.000  0.000  0.000  0.000  0.000  0.000  0.000  0.000  0.001
   38  0.000  0.000  0.000  0.000  0.000  0.000  0.000  0.000  0.000  0.000  0.000  0.000  0.000  0.000  0.000  0.000  0.001
   39  0.000  0.000  0.000  0.000  0.000  0.000  0.000  0.000  0.000  0.000  0.000  0.000  0.000  0.000  0.000  0.000  0.001
   40  0.000  0.000  0.000  0.000  0.000  0.000  0.000  0.000  0.000  0.000  0.000  0.000  0.000  0.000  0.000  0.000  0.001
tot    0.000  0.568  0.075  0.189  0.002  0.000  0.000  0.000  0.002  0.002  0.000  0.001  0.000  0.000  0.000  0.001  0.842
```

The filled states of r²SCAN, per eV and atom, summed from VASP's projections with a Gaussian of standard deviation 0.15 eV, and the two spectra in barns per eV and atom, are below. Rows with next to no filled states are left out.

| Binding energy (eV) | F s | F p | Hf s | Hf p | Hf d | Hf f | At 1.5 keV | At 6 keV |
| --- | --- | --- | --- | --- | --- | --- | --- | --- |
| -0.4 | 0.000 | 0.001 | 0.000 | 0.000 | 0.000 | 0.000 | 3 | 0.0237 |
| -0.2 | 0.000 | 0.027 | 0.000 | 0.000 | 0.000 | 0.000 | 11.5 | 0.0918 |
| 0.0 | 0.000 | 0.160 | 0.000 | 0.000 | 0.001 | 0.001 | 28.2 | 0.227 |
| 0.2 | 0.000 | 0.313 | 0.000 | 0.001 | 0.002 | 0.001 | 50.5 | 0.419 |
| 0.4 | 0.000 | 0.410 | 0.000 | 0.001 | 0.002 | 0.002 | 80.7 | 0.713 |
| 0.6 | 0.001 | 0.717 | 0.000 | 0.003 | 0.005 | 0.003 | 125 | 1.2 |
| 0.8 | 0.001 | 1.083 | 0.000 | 0.005 | 0.012 | 0.006 | 175 | 1.8 |
| 1.0 | 0.002 | 1.268 | 0.001 | 0.006 | 0.017 | 0.010 | 209 | 2.25 |
| 1.2 | 0.002 | 1.284 | 0.001 | 0.006 | 0.018 | 0.013 | 217 | 2.44 |
| 1.4 | 0.002 | 1.141 | 0.001 | 0.006 | 0.019 | 0.013 | 203 | 2.4 |
| 1.6 | 0.003 | 0.897 | 0.002 | 0.005 | 0.017 | 0.011 | 176 | 2.24 |
| 1.8 | 0.003 | 0.725 | 0.002 | 0.006 | 0.016 | 0.011 | 152 | 2.11 |
| 2.0 | 0.003 | 0.637 | 0.002 | 0.006 | 0.016 | 0.011 | 138 | 2.11 |
| 2.2 | 0.003 | 0.575 | 0.002 | 0.007 | 0.016 | 0.011 | 138 | 2.41 |
| 2.4 | 0.003 | 0.631 | 0.002 | 0.013 | 0.020 | 0.013 | 157 | 3.21 |
| 2.6 | 0.003 | 0.697 | 0.002 | 0.024 | 0.028 | 0.015 | 188 | 4.46 |
| 2.8 | 0.003 | 0.755 | 0.002 | 0.036 | 0.039 | 0.015 | 218 | 5.66 |
| 3.0 | 0.003 | 0.738 | 0.003 | 0.037 | 0.048 | 0.013 | 234 | 6.31 |
| 3.2 | 0.003 | 0.675 | 0.004 | 0.032 | 0.053 | 0.010 | 237 | 6.44 |
| 3.4 | 0.003 | 0.605 | 0.005 | 0.027 | 0.061 | 0.008 | 240 | 6.5 |
| 3.6 | 0.003 | 0.605 | 0.007 | 0.023 | 0.078 | 0.007 | 255 | 6.81 |
| 3.8 | 0.003 | 0.648 | 0.009 | 0.019 | 0.101 | 0.007 | 275 | 7.24 |
| 4.0 | 0.002 | 0.633 | 0.009 | 0.016 | 0.114 | 0.006 | 282 | 7.36 |
| 4.2 | 0.002 | 0.566 | 0.009 | 0.011 | 0.113 | 0.004 | 266 | 7 |
| 4.4 | 0.002 | 0.438 | 0.014 | 0.007 | 0.090 | 0.003 | 238 | 6.53 |
| 4.6 | 0.002 | 0.421 | 0.029 | 0.006 | 0.077 | 0.002 | 211 | 6.24 |
| 4.8 | 0.002 | 0.410 | 0.042 | 0.005 | 0.062 | 0.002 | 172 | 5.49 |
| 5.0 | 0.001 | 0.222 | 0.030 | 0.002 | 0.026 | 0.001 | 110 | 3.71 |
| 5.2 | 0.000 | 0.051 | 0.008 | 0.000 | 0.005 | 0.000 | 48.3 | 1.71 |
| 5.4 | 0.000 | 0.004 | 0.001 | 0.000 | 0.000 | 0.000 | 13.8 | 0.505 |
| 20.8 | 0.002 | 0.000 | 0.000 | 0.000 | 0.000 | 0.000 | 111 | 2.68 |
| 21.0 | 0.073 | 0.000 | 0.000 | 0.006 | 0.001 | 0.000 | 472 | 11.4 |
| 21.2 | 0.677 | 0.000 | 0.000 | 0.048 | 0.007 | 0.004 | 1170 | 27.8 |
| 21.4 | 1.446 | 0.001 | 0.000 | 0.087 | 0.019 | 0.010 | 1760 | 41.7 |
| 21.6 | 1.150 | 0.001 | 0.001 | 0.052 | 0.020 | 0.008 | 1840 | 43.1 |
| 21.8 | 0.981 | 0.001 | 0.004 | 0.036 | 0.020 | 0.007 | 1580 | 36.6 |
| 22.0 | 0.785 | 0.001 | 0.005 | 0.025 | 0.017 | 0.004 | 1240 | 28.4 |
| 22.2 | 0.481 | 0.001 | 0.007 | 0.014 | 0.009 | 0.002 | 891 | 20.5 |
| 22.4 | 0.366 | 0.001 | 0.008 | 0.008 | 0.005 | 0.001 | 632 | 14.5 |
| 22.6 | 0.295 | 0.001 | 0.008 | 0.005 | 0.004 | 0.000 | 435 | 9.98 |
| 22.8 | 0.129 | 0.000 | 0.004 | 0.002 | 0.001 | 0.000 | 246 | 5.65 |
| 23.0 | 0.028 | 0.000 | 0.001 | 0.000 | 0.000 | 0.000 | 99.8 | 2.29 |
| 23.2 | 0.002 | 0.000 | 0.000 | 0.000 | 0.000 | 0.000 | 27.1 | 0.621 |
| 29.0 | 0.000 | 0.000 | 0.000 | 0.001 | 0.000 | 0.000 | 158 | 10.3 |
| 29.2 | 0.001 | 0.000 | 0.000 | 0.060 | 0.000 | 0.000 | 745 | 48.3 |
| 29.4 | 0.009 | 0.005 | 0.000 | 0.669 | 0.000 | 0.000 | 2060 | 133 |
| 29.6 | 0.043 | 0.011 | 0.000 | 1.866 | 0.000 | 0.000 | 3430 | 222 |
| 29.8 | 0.074 | 0.008 | 0.000 | 1.909 | 0.000 | 0.000 | 3560 | 229 |
| 30.0 | 0.043 | 0.003 | 0.000 | 0.858 | 0.000 | 0.000 | 2320 | 149 |
| 30.2 | 0.007 | 0.000 | 0.000 | 0.124 | 0.000 | 0.000 | 941 | 60.3 |
| 30.4 | 0.000 | 0.000 | 0.000 | 0.004 | 0.000 | 0.000 | 232 | 14.8 |

The peaks at 1.5 keV are below. A peak's place in LAK is the energy that has the same share of the electrons above it.

| Phase | Binding energy (eV) | In LAK (eV) | Height (b/eV per atom) | Made of |
| --- | --- | --- | --- | --- |
| HfF4 | 1.2 ± <0.1 | 1.2 | 217 | F p 82%, Hf d 12% |
| HfF4 | 4.0 ± <0.1 | 4.0 | 282 | Hf d 55%, F p 32% |
| HfF4 | 21.5 ± 0.6 | 22.1 | 1870 | F s 94% |
| HfF4 | 29.7 ± <0.1 | 29.7 | 3710 | Hf p 98% |

Each is the whole time from the start to the converged result. Like runs can differ several times over from one machine to another.

```
```

## X-ray absorption at the K edges of TbPrHf2F14, polymorph S42

At a K edge an X-ray lifts a 1s electron into the empty states that have p character at the same atom. The edge's place follows the atom's charge, and its shape the neighbours' arrangement, so it is a fingerprint of the site that needs no long-range order. An electron-loss spectrum at small angles has the same shape.

The hole pulls those states down, so it is put in. For each absorbing site a supercell is converged in r²SCAN at a cutoff of 450 eV, with the atoms held and one electron taken from that atom's 1s shell. With that density held, many more bands are found on a mesh at least as fine, and VASP sums the dipole transitions into the imaginary permittivity ε₂. It prints that multiplied by the factor CH_AMPLIFICATION, and the cross-section is σ = ωε₂V/c, with V the supercell's volume.

A transition's energy is the cost of making the hole, plus the empty level's own energy, which in a metal is counted from the Fermi level. That holds a constant of the absorber's PAW file, so only differences between crystals have meaning. The absorbing atom can have a fuller PAW file than the others, with its hole or without, so one supercell's energy and count of electrons can differ from one absorbing element to the next. The holes are made on sites that are picked to differ in the ground state's core levels and in neighbours, and each stands for the sites that are most like it in both. Quadrupole transitions, spin–orbit coupling, vibrations, multiplets and the hole's lifetime are left out.

Polymorph S42 has the space group C2 and 36 atoms in its cell. The 4f shell of Pr and Tb is frozen in the core, without spin.

They made up the lowest mixture of competing phases at 0 K in the learned potential of the structure search. DFT may favour another mixture, so a sample that split could hold other phases, with other spectra.

### TbPrHf2F14, polymorph S42

Within 0.02 Å its space group is C2, and its cell of 36 atoms has these vectors in Å, which fix x, y and z: a₁ = (0.0000, -4.6985, 0.0000); a₂ = (-9.9644, 2.3492, -0.0451); a₃ = (-1.7189, 2.3492, -9.8508). Each atom's number in VASP's tables for this cell (a supercell has its own), its site and its fractional coordinates are:

(This output is printed above, under “Field gradients at the nuclei of TbPrHf2F14, polymorph S42”.)

(This table is printed above, under “Field gradients at the nuclei of TbPrHf2F14, polymorph S42”.)

Its holes are made in a supercell of 72 atoms, in which a hole's images lie at least 9.4 Å away. The electron leaves the cell, whose charge a uniform background cancels.

With this electronic permittivity, from r²SCAN for independent particles, the images' energy is 0.829 eV.

```
  frequency dependent      REAL DIELECTRIC FUNCTION (independent particle, no local field effects) density-density
     E(ev)        X           Y           Z
  ------------------------------------------------
    0.000000    2.569111    2.505224    2.563480
```

Only the diagonal is shown and used.

A hole in F1's 1s shell, on a 2×2×2 mesh. The settings with the hole are below, and then the last cycles without it and with it.

(This output is printed above, under “Core-level photoemission of TbPrHf2F14, polymorph S42”.)

The transitions use 840 bands on a 3×3×3 mesh, and are amplified 20000 times. These are VASP's rows round the strongest, with the energy in eV on its own scale and ε₂ along xx, yy and zz, cut of the off-diagonal columns, which aren't used:

```
    669.839512020241      0.350969688847      0.762329963872      0.495602924728
    669.863355728736      0.374856900521      0.682346684934      0.546029772572
    669.887199437232      0.353747529622      0.708537170695      0.572861159581
    669.911043145727      0.325775043860      0.952402544982      0.630544683563
    669.934886854222      0.356769573458      1.536524404551      0.769466450245
    669.958730562718      0.467472680838      2.308203922801      1.017272000583
    669.982574271213      0.572568421335      2.733935447267      1.322122782945
    670.006417979709      0.543601200477      2.421054749267      1.445943996678
    670.030261688204      0.369626996467      1.592477867174      1.179738520424
    670.054105396700      0.175593112772      0.785942494196      0.687104385555
    670.077949105195      0.065860131246      0.330985770278      0.332145937508
    670.101792813690      0.045385859406      0.240368617651      0.281231728241
    670.125636522186      0.070988723068      0.350966914076      0.426525440649
```

In the strongest row the mean of xx, yy and zz is 1.54, so before any further broadening σ = 670.0 eV × (1.54/20000) × 922 Å³/(ħc = 1973.3 eV Å) = 2.41 Mb, as 1 Å² is 100 Mb. The table's scale differs from the bands' by a constant, and on theirs that row is at 6.60 eV.

With the PAW file's arbitrary constant, the hole changes the energy by (-1261.755) − (-1084.342) = -177.412 eV, and the lowest empty level is at 4.683 eV. So on the scale with that constant, which isn't the photon's energy, the transitions begin at -172.730 eV. This site stands for F1, F3, F8, F13.

A hole in F2's 1s shell, on a 2×2×2 mesh. The settings with the hole are below, and then the last cycles without it and with it.

(This output is printed above, under “Core-level photoemission of TbPrHf2F14, polymorph S42”.)

The transitions use 840 bands on a 3×3×3 mesh, and are amplified 20000 times. These are VASP's rows round the strongest, with the energy in eV on its own scale and ε₂ along xx, yy and zz, cut of the off-diagonal columns, which aren't used:

```
    670.126464896694      0.502805274979      0.349594498527      0.231845868274
    670.150285559964      0.641872612553      0.657166023873      0.205548018485
    670.174106223234      0.697563628943      1.165161946135      0.210259384687
    670.197926886504      0.604837126515      2.184630284962      0.207748916731
    670.221747549774      0.506228194826      3.911953509246      0.219521142735
    670.245568213045      0.453690493918      5.560141516772      0.226767486498
    670.269388876315      0.356726653882      5.806239877752      0.182683332559
    670.293209539585      0.205559064315      4.392484516660      0.106016634915
    670.317030202855      0.084743538637      2.440186636687      0.062369827915
    670.340850866125      0.034170795767      1.167629432164      0.088105881147
    670.364671529396      0.030938087756      0.829180545837      0.163253778403
    670.388492192666      0.041987988433      0.876501233166      0.217262014659
    670.412312855936      0.052096211367      0.782460978273      0.195791858200
```

In the strongest row the mean of xx, yy and zz is 2.12, so before any further broadening σ = 670.3 eV × (2.12/20000) × 922 Å³/(ħc = 1973.3 eV Å) = 3.31 Mb, as 1 Å² is 100 Mb. The table's scale differs from the bands' by a constant, and on theirs that row is at 6.89 eV.

With the PAW file's arbitrary constant, the hole changes the energy by (-1261.363) − (-1084.337) = -177.026 eV, and the lowest empty level is at 4.633 eV. So on the scale with that constant, which isn't the photon's energy, the transitions begin at -172.393 eV. This site stands for F2.

A hole in F6's 1s shell, on a 2×2×2 mesh. The settings with the hole are below, and then the last cycles without it and with it.

(This output is printed above, under “Core-level photoemission of TbPrHf2F14, polymorph S42”.)

The transitions use 840 bands on a 3×3×3 mesh, and are amplified 20000 times. These are VASP's rows round the strongest, with the energy in eV on its own scale and ε₂ along xx, yy and zz, cut of the off-diagonal columns, which aren't used:

```
    667.837001281865      0.000050318104      0.000136449270      0.000203173566
    667.860646015097      0.000701295425      0.001901826974      0.002831775931
    667.884290748330      0.006251059716      0.016953063687      0.025242237598
    667.907935481562      0.035635618666      0.096650685699      0.143905117695
    667.931580214795      0.129925714086      0.352406100978      0.524694152320
    667.955224948027      0.302962059270      0.821799427701      1.223545160774
    667.978869681260      0.451820457369      1.225672426907      1.824819027756
    668.002514414492      0.430953357817      1.169153177993      1.740635595382
    668.026159147725      0.262895780250      0.713278445556      1.061906912862
    668.049803880957      0.102571849306      0.278317017762      0.414340939392
    668.073448614190      0.025595655233      0.069456949152      0.103400908200
    668.097093347422      0.004085075603      0.011086366686      0.016503964426
    668.120738080655      0.000416996127      0.001131781767      0.001684813920
```

In the strongest row the mean of xx, yy and zz is 1.17, so before any further broadening σ = 668.0 eV × (1.17/20000) × 922 Å³/(ħc = 1973.3 eV Å) = 1.82 Mb, as 1 Å² is 100 Mb. The table's scale differs from the bands' by a constant, and on theirs that row is at 4.60 eV.

With the PAW file's arbitrary constant, the hole changes the energy by (-1261.980) − (-1084.342) = -177.638 eV, and the lowest empty level is at 4.604 eV. So on the scale with that constant, which isn't the photon's energy, the transitions begin at -173.034 eV. This site stands for F6.

A hole in F9's 1s shell, on a 2×2×2 mesh. The settings with the hole are below, and then the last cycles without it and with it.

(This output is printed above, under “Core-level photoemission of TbPrHf2F14, polymorph S42”.)

The transitions use 840 bands on a 3×3×3 mesh, and are amplified 20000 times. These are VASP's rows round the strongest, with the energy in eV on its own scale and ε₂ along xx, yy and zz, cut of the off-diagonal columns, which aren't used:

```
    670.367107649289      0.349062735183      0.434606202839      0.869453190946
    670.390952344464      0.291788822599      0.513955799897      0.876758761213
    670.414797039640      0.435390891391      0.594441260847      1.333704033521
    670.438641734816      0.786632757806      0.744299903364      2.455459332828
    670.462486429992      1.288172660752      1.038704740062      4.106125498421
    670.486331125168      1.692197232427      1.369496915392      5.440203519231
    670.510175820343      1.751397308291      1.513284294420      5.577678498032
    670.534020515519      1.478364533890      1.398428650117      4.564804693171
    670.557865210695      1.065319067795      1.124486858170      3.156527508272
    670.581709905871      0.681358084961      0.811164102244      1.935668055234
    670.605554601047      0.431832745232      0.563918793342      1.086242205182
    670.629399296222      0.346681260880      0.446560140989      0.607733703400
    670.653243991398      0.349023252722      0.408674927778      0.389368512560
```

In the strongest row the mean of xx, yy and zz is 2.95, so before any further broadening σ = 670.5 eV × (2.95/20000) × 922 Å³/(ħc = 1973.3 eV Å) = 4.62 Mb, as 1 Å² is 100 Mb. The table's scale differs from the bands' by a constant, and on theirs that row is at 7.13 eV.

With the PAW file's arbitrary constant, the hole changes the energy by (-1262.135) − (-1084.339) = -177.796 eV, and the lowest empty level is at 4.699 eV. So on the scale with that constant, which isn't the photon's energy, the transitions begin at -173.097 eV. This site stands for F9.

A hole in F12's 1s shell, on a 2×2×2 mesh. The settings with the hole are below, and then the last cycles without it and with it.

(This output is printed above, under “Core-level photoemission of TbPrHf2F14, polymorph S42”.)

The transitions use 840 bands on a 3×3×3 mesh, and are amplified 20000 times. These are VASP's rows round the strongest, with the energy in eV on its own scale and ε₂ along xx, yy and zz, cut of the off-diagonal columns, which aren't used:

```
    670.008985271313      0.108799481417      0.437836402546      0.194458337569
    670.032798690140      0.082048986435      0.775538452233      0.234641599127
    670.056612108968      0.079969132000      0.976967931397      0.315621211164
    670.080425527795      0.068035697215      0.959014297849      0.567469202872
    670.104238946623      0.052546834228      1.082539430546      1.403898440516
    670.128052365450      0.053782694859      1.669329098540      2.992978531820
    670.151865784278      0.065368454962      2.306920607869      4.407903747480
    670.175679203105      0.062434696600      2.224714825524      4.282355445398
    670.199492621933      0.040239298140      1.413550094780      2.718053428588
    670.223306040761      0.017534154425      0.584710319306      1.122886347541
    670.247119459588      0.009375659671      0.157474694919      0.302098956142
    670.270932878416      0.026140851715      0.032215075122      0.058161483183
    670.294746297243      0.100557878413      0.026860846085      0.028252587763
```

In the strongest row the mean of xx, yy and zz is 2.26, so before any further broadening σ = 670.2 eV × (2.26/20000) × 922 Å³/(ħc = 1973.3 eV Å) = 3.54 Mb, as 1 Å² is 100 Mb. The table's scale differs from the bands' by a constant, and on theirs that row is at 6.77 eV.

With the PAW file's arbitrary constant, the hole changes the energy by (-1261.665) − (-1084.332) = -177.333 eV, and the lowest empty level is at 4.872 eV. So on the scale with that constant, which isn't the photon's energy, the transitions begin at -172.462 eV. This site stands for F5, F12.

A hole in F14's 1s shell, on a 2×2×2 mesh. The settings with the hole are below, and then the last cycles without it and with it.

(This output is printed above, under “Core-level photoemission of TbPrHf2F14, polymorph S42”.)

The transitions use 840 bands on a 3×3×3 mesh, and are amplified 20000 times. These are VASP's rows round the strongest, with the energy in eV on its own scale and ε₂ along xx, yy and zz, cut of the off-diagonal columns, which aren't used:

```
    667.816466352000      0.001258133704      0.002490560470      0.000462595072
    667.840151692150      0.012904780675      0.025545080746      0.004744904149
    667.863837032300      0.084510082604      0.167282947755      0.031073336930
    667.887522372450      0.353346055905      0.699407081312      0.129921823719
    667.911207712600      0.943247251223      1.866990427658      0.346824556715
    667.934893052750      1.607623056064      3.181908376473      0.591113508915
    667.958578392900      1.749353304806      3.462326469323      0.643230148904
    667.982263733050      1.215491215911      2.405634935443      0.446930185832
    668.005949073200      0.541069714204      1.070843689790      0.198903609093
    668.029634413350      0.170137911482      0.336882355466      0.062140269386
    668.053319753500      0.125805027976      0.249959361239      0.043896953275
    668.077005093651      0.355623248879      0.707370981672      0.122277667710
    668.100690433801      0.807827582328      1.606998963773      0.277574062620
```

In the strongest row the mean of xx, yy and zz is 1.95, so before any further broadening σ = 668.0 eV × (1.95/20000) × 922 Å³/(ħc = 1973.3 eV Å) = 3.04 Mb, as 1 Å² is 100 Mb. The table's scale differs from the bands' by a constant, and on theirs that row is at 4.58 eV.

With the PAW file's arbitrary constant, the hole changes the energy by (-1261.484) − (-1084.339) = -177.145 eV, and the lowest empty level is at 4.567 eV. So on the scale with that constant, which isn't the photon's energy, the transitions begin at -172.578 eV. This site stands for F4, F7, F10, F11, F14.

### HfF4, a competing phase

Within 0.02 Å its space group is P42/m, and its cell of 40 atoms has these vectors in Å, which fix x, y and z: a₁ = (0.0000, 0.0000, 7.6378); a₂ = (7.8188, 0.0000, 0.0000); a₃ = (0.0000, 7.8188, 0.0000). Each atom's number in VASP's tables for this cell (a supercell has its own), its site and its fractional coordinates are:

(This output is printed above, under “Field gradients at the nuclei of TbPrHf2F14, polymorph S42”.)

(This table is printed above, under “Field gradients at the nuclei of TbPrHf2F14, polymorph S42”.)

Its holes are made in a supercell of 80 atoms, in which a hole's images lie at least 10.9 Å away. The electron leaves the cell, whose charge a uniform background cancels.

With this electronic permittivity, from r²SCAN for independent particles, the images' energy is 0.815 eV.

(This output is printed above, under “Core-level photoemission of TbPrHf2F14, polymorph S42”.)

A hole in F1's 1s shell, on a 2×2×2 mesh. The settings with the hole are below, and then the last cycles without it and with it.

(This output is printed above, under “Core-level photoemission of TbPrHf2F14, polymorph S42”.)

The transitions use 840 bands on a 3×3×3 mesh, and are amplified 20000 times. These are VASP's rows round the strongest, with the energy in eV on its own scale and ε₂ along xx, yy and zz, cut of the off-diagonal columns, which aren't used:

```
    669.486927772784      0.067239033025      0.425230127636      0.999851474850
    669.510296243038      0.102006021138      0.525496511443      1.532026097536
    669.533664713293      0.140538639121      0.601515128212      2.329241854755
    669.557033183547      0.198891911904      0.680525716956      4.087463624212
    669.580401653802      0.286246913290      0.743767921529      7.167155431633
    669.603770124056      0.381678828452      0.739223159526     10.156828888104
    669.627138594311      0.455227537166      0.678611700892     10.587781466191
    669.650507064566      0.498144478189      0.637104737864      7.984815119680
    669.673875534820      0.531634599138      0.649822113969      4.520023493370
    669.697244005075      0.594258137563      0.685458338991      2.231620761171
    669.720612475329      0.686889107436      0.690027349498      1.367531704757
    669.743980945584      0.748521169894      0.622782080419      1.232822477554
    669.767349415838      0.723005627714      0.487976608111      1.237522191256
```

In the strongest row the mean of xx, yy and zz is 3.91, so before any further broadening σ = 669.6 eV × (3.91/20000) × 934 Å³/(ħc = 1973.3 eV Å) = 6.19 Mb, as 1 Å² is 100 Mb. The table's scale differs from the bands' by a constant, and on theirs that row is at 6.24 eV.

With the PAW file's arbitrary constant, the hole changes the energy by (-1428.347) − (-1250.952) = -177.395 eV, and the lowest empty level is at 4.723 eV. So on the scale with that constant, which isn't the photon's energy, the transitions begin at -172.672 eV. This site stands for F1, F3, F4.

A hole in F2's 1s shell, on a 2×2×2 mesh. The settings with the hole are below, and then the last cycles without it and with it.

(This output is printed above, under “Core-level photoemission of TbPrHf2F14, polymorph S42”.)

The transitions use 840 bands on a 3×3×3 mesh, and are amplified 20000 times. These are VASP's rows round the strongest, with the energy in eV on its own scale and ε₂ along xx, yy and zz, cut of the off-diagonal columns, which aren't used:

```
    669.674953364894      0.367833652998      2.573010907842      0.092229396020
    669.698359837141      0.296699907253      2.291937325377      0.084652098579
    669.721766309388      0.228648306166      2.162935417855      0.082123653890
    669.745172781634      0.203619916122      2.611836631253      0.093905802882
    669.768579253881      0.223406710005      3.790515921156      0.128849870814
    669.791985726127      0.266109686594      5.122669920163      0.177106101972
    669.815392198374      0.322728191387      5.584131918230      0.206563480782
    669.838798670621      0.398338627103      4.880459648475      0.200210395839
    669.862205142867      0.474357202600      3.753430572772      0.176867978259
    669.885611615114      0.508976675245      2.939889993291      0.158900243656
    669.909018087361      0.483811755742      2.483675898113      0.145049640378
    669.932424559607      0.426799934734      2.034303093027      0.123971288560
    669.955831031854      0.419381798196      1.461993923152      0.099645320431
```

In the strongest row the mean of xx, yy and zz is 2.04, so before any further broadening σ = 669.8 eV × (2.04/20000) × 934 Å³/(ħc = 1973.3 eV Å) = 3.23 Mb, as 1 Å² is 100 Mb. The table's scale differs from the bands' by a constant, and on theirs that row is at 6.43 eV.

With the PAW file's arbitrary constant, the hole changes the energy by (-1428.125) − (-1250.942) = -177.183 eV, and the lowest empty level is at 4.471 eV. So on the scale with that constant, which isn't the photon's energy, the transitions begin at -172.712 eV. This site stands for F2.

A hole in F6's 1s shell, on a 2×2×2 mesh. The settings with the hole are below, and then the last cycles without it and with it.

(This output is printed above, under “Core-level photoemission of TbPrHf2F14, polymorph S42”.)

The transitions use 840 bands on a 3×3×3 mesh, and are amplified 20000 times. These are VASP's rows round the strongest, with the energy in eV on its own scale and ε₂ along xx, yy and zz, cut of the off-diagonal columns, which aren't used:

```
    667.858600646470      0.001233908399      0.000051227774      0.079450148392
    667.882072284078      0.011301055909      0.000419100818      0.050273307051
    667.905543921686      0.099271004030      0.003651442126      0.020497397081
    667.929015559293      0.574972211194      0.021143370513      0.005389979651
    667.952487196901      2.147783485159      0.078988796119      0.000933331802
    667.975958834509      5.169306030766      0.190137510581      0.000152070168
    667.999430472117      8.016391605364      0.294904683769      0.000087784891
    668.022902109725      8.010476031472      0.294737148758      0.000080056358
    668.046373747332      5.158227659101      0.189826898298      0.000050669970
    668.069845384940      2.140606720589      0.078791971882      0.000020721850
    668.093317022548      0.572532447378      0.021078534436      0.000005456869
    668.116788660156      0.098701534690      0.003634687053      0.000000925192
    668.140260297764      0.010968391912      0.000404014217      0.000000100994
```

In the strongest row the mean of xx, yy and zz is 2.77, so before any further broadening σ = 668.0 eV × (2.77/20000) × 934 Å³/(ħc = 1973.3 eV Å) = 4.38 Mb, as 1 Å² is 100 Mb. The table's scale differs from the bands' by a constant, and on theirs that row is at 4.62 eV.

With the PAW file's arbitrary constant, the hole changes the energy by (-1427.708) − (-1250.940) = -176.769 eV, and the lowest empty level is at 4.459 eV. So on the scale with that constant, which isn't the photon's energy, the transitions begin at -172.309 eV. This site stands for F5, F6.

### The spectra

Each is the mean over directions and sites, broadened by a Gaussian of 0.7 eV and a Lorentzian of 0.4 eV. Energies are counted from where the reference's curve first reaches half its greatest height. Two crystals' maxima need not be the same features. So the reference's whole curve is moved, in steps of 0.01 eV up to 4 either way, and scaled, until it fits the other best by least squares, leaving out the last 4 eV. The misfit is the root mean square of what is left, as a share of the curve's own, and the shift is given only where that is under 15%. Transitions are kept up to 20 eV above the lowest empty level, or until bands run out, so an edge with weak low states ends soon after its main peak. A charged cell's images would raise a tightly bound final state by their energy and lower a free one by as much, so they aren't corrected for. The error bar is the largest of the difference between two crystals' image energies, the fit's own uncertainty, taken as half the range of shifts whose misfit is within a tenth of the best, and the spectra's step of 0.05 eV. Pr's edge in TbPrHf2F14 wasn't calculated. Tb's edge in TbPrHf2F14 wasn't calculated. Hf's edge in TbPrHf2F14 wasn't calculated. In S42 these sites' edges stand in for their element's other sites: F1, F2, F6, F9, F12 and F14 (of 14 sites).

#### F

The curves' zero, the half height of HfF4's, lies at -171.77 eV on the scale with the file's constant. The cross-sections are in Mb per atom.

| Energy (eV) | TbPrHf2F14 (S42) | HfF4 |
| --- | --- | --- |
| -4.35 | 0.00419 | 0.00421 |
| -4.10 | 0.00503 | 0.00496 |
| -3.85 | 0.00591 | 0.00574 |
| -3.60 | 0.00699 | 0.00673 |
| -3.35 | 0.0083 | 0.00793 |
| -3.10 | 0.01 | 0.0094 |
| -2.85 | 0.0123 | 0.0113 |
| -2.60 | 0.0155 | 0.0138 |
| -2.35 | 0.0202 | 0.0173 |
| -2.10 | 0.0285 | 0.0228 |
| -1.85 | 0.045 | 0.0328 |
| -1.60 | 0.0789 | 0.0539 |
| -1.35 | 0.141 | 0.0962 |
| -1.10 | 0.229 | 0.159 |
| -0.85 | 0.3 | 0.224 |
| -0.60 | 0.309 | 0.276 |
| -0.35 | 0.278 | 0.319 |
| -0.10 | 0.279 | 0.364 |
| +0.15 | 0.343 | 0.461 |
| +0.40 | 0.447 | 0.626 |
| +0.65 | 0.552 | 0.755 |
| +0.90 | 0.626 | 0.746 |
| +1.15 | 0.651 | 0.629 |
| +1.40 | 0.626 | 0.508 |
| +1.65 | 0.562 | 0.431 |
| +1.90 | 0.487 | 0.386 |
| +2.15 | 0.438 | 0.36 |
| +2.40 | 0.425 | 0.346 |
| +2.65 | 0.435 | 0.328 |
| +2.90 | 0.44 | 0.306 |
| +3.15 | 0.419 | 0.285 |
| +3.40 | 0.376 | 0.266 |
| +3.65 | 0.334 | 0.249 |
| +3.90 | 0.308 | 0.237 |
| +4.15 | 0.294 | 0.235 |
| +4.40 | 0.285 | 0.237 |
| +4.65 | 0.278 | 0.239 |
| +4.90 | 0.277 | 0.248 |
| +5.15 | 0.286 | 0.271 |
| +5.40 | 0.304 | 0.304 |
| +5.65 | 0.331 | 0.336 |
| +5.90 | 0.358 | 0.359 |
| +6.15 | 0.377 | 0.377 |
| +6.40 | 0.39 | 0.399 |
| +6.65 | 0.402 | 0.43 |
| +6.90 | 0.419 | 0.468 |
| +7.15 | 0.438 | 0.503 |
| +7.40 | 0.442 | 0.527 |
| +7.65 | 0.426 | 0.529 |
| +7.90 | 0.407 | 0.509 |
| +8.15 | 0.395 | 0.481 |
| +8.40 | 0.392 | 0.46 |
| +8.65 | 0.39 | 0.444 |
| +8.90 | 0.387 | 0.426 |
| +9.15 | 0.385 | 0.407 |
| +9.40 | 0.386 | 0.39 |
| +9.65 | 0.392 | 0.376 |
| +9.90 | 0.396 | 0.367 |
| +10.15 | 0.393 | 0.364 |
| +10.40 | 0.382 | 0.368 |
| +10.65 | 0.369 | 0.379 |
| +10.90 | 0.36 | 0.392 |
| +11.15 | 0.355 | 0.403 |
| +11.40 | 0.352 | 0.411 |
| +11.65 | 0.35 | 0.411 |
| +11.90 | 0.346 | 0.397 |
| +12.15 | 0.339 | 0.376 |
| +12.40 | 0.329 | 0.362 |
| +12.65 | 0.32 | 0.361 |
| +12.90 | 0.313 | 0.366 |
| +13.15 | 0.309 | 0.369 |
| +13.40 | 0.308 | 0.371 |
| +13.65 | 0.31 | 0.379 |
| +13.90 | 0.311 | 0.391 |
| +14.15 | 0.309 | 0.398 |
| +14.40 | 0.3 | 0.394 |
| +14.65 | 0.288 | 0.383 |
| +14.90 | 0.276 | 0.372 |
| +15.15 | 0.269 | 0.36 |
| +15.40 | 0.268 | 0.348 |
| +15.65 | 0.27 | 0.336 |
| +15.90 | 0.27 | 0.324 |
| +16.15 | 0.269 | 0.31 |
| +16.40 | 0.267 | 0.297 |
| +16.65 | 0.264 | 0.287 |
| +16.90 | 0.26 | 0.277 |
| +17.15 | 0.255 | 0.268 |
| +17.40 | 0.251 | 0.256 |
| +17.65 |  | 0.244 |
| +17.90 |  | 0.235 |
| +18.15 |  |  |
| +18.40 |  |  |
| +18.65 |  |  |
| +18.90 |  |  |
| +19.15 |  |  |

| Element | Phase | Reference | Up to five most prominent maxima, in eV (height in Mb) | Misfit to the reference (%) | Shift that aligns them (eV) |
| --- | --- | --- | --- | --- | --- |
| F | TbPrHf2F14 (S42) | HfF4 | -0.7 (0.313), +1.1 (0.651), +7.3 (0.443) | 16.3 | shapes differ |
| F | HfF4 | HfF4 | +0.8 (0.77), +7.5 (0.531), +11.5 (0.412), +14.2 (0.398) | the reference |  |

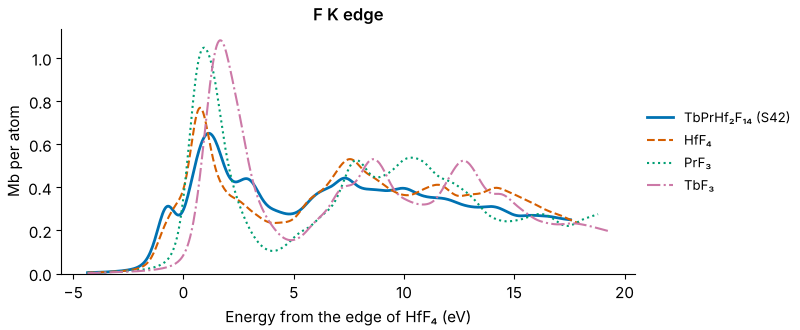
The K edges of a powder of TbPrHf2F14 (S42) and of its competing phases, with a whole core hole, in r²SCAN. Lines are broadened by a Gaussian of 0.7 eV and a Lorentzian of 0.4 eV. The hole's lifetime isn't included, and would blur a heavy element's edge much more.

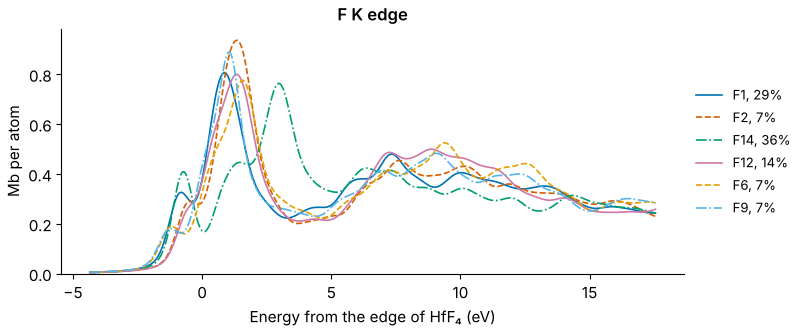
The K edges of single sites of TbPrHf2F14 (S42), each with the share of the element's atoms that it stands for.

Each is the whole time from the start to the converged result. Like runs can differ several times over from one machine to another.

```
```

## Surface energies, cleavage and equilibrium shape of TbPrHf₂F₁₄, polymorph S42

### Set-up

The slabs are cut from polymorph S42, as DFT relaxed it. Miller indices refer to the conventional C2 cell with a = 19.929, b = 4.698 and c = 12.812 Å, α = 90.0°, β = 129.8° and γ = 90.0°.

A face's energy γ is what it costs to make a unit of its area, found from a slab with two faces: γ = (E_slab − N e_crystal)/2A, where the slab has N atoms and A is the area of one side. It sets which faces a crystal shows, where it cleaves, and how much small particles or thin films pay for their surface.

The many faces and cuts are ranked first in PET-OMat, an open machine-learned potential trained on PBE and PBE+U, with the D3 dispersion correction added. The faces tried are the lattice's densest planes and those whose planes of atoms lie furthest apart. Each is cut between every two planes of atoms, through a plane whose atoms can be shared between the two sides, and along the path that breaks the weakest bonds, which needn't be flat. Every slab has the crystal's own composition. The lowest cuts are relaxed with their middle held, first in their own symmetry and then after a random shake of 0.1 Å.

### The ranking in PET-OMat

| Face | Spacing of lattice planes (Å) | Widest empty space between planes of atoms (Å) | Faces of its kind, with their opposites |
| --- | --- | --- | --- |
| (001) | 9.84 | 0.74 | 2 |
| (2 0 −1) | 9.81 | 0.67 | 2 |
| (100) | 7.66 | 1.26 | 2 |
| (1 0 −1) | 6.41 | 1.10 | 2 |
| (201) | 4.75 | 0.40 | 2 |
| (4 0 −1) | 4.74 | 0.41 | 2 |
| (110) | 4.49 | 0.57 | 4 |
| (1 1 −1) | 4.41 | 0.53 | 4 |
| (2 0 −3) | 4.12 | 0.35 | 2 |
| (4 0 −3) | 4.11 | 0.34 | 2 |
| (101) | 3.29 | 0.88 | 2 |
| (111) | 3.82 | 0.84 | 4 |
| (3 1 −1) | 3.82 | 0.80 | 4 |

For the cuts that were relaxed the program returned the following, with energies in J/m². Each relaxation has at most 90 steps, and a shake is kept only if it gains over 0.02 J/m² and 4%. A result is rejected if an atom moves over 3 Å, atoms come too close, the slab swells by 2.4 Å or its surface energy falls below −0.03 J/m², which may also drop a real reconstruction. Broken bonds are counted for one surface cell, whose area is given. A bond's cutoff is put in the widest gap among that pair's distances in the crystal, between 1.15 and 1.4 times the shortest, which gives 2.56 Å for Hf–F, 3.05 Å for Pr–F and 2.97 Å for Tb–F.

| Face | Atoms | Area (Å²) | Like sides | Broken bonds | Largest move (Å) | As cut | Relaxed | Shaken |
| --- | --- | --- | --- | --- | --- | --- | --- | --- |
| (100) | 72 | 60.2 | yes | 2 Tb–F, 2 Pr–F | 0.20 | 0.689 | 0.555 | 0.555 |
| (1 0 −1) | 72 | 71.9 | yes | 4 Pr–F, 4 Hf–F, 4 Tb–F | 1.15 | 1.052 | 0.653 | 0.653 |
| (110) | 108 | 102.6 | no | 6 Tb–F, 2 Hf–F, 6 Pr–F | 1.62 | 1.477 | 0.669 | 0.669 |
| (1 0 −1) | 72 | 71.9 | yes | 8 Tb–F, 8 Pr–F | 2.88 | 1.840 | 0.687 | 0.686 |
| (3 1 −1) | 108 | 120.6 | no | 2 Hf–F, 7 Tb–F, 7 Pr–F | 1.20 | 1.463 | 0.754 | 0.754 |
| (110) | 108 | 102.6 | no | 8 Tb–F, 8 Pr–F | 1.78 | 1.692 | 0.755 | 0.754 |
| (1 1 −1) | 108 | 104.5 | no | 7 Pr–F, 3 Hf–F, 5 Tb–F | 2.23 | 1.543 | 0.759 | 0.759 |
| (1 1 −1) | 108 | 104.5 | no | 8 Pr–F, 8 Tb–F | 2.57 | 1.696 | 0.766 | 0.765 |
| (001) | 72 | 46.8 | no | 3 Hf–F, 2 Pr–F, 2 Tb–F | 1.93 | 1.426 | 0.829 | 0.829 |
| (2 0 −1) | 72 | 47.0 | no | 3 Hf–F, 5 Pr–F | 2.29 | 1.671 | 0.842 | 0.842 |
| (111) | 108 | 120.5 | no | 2 Hf–F, 7 Pr–F, 7 Tb–F | 1.24 | 1.442 | 0.843 | 0.843 |
| (100) | 72 | 60.2 | yes | 2 Hf–F, 2 Pr–F | 1.00 | 1.379 | 0.852 | 0.852 |
| (201) | 72 | 97.1 | yes | 6 Hf–F, 8 Pr–F | 2.67 | 2.346 | 0.858 | 0.858 |
| (100) | 72 | 60.2 | yes | 4 Tb–F, 4 Pr–F | 0.54 | 1.275 | 0.861 | 0.861 |
| (111) | 108 | 120.5 | no | 9 Pr–F, 9 Tb–F | 1.17 | 1.615 | 0.862 | 0.862 |
| (110) | 108 | 102.6 | no | 2 Hf–F, 7 Pr–F, 7 Tb–F | 1.49 | 1.582 | 0.862 (cut to 15 steps, as more were rejected) | rejected |
| (001) | 72 | 46.8 | no | 2 Tb–F, 3 Hf–F, 2 Pr–F | 2.11 | 1.474 | 0.870 | 0.870 |
| (3 1 −1) | 108 | 120.6 | no | 10 Pr–F, 8 Tb–F | 1.67 | 1.654 | 0.875 | 0.874 |
| (1 1 −1) | 108 | 104.5 | no | 6 Pr–F, 3 Hf–F, 5 Tb–F | 1.15 | 1.510 | 0.890 (cut to 15 steps, as more were rejected) | rejected |
| (101) | 108 | 140.0 | yes | 4 Tb–F, 12 Hf–F, 4 Pr–F | 1.94 | 2.213 | 0.897 | 0.897 |
| (111) | 108 | 120.5 | no | 9 Pr–F, 9 Tb–F | 2.18 | 1.855 | 0.939 | 0.897 |
| (3 1 −1) | 108 | 120.6 | no | 3 Hf–F, 7 Pr–F, 6 Tb–F | 2.92 | 1.772 | 0.903 (cut to 40 steps, as more were rejected) | rejected |
| (2 0 −1) | 72 | 47.0 | no | 3 Hf–F, 5 Tb–F | 2.11 | 1.733 | 0.914 | 0.914 |
| (001) | 144 | 93.6 | no | 6 Tb–F, 5 Hf–F, 4 Pr–F | 1.58 | 1.735 | 0.939 | 0.939 |
| (001) | 144 | 93.6 | no | 6 Pr–F, 5 Hf–F, 4 Tb–F | 1.90 | 1.701 | 0.950 | 0.950 |
| (111) | 108 | 120.5 | no | 6 Hf–F, 5 Tb–F, 6 Pr–F | 1.68 | 1.920 | 0.966 (cut to 15 steps, as more were rejected) | rejected |
| (1 0 −1) | 72 | 71.9 | yes | 4 Tb–F, 4 Pr–F | 0.59 | 1.468 | 0.966 | 0.966 |
| (4 0 −1) | 72 | 97.3 | yes | 8 Pr–F, 2 Tb–F | 2.42 | 1.471 | 0.969 | 0.969 |
| (2 0 −1) | 144 | 94.0 | no | 5 Hf–F, 11 Tb–F | 2.26 | 1.841 | 0.974 | 0.974 |
| (2 0 −1) | 144 | 94.0 | no | 7 Hf–F, 9 Pr–F | 2.01 | 1.891 | 0.993 | 0.991 |
| (001) | 72 | 46.8 | no | 5 Tb–F, 5 Pr–F | 2.86 | 2.527 | 1.012 (cut to 40 steps, as more were rejected) | rejected |
| (100) | 72 | 60.2 | no | 1 Hf–F, 1 Tb–F, 2 Pr–F | 1.97 | 1.335 | 1.015 | 1.015 |
| (4 0 −3) | 108 | 112.1 | yes | 6 Pr–F, 8 Hf–F, 4 Tb–F | 2.92 | 2.732 | 1.131 (cut to 40 steps, as more were rejected) | 1.018 |
| (1 0 −1) | 72 | 71.9 | no | 6 Tb–F, 3 Hf–F, 4 Pr–F | 1.99 | 1.516 | 1.044 | 1.044 |
| (001) | 72 | 46.8 | yes | 4 Pr–F, 2 Tb–F | 1.60 | 2.148 | 1.045 | 1.044 |
| (1 0 −1) | 72 | 71.9 | no | 6 Pr–F, 3 Hf–F, 4 Tb–F | 1.98 | 1.518 | 1.051 | 1.051 |
| (4 0 −1) | 72 | 97.3 | no | 3 Pr–F, 5 Hf–F, 4 Tb–F | 2.21 | 2.186 | 1.093 (cut to 40 steps, as more were rejected) | rejected |
| (4 0 −1) | 72 | 97.3 | no | 6 Pr–F, 7 Hf–F, 2 Tb–F | 2.84 | 2.423 | 1.210 (cut to 40 steps, as more were rejected) | 1.104 |
| (4 0 −1) | 72 | 97.3 | no | 6 Hf–F, 3 Pr–F, 6 Tb–F | 2.73 | 2.334 | 1.139 (cut to 40 steps, as more were rejected) | rejected |
| (101) | 108 | 140.0 | yes | 8 Hf–F, 6 Tb–F, 6 Pr–F | 1.55 | 2.163 | 1.171 (cut to 15 steps, as more were rejected) | rejected |
| (4 0 −3) | 108 | 112.1 | no | 5 Pr–F, 7 Hf–F, 7 Tb–F | 2.90 | 2.472 | 1.183 (cut to 40 steps, as more were rejected) | rejected |
| (4 0 −3) | 108 | 112.1 | yes | 10 Pr–F, 4 Tb–F | 2.38 | 1.830 | 1.214 (cut to 40 steps, as more were rejected) | rejected |
| (201) | 144 | 194.2 | no | 15 Pr–F, 5 Tb–F, 9 Hf–F | 1.69 | 2.163 | 1.215 (cut to 15 steps, as more were rejected) | rejected |
| (2 0 −1) | 72 | 47.0 | yes | 6 Pr–F | 1.01 | 2.105 | 1.226 (cut to 15 steps, as more were rejected) | rejected |
| (2 0 −3) | 108 | 111.9 | no | 4 Pr–F, 6 Hf–F, 8 Tb–F | 1.96 | 2.181 | 1.239 | 1.239 |
| (201) | 72 | 97.1 | no | 7 Pr–F, 7 Tb–F | 2.99 | 1.669 | 1.280 (cut to 40 steps, as more were rejected) | rejected |
| (201) | 72 | 97.1 | no | 7 Tb–F, 3 Pr–F, 4 Hf–F | 1.49 | 2.155 | 1.290 (cut to 15 steps, as more were rejected) | rejected |
| (2 0 −3) | 108 | 111.9 | no | 13 Tb–F, 13 Pr–F | 2.53 | 2.252 | 1.301 | 1.301 |
| (201) | 144 | 194.2 | no | 12 Tb–F, 9 Hf–F, 6 Pr–F | 2.45 | 2.165 | 1.311 (cut to 40 steps, as more were rejected) | rejected |
| (101) | 108 | 140.0 | no | 12 Tb–F, 12 Pr–F | 2.98 | 2.008 | 1.335 (cut to 40 steps, as more were rejected) | rejected |
| (2 0 −3) | 108 | 111.9 | yes | 12 Pr–F, 10 Tb–F | 1.94 | 2.443 | 1.358 (cut to 15 steps, as more were rejected) | rejected |
| (2 0 −3) | 108 | 111.9 | yes | 6 Tb–F, 2 Pr–F, 8 Hf–F | 1.92 | 2.609 | 1.402 (cut to 15 steps, as more were rejected) | rejected |
| (4 0 −3) | 108 | 112.1 | yes | 14 Pr–F, 8 Tb–F | 1.97 | 2.474 | 1.551 (cut to 15 steps, as more were rejected) | rejected |
| (4 0 −1) | 72 | 97.3 | yes | 6 Hf–F, 2 Tb–F, 6 Pr–F | 1.54 | 2.481 | 1.622 (cut to 15 steps, as more were rejected) | rejected |

A face's best cut is its lowest, though a tie within 5% goes to one with like sides, and then to the one with fewest atoms.

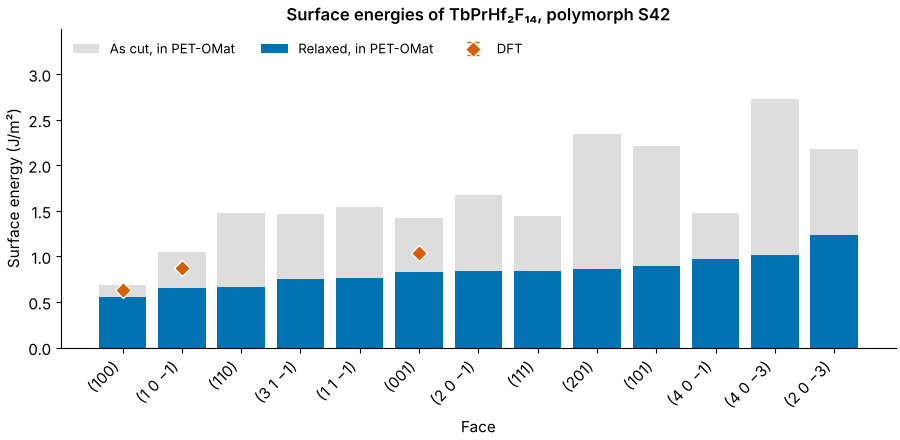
The energy of each face's best cut, before and after relaxing in PET-OMat, and in DFT for the faces that were run there, with their numerical errors where those are larger than the markers.

### The equilibrium shape

By Wulff's construction, the shape of least surface energy for its volume has each face at a distance from the centre in proportion to its γ. A face whose plane lies outside the others' doesn't appear. Where a slab's sides differ, both get their mean energy.

| Face | γ (J/m²) | Share of the area |
| --- | --- | --- |
| (100) | 0.555 | 31% |
| (1 0 −1) | 0.653 | 28% |
| (110) | 0.669 | 24% |
| (3 1 −1) | 0.754 | 8% |
| (1 1 −1) | 0.759 | 7% |
| (001) | 0.829 | 1% |
| (2 0 −1) | 0.842 | under 1% |
| (111) | 0.843 | 1% |
| (201) | 0.858 | none |
| (101) | 0.897 | none |
| (4 0 −1) | 0.969 | none |
| (4 0 −3) | 1.018 | none |
| (2 0 −3) | 1.239 | none |

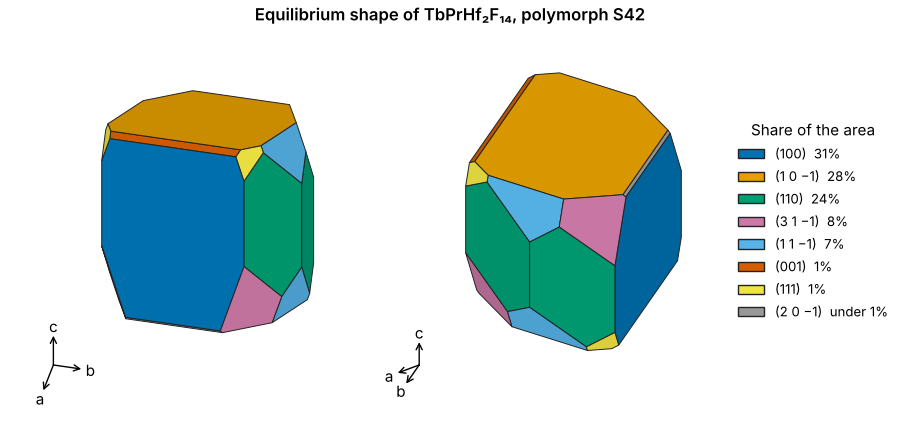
The equilibrium shape by Wulff's construction from PET-OMat's surface energies, seen from two directions. Faces that symmetry makes equal share a colour with their opposites, and the arrows are the cell's edges.

The mean over the area is Σ share × γ = 0.648 J/m², and the faces' spread about it is 12% of that. With the distances in units of γ, the shape has an area of 7.966 and a volume of 1.719, so its shape factor A/V^(2/3) is 5.55, against (36π)^(1/3) = 4.84 for a sphere. The crystal has 12.80 Å³ an atom, so a particle whose volume is that of a cube of side L has a surface energy per atom of 40.42 meV/Å² × 5.55 × 12.80 Å³/L, which is 57 meV for 5 nm, 14 meV for 20 nm and 3 meV for 100 nm.

### Slabs in DFT

The faces (100), (1 0 −1) and (001) are calculated in r²SCAN+rVV10, in VASP with a 600 eV cutoff. Each run starts from PET-OMat's slab. After each DFT point, the next geometry is the least of PET-OMat's energy with its slope corrected to DFT's forces, within 0.2 Å.

#### The (100) face

The slab has 72 atoms in 2 repeats of the crystal, and as cut is 15.3 Å thick between its outermost atoms, with 15.6 Å of vacuum. Its surface cell is 4.698 by 12.812 Å at 90.0°, with an area of 60.20 Å², and its k-mesh is 3×1×1. The cut breaks 2 Tb–F bonds and 2 Pr–F bonds in each surface cell. For speed the projectors are applied in real space, here and in the crystal's run. A symmetry turns one side into the other, so the slab has no dipole. The 28 atoms nearest the middle are held.

The crystal itself is calculated first, in a cell with the same surface vectors and a 3×1×2 mesh, so that errors of the mesh cancel. VASP printed:

```
  FREE ENERGIE OF THE ION-ELECTRON SYSTEM (eV)
  ---------------------------------------------------
  free  energy   TOTEN  =      -543.14960603 eV

  energy  without entropy=     -543.14960603  energy(sigma->0) =     -543.14960603

 POSITION                                       TOTAL-FORCE (eV/Angst)
 -----------------------------------------------------------------------------------
      4.40049     10.48592      0.72826         0.004978     -0.027086      0.015945
      2.35334     16.40783      5.15848        -0.007201      0.019362      0.016826
      1.48211      5.08556      2.90899        -0.010059     -0.005933      0.017574
      3.59063     14.05329      3.12911        -0.013024     -0.008836      0.005309
      3.59062     11.51553      2.98920        -0.013024      0.008836     -0.005309
      1.29945     15.15739      3.29334        -0.015378      0.009327      0.023332
      3.55661     12.89912      0.69716        -0.003708     -0.000469      0.002453
      5.97581     12.80788      4.43317         0.001071      0.009536      0.000414
      4.32781     17.61330      7.02551         0.001368     -0.007984     -0.030186
      6.67706     14.33405      6.74826         0.001368      0.007984      0.030186
      1.48856      6.41815      0.62995        -0.012810      0.023202      0.010386
      6.18706      6.33893      5.48836        -0.012810     -0.023202     -0.010386
      4.40049     15.08290      5.39005         0.004978      0.027086     -0.015945
      2.35334      9.16099      0.95983        -0.007201     -0.019362     -0.016826
      2.76901      2.68813      0.83181        -0.019607     -0.023723     -0.030016
      5.33168      8.83014      5.40414        -0.011114      0.000296     -0.016266
      1.29945     10.41143      2.82497        -0.015378     -0.009327     -0.023332
      3.71894      8.86854      3.40071         0.036024      0.008769      0.012471
      3.71894      3.88854      2.71760         0.036024     -0.008769     -0.012471
      1.48210      7.67152      3.20932        -0.010059      0.005933     -0.017574
      3.75393      6.21529      1.66961         0.020206      0.021781     -0.004521
      3.75392      6.54178      4.44870         0.020206     -0.021781      0.004521
      5.36131     11.18564      6.90772         0.008253     -0.002955     -0.000119
      3.01207      7.94998      6.86605         0.008253      0.002955      0.000119
      1.27732     12.76094      1.68514         0.001071     -0.009536     -0.000414
      3.55661     12.66970      5.42115        -0.003708      0.000469     -0.002453
      2.76902     10.06895      5.28650        -0.019607      0.023723      0.030016
      0.63319      3.92693      0.71417        -0.011114     -0.000296      0.016266
      4.85306      8.23362      1.37567         0.014487     -0.012932      0.017325
      4.85306      4.52345      4.74264         0.014487      0.012932     -0.017325
      4.81683      1.81409      1.37409         0.009734      0.024922      0.022800
      4.81683     10.94299      4.74422         0.009734     -0.024922     -0.022800
      2.54717     14.32937      4.82018        -0.003109      0.001070     -0.008002
      2.54717     11.23945      1.29813        -0.003109     -0.001070      0.008002
      2.47972      8.02758      4.91623        -0.000110     -0.025557     -0.033113
      2.47972      4.72949      1.20208        -0.000110      0.025557      0.033113
 -----------------------------------------------------------------------------------
    total drift:                               -0.061799      0.002721      0.016782
```

Its 36 atoms have −543.1496 eV, or −15.08749 eV each, and its largest force is 0.043 eV/Å. Those leftover forces are taken off the slab's, and the work that they do is added back to its energy, so that only the face moves the atoms.

The slab's point 1:

```
       N       E                     dE             d eps       ncg     rms          rms(c)
DAV:   1    -0.108156940351E+04   -0.10816E+04   -0.18825E+01  1875   0.187E+01    0.860E+01
DAV:   2    -0.108158113282E+04   -0.11729E-01   -0.87407E-01  2610   0.315E+00    0.755E+01
DAV:   3    -0.108166456219E+04   -0.83429E-01   -0.11998E+00  2520   0.479E+00    0.360E+01
DAV:   4    -0.108151201689E+04    0.15255E+00   -0.32634E-01  2460   0.320E+00    0.502E+00
DAV:   5    -0.108150826108E+04    0.37558E-02   -0.12619E-01  2370   0.151E+00    0.142E+00
DAV:   6    -0.108150840250E+04   -0.14142E-03   -0.94248E-03  2190   0.334E-01    0.696E-01
DAV:   7    -0.108150705798E+04    0.13445E-02   -0.68114E-03  2295   0.440E-01    0.110E+00
DAV:   8    -0.108150718168E+04   -0.12370E-03   -0.10724E-03  2250   0.999E-02    0.135E-01
DAV:   9    -0.108150723483E+04   -0.53144E-04   -0.61504E-05  1395   0.550E-02    0.863E-02
DAV:  10    -0.108150745022E+04   -0.21539E-03   -0.11811E-04  1470   0.598E-02    0.371E-02
DAV:  11    -0.108150750125E+04   -0.51028E-04   -0.55927E-05  1545   0.449E-02    0.150E-02
DAV:  12    -0.108150754449E+04   -0.43240E-04   -0.16637E-05  1065   0.146E-02    0.236E-02
DAV:  13    -0.108150760105E+04   -0.56565E-04   -0.91408E-06  1170   0.156E-02    0.203E-02
DAV:  14    -0.108150770424E+04   -0.10319E-03   -0.18912E-05  1335   0.165E-02    0.127E-02
DAV:  15    -0.108150772416E+04   -0.19921E-04   -0.98283E-06  1260   0.168E-02
   1 F= -.10815077E+04 E0= -.10815077E+04  d E =-.288976E-65

  FREE ENERGIE OF THE ION-ELECTRON SYSTEM (eV)
  ---------------------------------------------------
  free  energy   TOTEN  =     -1081.50772416 eV

  energy  without entropy=    -1081.50772416  energy(sigma->0) =    -1081.50772416

 POSITION                                       TOTAL-FORCE (eV/Angst)
 -----------------------------------------------------------------------------------
      0.71569     11.19127      7.78939        -0.003960      0.045661      0.322671
      4.32565      4.78104      7.90707         0.042983      0.061603      0.244935
      3.67672     12.78647      9.04042        -0.001490     -0.063798      0.118229
      1.35810      6.47266      9.12198        -0.004708     -0.036402      0.140582
      2.97906     10.19324      9.09847         0.011924      0.026142      0.141603
      2.07286      3.98240      9.18669        -0.010506      0.004988      0.122119
      0.38705      9.00427      9.34878        -0.021366     -0.042148      0.052617
      0.05450      2.65452      9.47632         0.000332      0.003886      0.081011
      1.25934     12.68932     10.13935         0.022814      0.032912      0.043963
      3.75156      6.42342     10.14342        -0.016432      0.009504      0.054133
      1.37666     10.27898     11.16258         0.051438     -0.006000      0.009536
      3.66724      3.98488     11.28631        -0.032412     -0.012296      0.003104
      3.76695     11.43116     11.36400        -0.026765      0.002863      0.053833
      1.29229      5.07477     11.47249         0.009695      0.003864      0.044156
      1.24424      7.61652     11.66073        -0.027141     -0.006120      0.022417
      3.81998      1.23103     11.74373         0.004188      0.002318      0.008613
      3.63455      8.71707     11.84434        -0.001675      0.010688      0.035113
      1.38255      2.42472     11.94215         0.021665      0.003289      0.032250
      3.62656      6.37468     12.96091         0.023745      0.028455     -0.002419
      1.40468      0.10858     12.97643         0.003321     -0.027824      0.014363
      0.00409      9.97462     13.68622         0.030897      0.028699     -0.018905
      0.41977      3.63574     13.81424        -0.033692      0.011287      0.004772
      2.05124      8.64970     13.91779        -0.033572      0.019581     -0.010876
      2.98244      2.39694     13.93187         0.027684     -0.009729     -0.006737
      1.20736      6.23650     13.94889        -0.006334      0.004412     -0.017488
      3.83781     12.71747     14.01610        -0.013612     -0.042952     -0.020092
      4.32781      7.90085     15.27599         0.002860      0.007798     -0.014973
      0.66283      1.51677     15.39378        -0.003693     -0.000030     -0.056561
      3.01207      4.75243     15.43546        -0.003693      0.000030      0.056561
      1.97857     11.18010     15.55324         0.002860     -0.007798      0.014973
      1.48857      6.36348     16.81314        -0.013612      0.042952      0.020092
      3.55661      0.03271     16.88035        -0.006334     -0.004412      0.017488
      0.63319      3.87227     16.89737         0.027684      0.009729      0.006737
      4.40049     10.43125     16.91145        -0.033572     -0.019581      0.010876
      2.76901      2.63347     17.01500        -0.033692     -0.011287     -0.004772
      2.35334      9.10633     17.14302         0.030897     -0.028699      0.018905
      3.75393      6.16063     17.85281         0.003321      0.027824     -0.014363
      1.27732     12.70627     17.86833         0.023745     -0.028455      0.002419
      3.73180      3.84449     18.88709         0.021665     -0.003289     -0.032250
      1.28531     10.36388     18.98489        -0.001675     -0.010688     -0.035113
      1.47074      5.03818     19.08551         0.004188     -0.002318     -0.008613
      3.59349     11.46443     19.16851        -0.027141      0.006120     -0.022417
      3.64153      1.19444     19.35675         0.009695     -0.003864     -0.044156
      1.41770      7.64979     19.46524        -0.026765     -0.002863     -0.053833
      1.31799      2.28432     19.54293        -0.032412      0.012296     -0.003104
      3.72590      8.80197     19.66666         0.051438      0.006000     -0.009536
      1.40231     12.65753     20.68582        -0.016432     -0.009504     -0.054133
      3.60859      6.39163     20.68989         0.022814     -0.032912     -0.043963
      2.40375      3.61469     21.35291         0.000332     -0.003886     -0.081011
      2.73629     10.07668     21.48046        -0.021366      0.042148     -0.052617
      4.42211      2.28681     21.64255        -0.010506     -0.004988     -0.122119
      0.62982      8.88771     21.73076         0.011924     -0.026142     -0.141603
      3.70734     12.60829     21.70725        -0.004708      0.036402     -0.140582
      1.32748      6.29448     21.78882        -0.001490      0.063798     -0.118229
      1.97640      1.48817     22.92217         0.042983     -0.061603     -0.244935
      3.06493      7.88968     23.03985        -0.003960     -0.045661     -0.322671
      2.52816      1.81185      9.95215         0.017342     -0.053614     -0.084029
      2.50382     10.90199     13.27038         0.044277      0.083436     -0.602761
      0.15457      8.17896     17.55886         0.044277     -0.083436      0.602761
      0.17892      4.45736     20.87709         0.017342      0.053614      0.084029
      2.44369      8.21455      9.96691        -0.031795     -0.023666     -0.011923
      2.46758      4.50979     13.27196        -0.006343      0.053092     -0.566535
      0.11834      1.75942     17.55728        -0.006343     -0.053092      0.566535
      0.09444     10.86640     20.86233        -0.031795      0.023666      0.011923
      0.09551     11.10877      9.59489         0.010539      0.028135     -0.243580
      0.23709      4.81175      9.71505        -0.016470     -0.023477     -0.337681
      0.19792      7.89617     13.34791        -0.101424     -0.090444      0.258781
      0.13048      1.59438     13.44397         0.067686     -0.040550      0.136641
      2.47972      4.67483     17.38527         0.067686      0.040550     -0.136641
      2.54717     11.18478     17.48132        -0.101424      0.090444     -0.258781
      2.58634      1.45746     21.11419        -0.016470      0.023477      0.337681
      2.44476      7.97218     21.23435         0.010539     -0.028135      0.243580
 -----------------------------------------------------------------------------------
    total drift:                                0.006133      0.000186      0.003432
```

The slab's point 2:

```
       N       E                     dE             d eps       ncg     rms          rms(c)
DAV:   1    -0.106417632991E+04   -0.10642E+04   -0.28096E+03  1845   0.175E+02    0.178E+01
DAV:   2    -0.108123478688E+04   -0.17058E+02   -0.17120E+02  1905   0.489E+01    0.443E+00
DAV:   3    -0.108178432434E+04   -0.54954E+00   -0.60683E+00  2295   0.761E+00    0.434E+00
DAV:   4    -0.108162020487E+04    0.16412E+00   -0.39487E-01  2430   0.253E+00    0.285E+00
DAV:   5    -0.108157393111E+04    0.46274E-01   -0.21502E-01  2295   0.177E+00    0.145E+00
DAV:   6    -0.108157907880E+04   -0.51477E-02   -0.11312E-01  2235   0.109E+00    0.984E-01
DAV:   7    -0.108156947906E+04    0.95997E-02   -0.47786E-02  2430   0.116E+00    0.515E-01
DAV:   8    -0.108157008364E+04   -0.60458E-03   -0.49955E-03  2205   0.251E-01    0.473E-01
DAV:   9    -0.108157018728E+04   -0.10364E-03   -0.25914E-04  2250   0.577E-02    0.497E-01
DAV:  10    -0.108156980010E+04    0.38718E-03   -0.62836E-04  2190   0.151E-01    0.687E-01
DAV:  11    -0.108157031831E+04   -0.51821E-03   -0.75038E-03  2280   0.551E-01    0.106E+00
DAV:  12    -0.108156983039E+04    0.48792E-03   -0.51582E-03  2115   0.562E-01    0.423E-01
DAV:  13    -0.108157523209E+04   -0.54017E-02   -0.63780E-02  2445   0.171E+00    0.137E+00
DAV:  14    -0.108157167648E+04    0.35556E-02   -0.15701E-02  2160   0.813E-01    0.740E-01
DAV:  15    -0.108157218649E+04   -0.51001E-03   -0.12384E-03  1980   0.162E-01    0.830E-01
DAV:  16    -0.108157185305E+04    0.33344E-03   -0.22082E-04  1875   0.861E-02    0.763E-01
DAV:  17    -0.108157163836E+04    0.21469E-03   -0.23461E-04  1995   0.547E-02    0.593E-01
DAV:  18    -0.108157059638E+04    0.10420E-02   -0.49844E-03  2280   0.371E-01    0.201E-01
DAV:  19    -0.108157083919E+04   -0.24280E-03   -0.22567E-03  2280   0.202E-01    0.392E-01
DAV:  20    -0.108157138929E+04   -0.55011E-03   -0.85973E-04  2370   0.137E-01    0.368E-01
DAV:  21    -0.108157138389E+04    0.54025E-05   -0.68324E-04  2190   0.183E-01    0.120E-01
DAV:  22    -0.108157188631E+04   -0.50242E-03   -0.23223E-04  2160   0.993E-02    0.121E-01
DAV:  23    -0.108157224727E+04   -0.36096E-03   -0.78695E-05  1605   0.768E-02    0.280E-01
DAV:  24    -0.108157255189E+04   -0.30462E-03   -0.27015E-04  2100   0.799E-02    0.158E-01
DAV:  25    -0.108157269211E+04   -0.14022E-03   -0.72713E-05  1485   0.454E-02    0.664E-02
DAV:  26    -0.108157285909E+04   -0.16697E-03   -0.95308E-05  1770   0.292E-02    0.916E-02
DAV:  27    -0.108157290236E+04   -0.43277E-04   -0.22250E-05  1290   0.436E-02    0.676E-02
DAV:  28    -0.108157297089E+04   -0.68531E-04   -0.26283E-04  1995   0.878E-02    0.106E-02
DAV:  29    -0.108157298329E+04   -0.12395E-04   -0.32065E-05  1380   0.248E-02
   1 F= -.10815730E+04 E0= -.10815730E+04  d E =-.456010E-32

  FREE ENERGIE OF THE ION-ELECTRON SYSTEM (eV)
  ---------------------------------------------------
  free  energy   TOTEN  =     -1081.57298329 eV

  energy  without entropy=    -1081.57298329  energy(sigma->0) =    -1081.57298329
```

The slab's point 3, which is its lowest:

```
       N       E                     dE             d eps       ncg     rms          rms(c)
DAV:   1    -0.108104064409E+04   -0.10810E+04   -0.20311E+02  1755   0.445E+01    0.197E+00
DAV:   2    -0.108153880191E+04   -0.49816E+00   -0.64694E+00  1725   0.979E+00    0.808E-01
DAV:   3    -0.108158456734E+04   -0.45765E-01   -0.39839E-01  2055   0.155E+00    0.897E-01
DAV:   4    -0.108158179969E+04    0.27676E-02   -0.14256E-02  2295   0.276E-01    0.821E-01
DAV:   5    -0.108157851443E+04    0.32853E-02   -0.62168E-03  2325   0.306E-01    0.495E-01
DAV:   6    -0.108157868169E+04   -0.16726E-03   -0.22994E-02  2400   0.583E-01    0.372E-01
DAV:   7    -0.108157846295E+04    0.21873E-03   -0.43113E-03  2265   0.274E-01    0.198E-01
DAV:   8    -0.108157843514E+04    0.27815E-04   -0.49924E-04  2070   0.571E-02    0.151E-01
DAV:   9    -0.108157849507E+04   -0.59930E-04   -0.85257E-05  1440   0.534E-02    0.174E-01
DAV:  10    -0.108157845167E+04    0.43396E-04   -0.29888E-04  1830   0.905E-02    0.115E-01
DAV:  11    -0.108157839351E+04    0.58155E-04   -0.27972E-04  1875   0.765E-02    0.395E-02
DAV:  12    -0.108157841452E+04   -0.21004E-04   -0.59495E-05  1485   0.290E-02
   1 F= -.10815784E+04 E0= -.10815784E+04  d E =-.171206E-33

  FREE ENERGIE OF THE ION-ELECTRON SYSTEM (eV)
  ---------------------------------------------------
  free  energy   TOTEN  =     -1081.57841452 eV

  energy  without entropy=    -1081.57841452  energy(sigma->0) =    -1081.57841452

 POSITION                                       TOTAL-FORCE (eV/Angst)
 -----------------------------------------------------------------------------------
      0.83665     11.27152      7.90140         0.004602     -0.005077      0.003463
      4.28817      4.81953      7.95507        -0.001494     -0.010130     -0.032076
      3.66622     12.73520      9.09257        -0.011216      0.026279      0.006999
      1.36915      6.43293      9.16476        -0.004609     -0.002620      0.002461
      3.01645     10.16348      9.16723        -0.009832     -0.003011      0.018510
      2.06224      3.95443      9.22509         0.008733     -0.027480      0.016987
      0.42965      8.99140      9.35406        -0.021236     -0.029510     -0.035584
      0.03722      2.63650      9.49086        -0.004460     -0.022665     -0.024427
      1.24208     12.68445     10.23882         0.024030      0.020758     -0.000956
      3.76655      6.40551     10.19561         0.000601     -0.013597     -0.005694
      1.38261     10.25969     11.19474         0.036821     -0.008860     -0.011913
      3.66553      3.97176     11.30738        -0.014755     -0.013637     -0.022891
      3.78577     11.44064     11.40960        -0.015991     -0.004690      0.016631
      1.28644      5.07420     11.49459        -0.008750      0.007116     -0.003996
      1.25003      7.60681     11.66877        -0.015290     -0.010097      0.004901
      3.81334      1.23001     11.74918        -0.009068      0.003676     -0.019406
      3.64657      8.71781     11.83939        -0.015310      0.009978      0.025142
      1.37610      2.42316     11.93822         0.036220      0.009229      0.011816
      3.62656      6.37468     12.96091         0.022121      0.051801      0.008866
      1.40468      0.10858     12.97643         0.000502     -0.002430      0.060180
      0.00409      9.97462     13.68622         0.024532     -0.003147     -0.003035
      0.41977      3.63574     13.81424        -0.026019     -0.004960      0.008697
      2.05124      8.64970     13.91779        -0.019277      0.006670     -0.029991
      2.98244      2.39694     13.93187         0.013085     -0.012907     -0.012381
      1.20736      6.23650     13.94889        -0.015737      0.024666      0.001549
      3.83781     12.71747     14.01610        -0.004269     -0.016595     -0.003044
      4.32781      7.90085     15.27599         0.004470      0.004203     -0.048665
      0.66283      1.51677     15.39378        -0.003793      0.000135     -0.074301
      3.01207      4.75243     15.43546        -0.003793     -0.000135      0.074301
      1.97857     11.18010     15.55324         0.004470     -0.004203      0.048665
      1.48857      6.36348     16.81314        -0.004269      0.016595      0.003044
      3.55661      0.03271     16.88035        -0.015737     -0.024666     -0.001549
      0.63319      3.87227     16.89737         0.013085      0.012907      0.012381
      4.40049     10.43125     16.91145        -0.019277     -0.006670      0.029991
      2.76901      2.63347     17.01500        -0.026019      0.004960     -0.008697
      2.35334      9.10633     17.14302         0.024532      0.003147      0.003035
      3.75393      6.16063     17.85281         0.000502      0.002430     -0.060180
      1.27732     12.70627     17.86833         0.022121     -0.051801     -0.008866
      3.72535      3.84605     18.89101         0.036220     -0.009229     -0.011816
      1.29732     10.36314     18.98985        -0.015310     -0.009978     -0.025142
      1.46410      5.03920     19.08006        -0.009068     -0.003676      0.019406
      3.59927     11.47414     19.16047        -0.015290      0.010097     -0.004901
      3.63569      1.19501     19.33464        -0.008750     -0.007116      0.003996
      1.43652      7.64031     19.41964        -0.015991      0.004690     -0.016631
      1.31628      2.29745     19.52185        -0.014755      0.013637      0.022891
      3.73186      8.82126     19.63449         0.036821      0.008860      0.011913
      1.41731     12.67544     20.63363         0.000601      0.013597      0.005694
      3.59132      6.39650     20.59041         0.024030     -0.020758      0.000956
      2.38646      3.63271     21.33838        -0.004460      0.022665      0.024427
      2.77890     10.08955     21.47518        -0.021236      0.029510      0.035584
      4.41148      2.31478     21.60414         0.008733      0.027480     -0.016987
      0.66720      8.91747     21.66201        -0.009832      0.003011     -0.018510
      3.71840     12.64802     21.66448        -0.004609      0.002620     -0.002461
      1.31697      6.34575     21.73667        -0.011216     -0.026279     -0.006999
      1.93893      1.44968     22.87417        -0.001494      0.010130      0.032076
      3.18589      7.80943     22.92784         0.004602      0.005077     -0.003463
      2.51603      1.77316      9.95999         0.014374     -0.018351      0.024435
      2.50382     10.90199     13.27038         0.012784      0.104931     -0.346527
      0.15457      8.17896     17.55886         0.012784     -0.104931      0.346527
      0.16679      4.49605     20.86925         0.014374      0.018351     -0.024435
      2.45611      8.17239      9.98301         0.010830      0.020373      0.021624
      2.46758      4.50979     13.27196         0.023877      0.023659     -0.406833
      0.11834      1.75942     17.55728         0.023877     -0.023659      0.406833
      0.10687     10.90856     20.84623         0.010830     -0.020373     -0.021624
      0.11410     11.08618      9.65152        -0.002862      0.016300      0.024449
      0.23252      4.78211      9.74329        -0.002256      0.002164      0.005004
      0.19792      7.89617     13.34791        -0.093807     -0.096958      0.433242
      0.13048      1.59438     13.44397         0.062448     -0.068640      0.224436
      2.47972      4.67483     17.38527         0.062448      0.068640     -0.224436
      2.54717     11.18478     17.48132        -0.093807      0.096958     -0.433242
      2.58176      1.48710     21.08595        -0.002256     -0.002164     -0.005004
      2.46335      7.99477     21.17771        -0.002862     -0.016300     -0.024449
 -----------------------------------------------------------------------------------
    total drift:                                0.005104     -0.000019      0.002910
```

For each point the relaxation's driver returned the following. Its force is the largest on a free atom, after the crystal's are taken off.

| Point | Energy (eV) | Work added back (eV) | Largest force (eV/Å) | Surface energy (J/m²) | Expected further fall (J/m²) | Electronic cycles |
| --- | --- | --- | --- | --- | --- | --- |
| 1 | −1081.5077 | 0.0029 | 0.346 | 0.6380 | 0.0109 | 15 |
| 2 | −1081.5730 | 0.0012 | 0.065 | 0.6291 | 0.0007 | 29 |
| 3 | −1081.5784 | 0.0032 | 0.012 | 0.6287 | 0.0001 | 12 |

At the lowest point, γ = (E_slab + W − N e_crystal)/2A = (−1081.5784 + (0.0032) − 72 × (−15.08749))/(2 × 60.20) = 0.03924 eV/Å², or 0.629 J/m². PET-OMat gave 0.555. The largest force on a held atom is 0.45 eV/Å. The relaxation ends here, since the forces on free atoms are under 0.04 eV/Å.

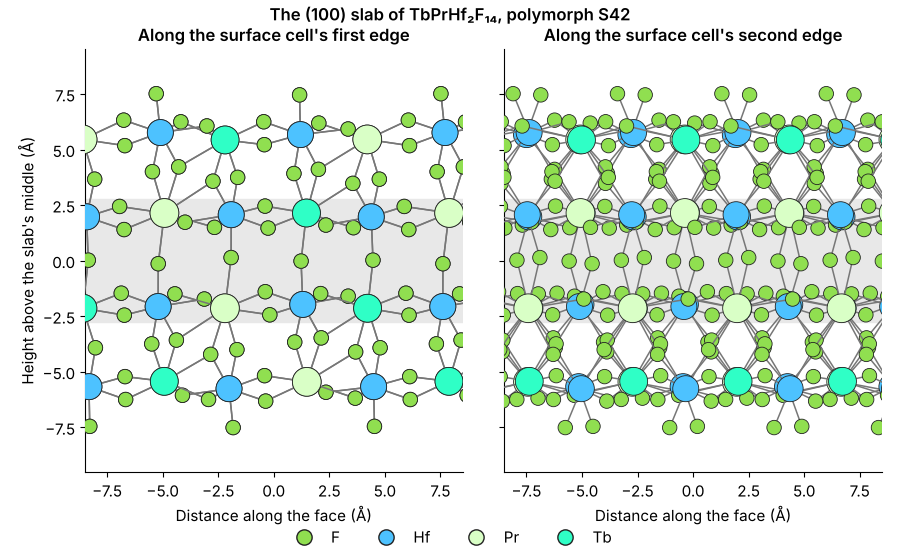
The (100) slab at its lowest point in DFT, seen edge on from two directions, with vacuum above and below. The grey band spans the atoms that were held where the crystal has them.

To test the thickness, the same cut is relaxed in PET-OMat with more repeats and a deeper skin of free atoms, in the cut's own symmetry. It returned:

| Atoms | Thickness (Å) | Energy (eV) | Crystal's energy per atom (eV) | γ (J/m²) |
| --- | --- | --- | --- | --- |
| 72 | 15.27 | −505.3172 | −7.076239 | 0.5552 |
| 108 | 22.92 | −760.1451 | −7.076239 | 0.5441 |

To test the mesh, the first point is run again on 4×2×1, with the crystal on 4×2×3. The crystal's energy and then the slab's:

```
  FREE ENERGIE OF THE ION-ELECTRON SYSTEM (eV)
  ---------------------------------------------------
  free  energy   TOTEN  =      -543.15314582 eV

  energy  without entropy=     -543.15314582  energy(sigma->0) =     -543.15314582

  FREE ENERGIE OF THE ION-ELECTRON SYSTEM (eV)
  ---------------------------------------------------
  free  energy   TOTEN  =     -1081.51386420 eV

  energy  without entropy=    -1081.51386420  energy(sigma->0) =    -1081.51386420
```

With 0.0033 eV of work added back, they give 0.6382 J/m² against 0.6380, a change of +0.0002.

Once relaxed it has F outermost. The atom that moved most is F 1, by 0.23 Å. The atoms are numbered in the order of VASP's output. In the table x and y lie in the face and z is the height above the slab's middle, all in Å. The move is from the atom's place in the crystal, and a positive outward move is away from the middle. Neighbours are counted out to the bonds' cutoffs.

| Atom | x | y | z | Move | Outward | Neighbours in the crystal, as cut and relaxed |
| --- | --- | --- | --- | --- | --- | --- |
| F 1 | 0.837 | 11.272 | −7.513 | 0.229 | −0.121 | 2, 1, 1 |
| F 2 | 4.288 | 4.820 | −7.460 | 0.072 | −0.057 | 2, 1, 1 |
| F 3 | 3.666 | 12.735 | −6.322 | 0.194 | +0.065 | 2, 2, 2 |
| F 4 | 1.369 | 6.433 | −6.250 | 0.176 | +0.060 | 2, 2, 2 |
| F 5 | 3.016 | 10.163 | −6.247 | 0.164 | +0.075 | 2, 2, 2 |
| F 6 | 2.062 | 3.954 | −6.190 | 0.104 | +0.031 | 2, 2, 2 |
| F 7 | 0.430 | 8.991 | −6.061 | 0.076 | +0.005 | 3, 3, 3 |
| F 8 | 0.037 | 2.636 | −5.924 | 0.097 | −0.003 | 3, 3, 3 |
| F 9 | 1.242 | 12.684 | −5.176 | 0.191 | −0.041 | 2, 2, 2 |
| F 10 | 3.767 | 6.406 | −5.219 | 0.161 | +0.017 | 2, 2, 2 |
| F 11 | 1.383 | 10.260 | −4.220 | 0.053 | +0.051 | 3, 3, 3 |
| F 12 | 3.666 | 3.972 | −4.107 | 0.049 | +0.045 | 3, 3, 3 |
| F 13 | 3.786 | 11.441 | −4.005 | 0.058 | +0.027 | 2, 2, 2 |
| F 14 | 1.286 | 5.074 | −3.920 | 0.051 | +0.022 | 2, 2, 2 |
| F 15 | 1.250 | 7.607 | −3.746 | 0.020 | −0.012 | 2, 2, 2 |
| F 16 | 3.813 | 1.230 | −3.665 | 0.023 | −0.012 | 2, 2, 2 |
| F 17 | 3.647 | 8.718 | −3.575 | 0.020 | −0.018 | 3, 3, 3 |
| F 18 | 1.376 | 2.423 | −3.476 | 0.017 | −0.010 | 3, 3, 3 |
| F 19 | 3.627 | 6.375 | −2.454 | held |  | 2, 2, 2 |
| F 20 | 1.405 | 0.109 | −2.438 | held |  | 2, 2, 2 |
| F 21 | 0.004 | 9.975 | −1.728 | held |  | 3, 3, 3 |
| F 22 | 0.420 | 3.636 | −1.600 | held |  | 3, 3, 3 |
| F 23 | 2.051 | 8.650 | −1.497 | held |  | 2, 2, 2 |
| F 24 | 2.982 | 2.397 | −1.483 | held |  | 2, 2, 2 |
| F 25 | 1.207 | 6.237 | −1.466 | held |  | 2, 2, 2 |
| F 26 | 3.838 | 12.717 | −1.399 | held |  | 2, 2, 2 |
| F 27 | 4.328 | 7.901 | −0.139 | held |  | 2, 2, 2 |
| F 28 | 0.663 | 1.517 | −0.021 | held |  | 2, 2, 2 |
| F 29 | 3.012 | 4.752 | 0.021 | held |  | 2, 2, 2 |
| F 30 | 1.979 | 11.180 | 0.139 | held |  | 2, 2, 2 |
| F 31 | 1.489 | 6.363 | 1.399 | held |  | 2, 2, 2 |
| F 32 | 3.557 | 0.033 | 1.466 | held |  | 2, 2, 2 |
| F 33 | 0.633 | 3.872 | 1.483 | held |  | 2, 2, 2 |
| F 34 | 4.400 | 10.431 | 1.497 | held |  | 2, 2, 2 |
| F 35 | 2.769 | 2.633 | 1.600 | held |  | 3, 3, 3 |
| F 36 | 2.353 | 9.106 | 1.728 | held |  | 3, 3, 3 |
| F 37 | 3.754 | 6.161 | 2.438 | held |  | 2, 2, 2 |
| F 38 | 1.277 | 12.706 | 2.454 | held |  | 2, 2, 2 |
| F 39 | 3.725 | 3.846 | 3.476 | 0.017 | −0.010 | 3, 3, 3 |
| F 40 | 1.297 | 10.363 | 3.575 | 0.020 | −0.018 | 3, 3, 3 |
| F 41 | 1.464 | 5.039 | 3.665 | 0.023 | −0.012 | 2, 2, 2 |
| F 42 | 3.599 | 11.474 | 3.746 | 0.020 | −0.012 | 2, 2, 2 |
| F 43 | 3.636 | 1.195 | 3.920 | 0.051 | +0.022 | 2, 2, 2 |
| F 44 | 1.437 | 7.640 | 4.005 | 0.058 | +0.027 | 2, 2, 2 |
| F 45 | 1.316 | 2.297 | 4.107 | 0.049 | +0.045 | 3, 3, 3 |
| F 46 | 3.732 | 8.821 | 4.220 | 0.053 | +0.051 | 3, 3, 3 |
| F 47 | 1.417 | 12.675 | 5.219 | 0.161 | +0.017 | 2, 2, 2 |
| F 48 | 3.591 | 6.396 | 5.176 | 0.191 | −0.041 | 2, 2, 2 |
| F 49 | 2.386 | 3.633 | 5.924 | 0.097 | −0.003 | 3, 3, 3 |
| F 50 | 2.779 | 10.090 | 6.061 | 0.076 | +0.005 | 3, 3, 3 |
| F 51 | 4.411 | 2.315 | 6.190 | 0.104 | +0.031 | 2, 2, 2 |
| F 52 | 0.667 | 8.917 | 6.247 | 0.164 | +0.075 | 2, 2, 2 |
| F 53 | 3.718 | 12.648 | 6.250 | 0.176 | +0.060 | 2, 2, 2 |
| F 54 | 1.317 | 6.346 | 6.322 | 0.194 | +0.065 | 2, 2, 2 |
| F 55 | 1.939 | 1.450 | 7.460 | 0.072 | −0.057 | 2, 1, 1 |
| F 56 | 3.186 | 7.809 | 7.513 | 0.229 | −0.121 | 2, 1, 1 |
| Pr 57 | 2.516 | 1.773 | −5.455 | 0.064 | −0.057 | 9, 8, 8 |
| Pr 58 | 2.504 | 10.902 | −2.144 | held |  | 9, 9, 9 |
| Pr 59 | 0.155 | 8.179 | 2.144 | held |  | 9, 9, 9 |
| Pr 60 | 0.167 | 4.496 | 5.455 | 0.064 | −0.057 | 9, 8, 8 |
| Tb 61 | 2.456 | 8.172 | −5.432 | 0.084 | −0.081 | 9, 8, 8 |
| Tb 62 | 2.468 | 4.510 | −2.143 | held |  | 9, 9, 9 |
| Tb 63 | 0.118 | 1.759 | 2.143 | held |  | 9, 9, 9 |
| Tb 64 | 0.107 | 10.909 | 5.432 | 0.084 | −0.081 | 9, 8, 8 |
| Hf 65 | 0.114 | 11.086 | −5.763 | 0.083 | +0.078 | 7, 7, 7 |
| Hf 66 | 0.233 | 4.782 | −5.671 | 0.093 | +0.083 | 7, 7, 7 |
| Hf 67 | 0.198 | 7.896 | −2.067 | held |  | 7, 7, 7 |
| Hf 68 | 0.130 | 1.594 | −1.971 | held |  | 7, 7, 7 |
| Hf 69 | 2.480 | 4.675 | 1.971 | held |  | 7, 7, 7 |
| Hf 70 | 2.547 | 11.185 | 2.067 | held |  | 7, 7, 7 |
| Hf 71 | 2.582 | 1.487 | 5.671 | 0.093 | +0.083 | 7, 7, 7 |
| Hf 72 | 2.463 | 7.995 | 5.763 | 0.083 | +0.078 | 7, 7, 7 |

These are the cut slab's bonds that have an atom within 2 Å of the outermost ones, with the same pairs of atoms after relaxing.

| Bond | Count | Mean and range as cut (Å) | Relaxed (Å) |
| --- | --- | --- | --- |
| Hf–F | 28 | 2.056 (2.01 to 2.14) | 2.070 (1.90 to 2.17) |
| Pr–F | 8 | 2.470 (2.37 to 2.70) | 2.446 (2.34 to 2.67) |
| Tb–F | 8 | 2.412 (2.24 to 2.84) | 2.393 (2.21 to 2.86) |

The surface stress f is the face's pull on the crystal along it. VASP printed these stresses for the slab's lowest point and then for the crystal, where a negative one is tension. x and y are those of the coordinates above, in which the surface cell's edges are (4.698, 0.000) and (0.000, 12.812) Å.

```
  Direction    XX          YY          ZZ          XY          YZ          ZX
  in kB      -2.24406    -8.23257    -1.93234     0.00000     0.20476     0.00000

  Direction    XX          YY          ZZ          XY          YZ          ZX
  in kB      -3.87565    -4.00293    -4.65694     0.00000     0.13292    -0.00000
```

With the slab's cell of 1855.8 Å³, and the 921.7 Å³ that its atoms fill in the crystal, f = −0.01 (σ_slab V_slab − σ_crystal V_crystal)/2A in N/m. So f_xx = −0.01 × (−2.244 × 1855.8 − (−3.876) × 921.7)/(2 × 60.20) = 0.05 N/m, and likewise f_yy = 0.96 and f_xy = 0.00. Its principal values are 0.05 and 0.96 N/m. A positive value means that the face would shrink, and each is the mean of the slab's two sides.

At point 2, one step from the lowest, the slab's stress was:

```
  Direction    XX          YY          ZZ          XY          YZ          ZX
  in kB      -1.99093    -8.10961    -1.84361     0.00000     0.50030     0.00000
```

That step changes a principal value by at most 0.04 N/m.

At the starting geometry the slab's stress on the usual mesh, and then the slab's and the crystal's on the finer mesh, were:

```
  Direction    XX          YY          ZZ          XY          YZ          ZX
  in kB      -5.09929   -11.10708    -8.41497     0.00000     0.00144     0.00000

  Direction    XX          YY          ZZ          XY          YZ          ZX
  in kB      -5.10279   -11.15017    -8.45743     0.00000     0.00092     0.00000

  Direction    XX          YY          ZZ          XY          YZ          ZX
  in kB      -3.64195    -3.85963    -4.44650     0.00000     0.13135    -0.00000
```

There f_xx, f_yy and f_xy are 0.49, 1.41 and 0.00 N/m on the usual mesh, and 0.51, 1.42 and 0.00 on the finer. The largest change of a principal value is 0.02 N/m.

The error bar of this face's principal stresses, in N/m, is 0.039 for the last step and 0.018 for the mesh, which combine as √(0.039² + 0.018²) = 0.043. It leaves out the thickness and the held atoms.

By Tersoff and Hamann's rule, an STM's current follows the density of the states between the Fermi level and the bias, at the tip. The tip is set to follow the density that those states have on average 2.5 Å above the outermost atom, or 8 times their largest near 5 Å if that is more. From VASP's partial densities the program returned:

| States | Window on the slab's zero (eV) | Levels in it | Density followed (e/Å³) | Lowest and highest tip (Å) | Corrugation (Å) |
| --- | --- | --- | --- | --- | --- |
| filled | −5.53 to −5.02 | 34 | 1.41e−04 | −0.92 and 2.23 | at least 3.15 |
| empty | 2.17 to 2.68 | 18 | 1.25e−05 | 0.17 and 3.11 | at least 2.94 |

The tip is kept between −2.0 and 5 Å. An image that rests on few levels depends on the k-mesh. Narrow numerical spikes, at 1 grid point, were replaced by the median around them. A crystal with a gap would have to be doped, or be a thin film on a conductor, to be imaged.

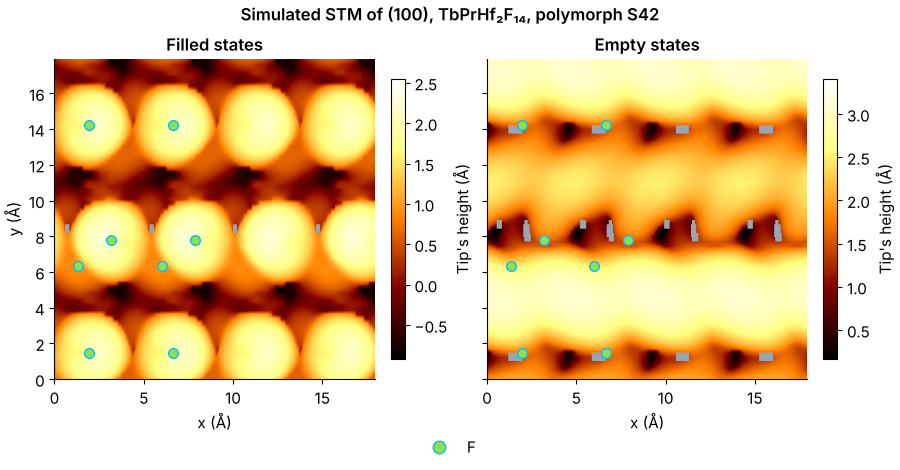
The (100) slab's upper side in a simulated constant-current STM, from its filled and empty states within 0.5 eV of the gap. Heights are from the outermost atom, and the atoms within 1.2 Å of that are marked in the left half. In the grey areas the tip came within 1.5 Å of an atom, or within 0.15 Å of its lowest allowed height, before it reached that current, and gaps of under about 1 Å between such areas are grey too.

#### The (1 0 −1) face

The slab has 72 atoms in 2 repeats of the crystal, and as cut is 12.0 Å thick between its outermost atoms, with 15.6 Å of vacuum. Its surface cell is 4.698 by 15.311 Å at 90.0°, with an area of 71.94 Å², and its k-mesh is 3×1×1. The cut breaks 4 Pr–F bonds, 4 Hf–F bonds and 4 Tb–F bonds in each surface cell. For speed the projectors are applied in real space, here and in the crystal's run. A symmetry turns one side into the other, so the slab has no dipole. The 28 atoms nearest the middle are held.

The crystal itself is calculated first, in a cell with the same surface vectors and a 3×1×2 mesh, so that errors of the mesh cancel. VASP printed:

```
  FREE ENERGIE OF THE ION-ELECTRON SYSTEM (eV)
  ---------------------------------------------------
  free  energy   TOTEN  =      -543.15157562 eV

  energy  without entropy=     -543.15157562  energy(sigma->0) =     -543.15157562

 POSITION                                       TOTAL-FORCE (eV/Angst)
 -----------------------------------------------------------------------------------
      2.05124      2.34555      3.38037         0.006118     -0.015801     -0.026670
      2.35334      5.56913      2.91223        -0.005346     -0.017451      0.019183
      6.18060      7.82392      4.39366        -0.009059     -0.018059     -0.005390
      3.59063      7.59008      0.55046        -0.012409     -0.006901     -0.010028
      5.93987      0.08830      4.41804        -0.012409      0.006901      0.010028
      1.29945      7.42979      1.65514        -0.013511     -0.024275      0.009519
      5.90585      2.38526      5.79344        -0.003427     -0.000562     -0.001425
      3.62656     -1.35105      5.71554         0.001902     -0.000921      0.008390
      4.32781      3.70642      4.12436         0.002149      0.031025     -0.006704
      1.97857      3.97196      0.84414         0.002149     -0.031025      0.006704
      6.18705     -5.20330      5.71810        -0.012256     -0.010732      0.022656
      6.18706      5.24904      5.65623        -0.012256      0.010732     -0.022656
      4.40048      5.33283      1.58813         0.006118      0.015801      0.026670
      4.70258      2.10925      2.05628        -0.005346      0.017451     -0.019183
      2.76901      9.89253      1.98883        -0.019323      0.028185     -0.025037
      2.98243     12.97480      1.74130        -0.011886      0.016866     -0.000160
      3.64870      0.24859      3.31336        -0.013511      0.024275     -0.009519
      1.36969     -0.33266      1.77254         0.035434     -0.011089      0.009233
      3.71894      8.01104      3.19596         0.035434      0.011089     -0.009233
      3.83135     -0.14554      0.57485        -0.009059      0.018059      0.005390
      3.75393     -6.24368      5.51896         0.018929      0.004909      0.022392
      3.75392      6.28943      5.85537         0.018929     -0.004909     -0.022392
      3.01207     -3.83138      4.10215         0.008611     -0.000311     -0.002012
      0.66282     11.50976      0.86636         0.008611      0.000311      0.002012
      3.62656      1.39680      5.65879         0.001902      0.000921     -0.008390
      5.90585     -2.33952      5.58089        -0.003427      0.000562      0.001425
      5.11826     -2.21416      2.97967        -0.019323     -0.028185      0.025037
      5.33168     10.01459      3.22721        -0.011886     -0.016866      0.000160
      2.50381      1.69010      1.13040         0.009885     -0.018718     -0.010962
      4.85306      5.98828      3.83810         0.009885      0.018718      0.010962
      4.81683      9.34714      1.11673         0.005792     -0.023930      0.022435
      2.46758     -1.66876      3.85177         0.005792      0.023930     -0.022435
      2.54717      5.90001      0.83258        -0.003616      0.009963      0.002613
      4.89641      1.77837      4.13592        -0.003616     -0.009963     -0.002613
      4.82897     13.45983      0.93700         0.002012      0.033710     -0.024205
      2.47972      9.52955      4.03150         0.002012     -0.033710      0.024205
 -----------------------------------------------------------------------------------
    total drift:                                0.076444      0.017682      0.000656
```

Its 36 atoms have −543.1516 eV, or −15.08754 eV each, and its largest force is 0.042 eV/Å. Those leftover forces are taken off the slab's, and the work that they do is added back to its energy, so that only the face moves the atoms.

The slab's point 1:

```
       N       E                     dE             d eps       ncg     rms          rms(c)
DAV:   1    -0.107835564694E+04   -0.10784E+04   -0.18079E+01  1815   0.180E+01    0.887E+01
DAV:   2    -0.107838337785E+04   -0.27731E-01   -0.87238E-01  2640   0.273E+00    0.779E+01
DAV:   3    -0.107843407007E+04   -0.50692E-01   -0.96123E-01  2400   0.366E+00    0.377E+01
DAV:   4    -0.107832012401E+04    0.11395E+00   -0.22495E-01  2265   0.219E+00    0.307E+00
DAV:   5    -0.107831362306E+04    0.65010E-02   -0.68417E-02  2280   0.115E+00    0.294E+00
DAV:   6    -0.107831443411E+04   -0.81105E-03   -0.82179E-03  2205   0.347E-01    0.733E-01
DAV:   7    -0.107831280212E+04    0.16320E-02   -0.44153E-03  2265   0.412E-01    0.169E+00
DAV:   8    -0.107831264727E+04    0.15486E-03   -0.16983E-03  2175   0.169E-01    0.116E-01
DAV:   9    -0.107831260914E+04    0.38129E-04   -0.26725E-04  2085   0.100E-01    0.624E-02
DAV:  10    -0.107831257856E+04    0.30574E-04   -0.36823E-05  1185   0.403E-02    0.363E-02
DAV:  11    -0.107831256571E+04    0.12849E-04   -0.56217E-05  1485   0.244E-02
   1 F= -.10783126E+04 E0= -.10783126E+04  d E =-.256156E-44

  FREE ENERGIE OF THE ION-ELECTRON SYSTEM (eV)
  ---------------------------------------------------
  free  energy   TOTEN  =     -1078.31256571 eV

  energy  without entropy=    -1078.31256571  energy(sigma->0) =    -1078.31256571

 POSITION                                       TOTAL-FORCE (eV/Angst)
 -----------------------------------------------------------------------------------
      2.28034      5.64898      7.87634        -0.024169      0.010320      0.249469
      0.68734     13.27757      7.70816         0.131675      0.032012      0.250451
      3.61477      8.13500      7.95455         0.023427     -0.003655      0.198130
      1.26370      9.88159      7.35692         0.111568     -0.037737      0.200450
      3.72283      0.29098      8.09419        -0.009398      0.012512      0.172065
      1.29282      2.12076      7.40880        -0.098337     -0.056619      0.213033
      3.11134     11.38196      8.67426        -0.034428     -0.043240      0.084795
      4.22338      3.57731      8.75583         0.037356     -0.046595      0.069006
      1.26261      7.84017      9.20145         0.007900      0.030087      0.038483
      1.41567      0.09075      9.23969         0.018426      0.000228      0.058060
      3.61784      9.06733     10.46969         0.010698     -0.007898      0.030338
      1.26352     12.99290     10.44115        -0.018733     -0.004645      0.017245
      1.40850      5.26321     10.54856         0.012260      0.019419      0.001776
      3.71855      1.39833     10.59960        -0.011461     -0.030551     -0.002854
      3.65057     13.93556     10.57216         0.006238      0.018054      0.006869
      1.31305     10.15666     10.40776        -0.012282     -0.008356      0.057724
      1.36396      2.39680     10.46691        -0.009444     -0.022885      0.025428
      3.72845      6.25582     10.68685         0.002338      0.006812      0.010394
      1.24138     15.26846     11.82406        -0.008452      0.129273     -0.057310
      1.48210      7.53283     11.84845        -0.012236      0.138981     -0.009635
      4.32781     11.65034     12.11775         0.031722     -0.004939      0.002849
      3.01207      3.87712     12.13996        -0.045575      0.008902     -0.006069
      2.05124     13.01121     12.86174         0.016411      0.009580      0.092120
      3.64870     15.10817     12.92874        -0.019893     -0.050458      0.029514
      0.63319      5.34216     13.01490        -0.020740      0.036267      0.143913
      3.71894      7.34571     13.04614         0.048887     -0.024793     -0.039323
      0.41977      2.25990     13.26244         0.008096      0.057443     -0.185250
      2.35334      9.78762     13.32988        -0.002095      0.043866     -0.095356
      0.00409     13.24751     14.18583        -0.002095     -0.043866      0.095356
      2.76901      5.46422     14.25328         0.008096     -0.057443      0.185250
      1.36969      0.37841     14.46957         0.048887      0.024793      0.039323
      2.98244      2.38196     14.50081        -0.020740     -0.036267     -0.143913
      1.29945      7.92696     14.58697        -0.019893      0.050458     -0.029514
      4.40048     10.02392     14.65397         0.016411     -0.009580     -0.092120
      0.66283      3.84700     15.37575        -0.045575     -0.008902      0.006069
      1.97857     11.38480     15.39797         0.031722      0.004939     -0.002849
      3.83135      0.19129     15.66726        -0.012236     -0.138981      0.009635
      3.59062      7.76667     15.69165        -0.008452     -0.129273      0.057310
      1.37921      1.46830     16.82886         0.002338     -0.006812     -0.010394
      3.71320      5.32732     17.04880        -0.009444      0.022885     -0.025428
      3.66230     12.87848     17.10795        -0.012282      0.008356     -0.057724
      1.30132      9.09957     16.94355         0.006238     -0.018054     -0.006869
      1.36931      6.32579     16.91611        -0.011461      0.030551      0.002854
      3.75774      2.46091     16.96715         0.012260     -0.019419     -0.001776
      3.61277     10.04223     17.07456        -0.018733      0.004645     -0.017245
      1.26859     13.96780     17.04603         0.010698      0.007898     -0.030338
      3.76491      7.63337     18.27602         0.018426     -0.000228     -0.058060
      3.61186     15.19496     18.31426         0.007900     -0.030087     -0.038483
      1.87414      4.14681     18.75988         0.037356      0.046595     -0.069006
      0.76209     11.65317     18.84145        -0.034428      0.043240     -0.084795
      3.64206      5.60336     20.10691        -0.098337      0.056619     -0.213033
      1.37359      7.43313     19.42152        -0.009398     -0.012512     -0.172065
      3.61295     13.15354     20.15879         0.111568      0.037737     -0.200450
      1.26553     14.90013     19.56117         0.023427      0.003655     -0.198130
      3.03658      9.75756     19.80756         0.131675     -0.032012     -0.250451
      4.62958      2.07514     19.63937        -0.024169     -0.010320     -0.249469
      0.07282      5.91262      8.64260        -0.050752     -0.022035     -0.044210
      0.15457      9.36848     12.40400        -0.071234     -0.090589     -0.348178
      2.50381     13.66665     15.11171        -0.071234      0.090589      0.348178
      2.42207      1.81150     18.87311        -0.050752      0.022035      0.044210
      2.53440     13.57887      8.66019        -0.048077      0.006976      0.003788
      2.46758      1.71450     12.39033         0.071052     -0.048399     -0.284859
      0.11834      6.00962     15.12538         0.071052      0.048399      0.284859
      0.18516      9.45627     18.85553        -0.048077     -0.006976     -0.003788
      2.39741      9.46186      8.84837        -0.074136     -0.053545     -0.036155
      0.23327      1.67686      8.95212         0.032378      0.060547     -0.083864
      0.19792     13.57839     12.10618         0.212419      0.008313     -0.326072
      2.47972      5.82720     12.21061        -0.211407      0.012824     -0.493674
      0.13047      1.89692     15.30511        -0.211407     -0.012824      0.493674
      2.54717      9.45674     15.40953         0.212419     -0.008313      0.326072
      2.58251      6.04725     18.56360         0.032378     -0.060547      0.083864
      0.04816     13.57327     18.66734        -0.074136      0.053545      0.036155
 -----------------------------------------------------------------------------------
    total drift:                                0.007909      0.000143     -0.000226
```

The slab's point 2:

```
       N       E                     dE             d eps       ncg     rms          rms(c)
DAV:   1    -0.106573303366E+04   -0.10657E+04   -0.24093E+03  1695   0.172E+02    0.188E+01
DAV:   2    -0.107810342845E+04   -0.12370E+02   -0.12472E+02  1830   0.472E+01    0.401E+00
DAV:   3    -0.107856841931E+04   -0.46499E+00   -0.49514E+00  2295   0.688E+00    0.384E+00
DAV:   4    -0.107847857844E+04    0.89841E-01   -0.23444E-01  2190   0.184E+00    0.288E+00
DAV:   5    -0.107844847742E+04    0.30101E-01   -0.23122E-01  2160   0.195E+00    0.128E+00
DAV:   6    -0.107845654453E+04   -0.80671E-02   -0.79422E-02  2220   0.911E-01    0.770E-01
DAV:   7    -0.107845136399E+04    0.51805E-02   -0.30341E-02  2430   0.878E-01    0.417E-01
DAV:   8    -0.107845134643E+04    0.17553E-04   -0.70973E-03  2370   0.338E-01    0.341E-01
DAV:   9    -0.107845057988E+04    0.76656E-03   -0.17270E-03  2295   0.176E-01    0.114E-01
DAV:  10    -0.107845035624E+04    0.22364E-03   -0.24676E-04  2160   0.124E-01    0.403E-02
DAV:  11    -0.107845055426E+04   -0.19802E-03   -0.31078E-04  2145   0.116E-01    0.453E-02
DAV:  12    -0.107845091566E+04   -0.36141E-03   -0.20253E-04  1995   0.584E-02    0.377E-02
DAV:  13    -0.107845149300E+04   -0.57734E-03   -0.17515E-04  1770   0.936E-02    0.140E-02
DAV:  14    -0.107845190565E+04   -0.41265E-03   -0.42277E-04  2070   0.938E-02    0.191E-02
DAV:  15    -0.107845202896E+04   -0.12332E-03   -0.20260E-04  2130   0.553E-02    0.384E-02
DAV:  16    -0.107845211350E+04   -0.84540E-04   -0.78806E-06  1170   0.141E-02    0.332E-02
DAV:  17    -0.107845255261E+04   -0.43911E-03   -0.52102E-05  1410   0.282E-02    0.128E-02
DAV:  18    -0.107845267552E+04   -0.12291E-03   -0.30269E-05  1380   0.219E-02    0.842E-03
DAV:  19    -0.107845270048E+04   -0.24967E-04   -0.10509E-05  1275   0.131E-02    0.629E-03
DAV:  20    -0.107845274887E+04   -0.48385E-04   -0.63940E-06  1230   0.158E-02    0.422E-03
DAV:  21    -0.107845277493E+04   -0.26061E-04   -0.74725E-06  1155   0.111E-02    0.376E-03
DAV:  22    -0.107845278414E+04   -0.92096E-05   -0.65337E-06  1305   0.835E-03
   1 F= -.10784528E+04 E0= -.10784528E+04  d E =-.484477E-47

  FREE ENERGIE OF THE ION-ELECTRON SYSTEM (eV)
  ---------------------------------------------------
  free  energy   TOTEN  =     -1078.45278414 eV

  energy  without entropy=    -1078.45278414  energy(sigma->0) =    -1078.45278414
```

The slab's point 3, which is its lowest:

```
       N       E                     dE             d eps       ncg     rms          rms(c)
DAV:   1    -0.107817295107E+04   -0.10782E+04   -0.11193E+02  1665   0.382E+01    0.186E+00
DAV:   2    -0.107844820835E+04   -0.27526E+00   -0.30315E+00  1920   0.703E+00    0.716E-01
DAV:   3    -0.107845538615E+04   -0.71778E-02   -0.56896E-02  2160   0.745E-01    0.632E-01
DAV:   4    -0.107845394235E+04    0.14438E-02   -0.52945E-03  2355   0.272E-01    0.410E-01
DAV:   5    -0.107845446491E+04   -0.52256E-03   -0.74532E-03  2115   0.330E-01    0.142E-01
DAV:   6    -0.107845480427E+04   -0.33936E-03   -0.17826E-03  2580   0.164E-01    0.129E-01
DAV:   7    -0.107845478499E+04    0.19281E-04   -0.21364E-04  2115   0.577E-02
   1 F= -.10784548E+04 E0= -.10784548E+04  d E =-.585386E-44

  FREE ENERGIE OF THE ION-ELECTRON SYSTEM (eV)
  ---------------------------------------------------
  free  energy   TOTEN  =     -1078.45478499 eV

  energy  without entropy=    -1078.45478499  energy(sigma->0) =    -1078.45478499

 POSITION                                       TOTAL-FORCE (eV/Angst)
 -----------------------------------------------------------------------------------
      2.31199      5.61072      8.00779        -0.002799     -0.028149      0.024906
      0.64778     13.25031      7.84995        -0.014825     -0.029808      0.025995
      3.60372      8.07290      8.06814         0.043529     -0.016760      0.002568
      1.27880      9.83513      7.38449         0.011183     -0.040861     -0.008912
      3.73596      0.24461      8.17477        -0.016391      0.008826     -0.002329
      1.27472      2.10477      7.45211         0.003570      0.000065      0.011364
      3.09344     11.33353      8.74302        -0.000044     -0.028336     -0.008911
      4.21815      3.53073      8.84602        -0.008443      0.014364      0.014127
      1.22187      7.81498      9.25455        -0.017792     -0.041818      0.009557
      1.45337      0.07310      9.28018        -0.003793     -0.010271      0.017372
      3.57096      9.05148     10.52841         0.001460      0.004538      0.037834
      1.27355     12.96777     10.47071        -0.000537     -0.006776      0.006916
      1.40019      5.24261     10.57227        -0.012140      0.007164     -0.020718
      3.73064      1.36392     10.63559         0.005806     -0.010093      0.009914
      3.65375     13.93861     10.58001         0.003190     -0.004251      0.007988
      1.26817     10.15528     10.42229        -0.026005     -0.012990      0.005613
      1.37774      2.38841     10.49669         0.006374     -0.003554      0.006650
      3.72740      6.26685     10.69987         0.017941     -0.001282     -0.025166
      1.24138     15.26846     11.82406        -0.018680      0.094020     -0.036939
      1.48210      7.53283     11.84845        -0.010834      0.101936      0.013352
      4.32781     11.65034     12.11775        -0.003665      0.012068      0.013076
      3.01207      3.87712     12.13996        -0.002660      0.016834     -0.007705
      2.05124     13.01121     12.86174         0.035168      0.014091      0.135707
      3.64870     15.10817     12.92874        -0.018334     -0.068149      0.050920
      0.63319      5.34216     13.01490        -0.030307      0.036038      0.164386
      3.71894      7.34571     13.04614         0.048081     -0.030357     -0.016429
      0.41977      2.25990     13.26244        -0.010515      0.062000     -0.160260
      2.35334      9.78762     13.32988         0.016429      0.049800     -0.071692
      0.00409     13.24751     14.18583         0.016429     -0.049800      0.071692
      2.76901      5.46422     14.25328        -0.010515     -0.062000      0.160260
      1.36969      0.37841     14.46957         0.048081      0.030357      0.016429
      2.98244      2.38196     14.50081        -0.030307     -0.036038     -0.164386
      1.29945      7.92696     14.58697        -0.018334      0.068149     -0.050920
      4.40048     10.02392     14.65397         0.035168     -0.014091     -0.135707
      0.66283      3.84700     15.37575        -0.002660     -0.016834      0.007705
      1.97857     11.38480     15.39797        -0.003665     -0.012068     -0.013076
      3.83135      0.19129     15.66726        -0.010834     -0.101936     -0.013352
      3.59062      7.76667     15.69165        -0.018680     -0.094020      0.036939
      1.37815      1.45727     16.81584         0.017941      0.001282      0.025166
      3.72698      5.33570     17.01902         0.006374      0.003554     -0.006650
      3.61741     12.87985     17.09342        -0.026005      0.012990     -0.005613
      1.30451      9.09652     16.93570         0.003190      0.004251     -0.007988
      1.38139      6.36020     16.88013         0.005806      0.010093     -0.009914
      3.74943      2.48151     16.94344        -0.012140     -0.007164      0.020718
      3.62280     10.06736     17.04501        -0.000537      0.006776     -0.006916
      1.22171     13.98365     16.98730         0.001460     -0.004538     -0.037834
      3.80262      7.65102     18.23553        -0.003793      0.010271     -0.017372
      3.57112     15.22015     18.26117        -0.017792      0.041818     -0.009557
      1.86891      4.19339     18.66970        -0.008443     -0.014364     -0.014127
      0.74419     11.70160     18.77269        -0.000044      0.028336      0.008911
      3.62397      5.61935     20.06361         0.003570     -0.000065     -0.011364
      1.38672      7.47951     19.34095        -0.016391     -0.008826      0.002329
      3.62804     13.20000     20.13123         0.011183      0.040861      0.008912
      1.25447     14.96223     19.44757         0.043529      0.016760     -0.002568
      2.99702      9.78482     19.66576        -0.014825      0.029808     -0.025995
      4.66123      2.11340     19.50792        -0.002799      0.028149     -0.024906
      0.05325      5.86258      8.68541         0.008886      0.017395      0.011528
      0.15457      9.36848     12.40400        -0.076795     -0.110463     -0.019856
      2.50381     13.66665     15.11171        -0.076795      0.110463      0.019856
      2.40250      1.86154     18.83030         0.008886     -0.017395     -0.011528
      2.54614     13.53474      8.70675         0.008067      0.022547     -0.018988
      2.46758      1.71450     12.39033         0.078668     -0.071284      0.015967
      0.11834      6.00962     15.12538         0.078668      0.071284     -0.015967
      0.19690      9.50039     18.80896         0.008067     -0.022547      0.018988
      2.36938      9.41642      8.90165        -0.005156      0.001245      0.024629
      0.24629      1.63770      9.00245        -0.001763     -0.005336     -0.016309
      0.19792     13.57839     12.10618         0.272099     -0.034441      0.061273
      2.47972      5.82720     12.21061        -0.278973     -0.003456     -0.145510
      0.13047      1.89692     15.30511        -0.278973      0.003456      0.145510
      2.54717      9.45674     15.40953         0.272099      0.034441     -0.061273
      2.59553      6.08642     18.51326        -0.001763      0.005336      0.016309
      0.02014     13.61871     18.61407        -0.005156     -0.001245     -0.024629
 -----------------------------------------------------------------------------------
    total drift:                               -0.091285      0.002115      0.000996
```

For each point the relaxation's driver returned the following. Its force is the largest on a free atom, after the crystal's are taken off.

| Point | Energy (eV) | Work added back (eV) | Largest force (eV/Å) | Surface energy (J/m²) | Expected further fall (J/m²) | Electronic cycles |
| --- | --- | --- | --- | --- | --- | --- |
| 1 | −1078.3126 | −0.0293 | 0.277 | 0.8865 | 0.0145 | 11 |
| 2 | −1078.4528 | −0.0278 | 0.046 | 0.8711 | 0.0003 | 22 |
| 3 | −1078.4548 | −0.0288 | 0.040 | 0.8708 | 0.0017 | 7 |

At the lowest point, γ = (E_slab + W − N e_crystal)/2A = (−1078.4548 + (−0.0288) − 72 × (−15.08754))/(2 × 71.94) = 0.05435 eV/Å², or 0.871 J/m². PET-OMat gave 0.653. The largest force on a held atom is 0.31 eV/Å. The relaxation ends here, since a further step is expected to gain under 0.004 J/m².

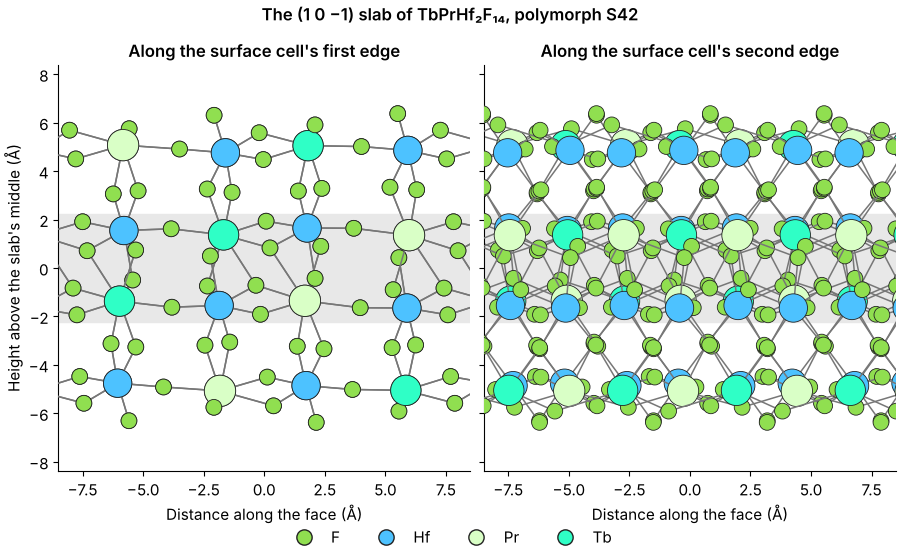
The (1 0 −1) slab at its lowest point in DFT, seen edge on from two directions, with vacuum above and below. The grey band spans the atoms that were held where the crystal has them.

To test the thickness, the same cut is relaxed in PET-OMat with more repeats and a deeper skin of free atoms, in the cut's own symmetry. It returned:

| Atoms | Thickness (Å) | Energy (eV) | Crystal's energy per atom (eV) | γ (J/m²) |
| --- | --- | --- | --- | --- |
| 72 | 11.96 | −503.6087 | −7.075987 | 0.6528 |
| 108 | 18.36 | −758.4348 | −7.075987 | 0.6427 |

Once relaxed it has F outermost. The atom that moved most is F 51, by 1.14 Å. The atoms are numbered in the order of VASP's output. In the table x and y lie in the face and z is the height above the slab's middle, all in Å. The move is from the atom's place in the crystal, and a positive outward move is away from the middle. Neighbours are counted out to the bonds' cutoffs.

| Atom | x | y | z | Move | Outward | Neighbours in the crystal, as cut and relaxed |
| --- | --- | --- | --- | --- | --- | --- |
| F 1 | 2.312 | 5.611 | −5.750 | 0.235 | −0.228 | 3, 2, 2 |
| F 2 | 0.648 | 13.250 | −5.908 | 0.275 | −0.003 | 3, 2, 2 |
| F 3 | 3.604 | 8.073 | −5.690 | 0.131 | −0.004 | 3, 2, 2 |
| F 4 | 1.279 | 9.835 | −6.373 | 0.977 | +0.710 | 2, 1, 1 |
| F 5 | 3.736 | 0.245 | −5.583 | 0.088 | +0.006 | 3, 2, 2 |
| F 6 | 1.275 | 2.105 | −6.306 | 1.138 | +0.796 | 2, 1, 1 |
| F 7 | 3.093 | 11.334 | −5.015 | 0.282 | +0.227 | 2, 2, 2 |
| F 8 | 4.218 | 3.531 | −4.912 | 0.253 | +0.146 | 2, 2, 2 |
| F 9 | 1.222 | 7.815 | −4.503 | 0.260 | +0.007 | 2, 2, 2 |
| F 10 | 1.453 | 0.073 | −4.478 | 0.213 | +0.006 | 2, 2, 2 |
| F 11 | 3.571 | 9.051 | −3.229 | 0.232 | −0.142 | 2, 2, 2 |
| F 12 | 1.274 | 12.968 | −3.287 | 0.070 | −0.022 | 2, 2, 2 |
| F 13 | 1.400 | 5.243 | −3.186 | 0.101 | −0.048 | 2, 2, 2 |
| F 14 | 3.731 | 1.364 | −3.122 | 0.154 | −0.109 | 2, 2, 2 |
| F 15 | 3.654 | 13.939 | −3.178 | 0.035 | +0.003 | 2, 2, 2 |
| F 16 | 1.268 | 10.155 | −3.336 | 0.279 | +0.164 | 2, 2, 2 |
| F 17 | 1.378 | 2.388 | −3.261 | 0.237 | +0.165 | 2, 2, 2 |
| F 18 | 3.727 | 6.267 | −3.058 | 0.042 | +0.023 | 2, 2, 2 |
| F 19 | 1.241 | 15.268 | −1.934 | held |  | 2, 2, 2 |
| F 20 | 1.482 | 7.533 | −1.909 | held |  | 2, 2, 2 |
| F 21 | 4.328 | 11.650 | −1.640 | held |  | 2, 2, 2 |
| F 22 | 3.012 | 3.877 | −1.618 | held |  | 2, 2, 2 |
| F 23 | 2.051 | 13.011 | −0.896 | held |  | 2, 2, 2 |
| F 24 | 3.649 | 15.108 | −0.829 | held |  | 3, 3, 3 |
| F 25 | 0.633 | 5.342 | −0.743 | held |  | 2, 2, 2 |
| F 26 | 3.719 | 7.346 | −0.712 | held |  | 3, 3, 3 |
| F 27 | 0.420 | 2.260 | −0.495 | held |  | 3, 3, 3 |
| F 28 | 2.353 | 9.788 | −0.428 | held |  | 3, 3, 3 |
| F 29 | 0.004 | 13.248 | 0.428 | held |  | 3, 3, 3 |
| F 30 | 2.769 | 5.464 | 0.495 | held |  | 3, 3, 3 |
| F 31 | 1.370 | 0.378 | 0.712 | held |  | 3, 3, 3 |
| F 32 | 2.982 | 2.382 | 0.743 | held |  | 2, 2, 2 |
| F 33 | 1.299 | 7.927 | 0.829 | held |  | 3, 3, 3 |
| F 34 | 4.400 | 10.024 | 0.896 | held |  | 2, 2, 2 |
| F 35 | 0.663 | 3.847 | 1.618 | held |  | 2, 2, 2 |
| F 36 | 1.979 | 11.385 | 1.640 | held |  | 2, 2, 2 |
| F 37 | 3.831 | 0.191 | 1.909 | held |  | 2, 2, 2 |
| F 38 | 3.591 | 7.767 | 1.934 | held |  | 2, 2, 2 |
| F 39 | 1.378 | 1.457 | 3.058 | 0.042 | +0.023 | 2, 2, 2 |
| F 40 | 3.727 | 5.336 | 3.261 | 0.237 | +0.165 | 2, 2, 2 |
| F 41 | 3.617 | 12.880 | 3.336 | 0.279 | +0.164 | 2, 2, 2 |
| F 42 | 1.305 | 9.097 | 3.178 | 0.035 | +0.003 | 2, 2, 2 |
| F 43 | 1.381 | 6.360 | 3.122 | 0.154 | −0.109 | 2, 2, 2 |
| F 44 | 3.749 | 2.482 | 3.186 | 0.101 | −0.048 | 2, 2, 2 |
| F 45 | 3.623 | 10.067 | 3.287 | 0.070 | −0.022 | 2, 2, 2 |
| F 46 | 1.222 | 13.984 | 3.229 | 0.232 | −0.142 | 2, 2, 2 |
| F 47 | 3.803 | 7.651 | 4.478 | 0.213 | +0.006 | 2, 2, 2 |
| F 48 | 3.571 | 15.220 | 4.503 | 0.260 | +0.007 | 2, 2, 2 |
| F 49 | 1.869 | 4.193 | 4.912 | 0.253 | +0.146 | 2, 2, 2 |
| F 50 | 0.744 | 11.702 | 5.015 | 0.282 | +0.227 | 2, 2, 2 |
| F 51 | 3.624 | 5.619 | 6.306 | 1.138 | +0.796 | 2, 1, 1 |
| F 52 | 1.387 | 7.480 | 5.583 | 0.088 | +0.006 | 3, 2, 2 |
| F 53 | 3.628 | 13.200 | 6.373 | 0.977 | +0.710 | 2, 1, 1 |
| F 54 | 1.254 | 14.962 | 5.690 | 0.131 | −0.004 | 3, 2, 2 |
| F 55 | 2.997 | 9.785 | 5.908 | 0.275 | −0.003 | 3, 2, 2 |
| F 56 | −0.037 | 2.113 | 5.750 | 0.235 | −0.228 | 3, 2, 2 |
| Pr 57 | 0.053 | 5.863 | −5.072 | 0.163 | +0.020 | 9, 7, 7 |
| Pr 58 | 0.155 | 9.368 | −1.354 | held |  | 9, 9, 9 |
| Pr 59 | 2.504 | 13.667 | 1.354 | held |  | 9, 9, 9 |
| Pr 60 | 2.402 | 1.862 | 5.072 | 0.163 | +0.020 | 9, 7, 7 |
| Tb 61 | 2.546 | 13.535 | −5.051 | 0.134 | +0.013 | 9, 7, 7 |
| Tb 62 | 2.468 | 1.714 | −1.368 | held |  | 9, 9, 9 |
| Tb 63 | 0.118 | 6.010 | 1.368 | held |  | 9, 9, 9 |
| Tb 64 | 0.197 | 9.500 | 5.051 | 0.134 | +0.013 | 9, 7, 7 |
| Hf 65 | 2.369 | 9.416 | −4.856 | 0.158 | −0.002 | 7, 6, 6 |
| Hf 66 | 0.246 | 1.638 | −4.755 | 0.149 | +0.001 | 7, 6, 6 |
| Hf 67 | 0.198 | 13.578 | −1.652 | held |  | 7, 7, 7 |
| Hf 68 | 2.480 | 5.827 | −1.547 | held |  | 7, 7, 7 |
| Hf 69 | 0.130 | 1.897 | 1.547 | held |  | 7, 7, 7 |
| Hf 70 | 2.547 | 9.457 | 1.652 | held |  | 7, 7, 7 |
| Hf 71 | 2.596 | 6.086 | 4.755 | 0.149 | +0.001 | 7, 6, 6 |
| Hf 72 | 0.020 | 13.619 | 4.856 | 0.158 | −0.002 | 7, 6, 6 |

These are the cut slab's bonds that have an atom within 2 Å of the outermost ones, with the same pairs of atoms after relaxing.

| Bond | Count | Mean and range as cut (Å) | Relaxed (Å) |
| --- | --- | --- | --- |
| Hf–F | 24 | 2.048 (2.01 to 2.14) | 2.008 (1.91 to 2.06) |
| Pr–F | 14 | 2.415 (2.32 to 2.70) | 2.417 (2.30 to 2.57) |
| Tb–F | 14 | 2.339 (2.22 to 2.84) | 2.343 (2.10 to 2.94) |

The surface stress f is the face's pull on the crystal along it. VASP printed these stresses for the slab's lowest point and then for the crystal, where a negative one is tension. x and y are those of the coordinates above, in which the surface cell's edges are (4.698, 0.000) and (0.000, 15.311) Å.

```
  Direction    XX          YY          ZZ          XY          YZ          ZX
  in kB     -13.72653    -9.39804    -1.98276     0.00000    -0.05742     0.00000

  Direction    XX          YY          ZZ          XY          YZ          ZX
  in kB      -3.86003    -4.52984    -4.15990     0.00000    -0.13416     0.00000
```

With the slab's cell of 1979.4 Å³, and the 921.7 Å³ that its atoms fill in the crystal, f = −0.01 (σ_slab V_slab − σ_crystal V_crystal)/2A in N/m. So f_xx = −0.01 × (−13.727 × 1979.4 − (−3.860) × 921.7)/(2 × 71.94) = 1.64 N/m, and likewise f_yy = 1.00 and f_xy = 0.00. Its principal values are 1.00 and 1.64 N/m. A positive value means that the face would shrink, and each is the mean of the slab's two sides.

At point 2, one step from the lowest, the slab's stress was:

```
  Direction    XX          YY          ZZ          XY          YZ          ZX
  in kB     -13.66420    -9.21890    -2.35256     0.00000     0.04450    -0.00000
```

That step changes a principal value by at most 0.02 N/m.

The error bar of this face's principal stresses, in N/m, is 0.025 for the last step and 0.018 for the mesh, as tested on (100), which combine as √(0.025² + 0.018²) = 0.031. It leaves out the thickness and the held atoms.

By Tersoff and Hamann's rule, an STM's current follows the density of the states between the Fermi level and the bias, at the tip. The tip is set to follow the density that those states have on average 2.5 Å above the outermost atom, or 8 times their largest near 5 Å if that is more. From VASP's partial densities the program returned:

| States | Window on the slab's zero (eV) | Levels in it | Density followed (e/Å³) | Lowest and highest tip (Å) | Corrugation (Å) |
| --- | --- | --- | --- | --- | --- |
| empty | 2.23 to 2.74 | 26 | 1.51e−04 | 0.92 and 3.27 | at least 2.35 |

The tip is kept between −2.0 and 5 Å. An image that rests on few levels depends on the k-mesh. A crystal with a gap would have to be doped, or be a thin film on a conductor, to be imaged.

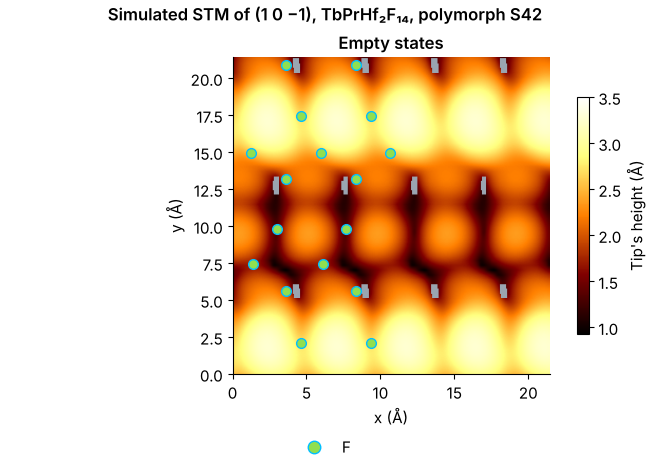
The (1 0 −1) slab's upper side in a simulated constant-current STM, from its empty states within 0.5 eV of the gap. Heights are from the outermost atom, and the atoms within 1.2 Å of that are marked in the left half. In the grey areas the tip came within 1.5 Å of an atom, or within 0.15 Å of its lowest allowed height, before it reached that current, and gaps of under about 1 Å between such areas are grey too.

#### The (001) face

The slab has 72 atoms in 2 repeats of the crystal, and as cut is 19.4 Å thick between its outermost atoms, with 15.6 Å of vacuum. Its surface cell is 4.698 by 10.238 Å at 103.3°, with an area of 46.82 Å², and its k-mesh is 3×2×1. The cut breaks 3 Hf–F bonds, 2 Pr–F bonds and 2 Tb–F bonds in each surface cell. For speed the projectors are applied in real space, here and in the crystal's run. Its two sides differ, so a dipole correction is applied, and the energy is the mean of the two. The 30 atoms nearest the middle are held.

The crystal itself is calculated first, in a cell with the same surface vectors and a 3×2×2 mesh, so that errors of the mesh cancel. VASP printed:

```
  FREE ENERGIE OF THE ION-ELECTRON SYSTEM (eV)
  ---------------------------------------------------
  free  energy   TOTEN  =      -543.15418739 eV

  energy  without entropy=     -543.15418739  energy(sigma->0) =     -543.15418739

 POSITION                                       TOTAL-FORCE (eV/Angst)
 -----------------------------------------------------------------------------------
      2.05124      4.36530      8.07080         0.005261     -0.004817      0.031358
      2.35334      1.59515      6.35707        -0.004910      0.024857     -0.003737
      1.48211      0.82038      3.77279        -0.008771      0.008908      0.017380
      1.24138      8.49337      6.86694        -0.011982     -0.000459      0.011361
      1.24138      6.76140      8.72707        -0.011982      0.000459     -0.011361
     -1.04979      9.32631      6.12382        -0.013831      0.024318      0.008015
      1.20736      5.88615      6.19690        -0.002919      0.000774      0.002238
     -1.07193      8.69803      8.65851         0.001539      0.004911     -0.007383
     -0.37068      3.80119      6.62606         0.000450     -0.028298     -0.013760
     -0.37068     11.45358      8.96794         0.000450      0.028298      0.013760
     -0.86068      9.88700      1.29013        -0.010698      0.023539     -0.010203
      1.48857      3.60435      4.46098        -0.010698     -0.023539      0.010203
     -2.64725     10.88946      7.52320         0.005261      0.004817     -0.031358
      0.00409      3.69509      9.23694        -0.004910     -0.024857      0.003737
      0.41977      7.65441      4.28501        -0.020270     -0.037049      0.000294
      0.63319      5.13433      2.49314        -0.012224     -0.012820     -0.011113
     -1.04979      5.92846      9.47019        -0.013831     -0.024318     -0.008015
     -0.97955      3.61973      1.18120         0.035116      0.015453     -0.000225
      1.36970      9.87162      4.56991         0.035116     -0.015453      0.000225
      1.48210      2.70645      1.97832        -0.008771     -0.008908     -0.017380
      3.75393      0.59137      2.11149         0.019182      0.010466     -0.021985
     -0.94456      2.93546      3.63962         0.019182     -0.010466      0.021985
      0.66283      7.79730      1.64596         0.005989     -0.002116      0.000736
     -1.68642      5.69405      4.10515         0.005989      0.002116     -0.000736
     -1.07193      6.55674      6.93549         0.001539     -0.004911      0.007383
     -3.49113      9.36861      9.39710        -0.002919     -0.000774     -0.002238
      2.76902      5.83694      1.46610        -0.020270      0.037049     -0.000294
     -1.71605      8.35703      3.25797        -0.012224      0.012820      0.011113
      0.15457      1.65752      0.37271         0.009897      0.005768      0.020889
      0.15457      1.86930      5.37841         0.009897     -0.005768     -0.020889
     -2.23091      7.51154      5.30364         0.008004      0.032456     -0.007688
      0.11834      5.97982      0.44747         0.008004     -0.032456      0.007688
      0.19792      9.96930      7.73732        -0.002850     -0.004981     -0.007120
      0.19792      5.28547      7.85668        -0.002850      0.004981      0.007120
      2.47972      4.24575      2.79740         0.003015     -0.042019     -0.002112
      0.13047      9.24561      2.95371         0.003015      0.042019      0.002112
 -----------------------------------------------------------------------------------
    total drift:                                0.077967     -0.000439      0.012104
```

Its 36 atoms have −543.1542 eV, or −15.08762 eV each, and its largest force is 0.042 eV/Å. Those leftover forces are taken off the slab's, and the work that they do is added back to its energy, so that only the face moves the atoms.

The slab's point 1:

```
       N       E                     dE             d eps       ncg     rms          rms(c)
DAV:   1    -0.108031954912E+04   -0.10803E+04   -0.17238E+01  3900   0.164E+01    0.932E+01
DAV:   2    -0.108028919223E+04    0.30357E-01   -0.12984E+00  4650   0.438E+00    0.825E+01
DAV:   3    -0.108055068620E+04   -0.26149E+00   -0.31823E+00  4440   0.684E+00    0.223E+01
DAV:   4    -0.108020276547E+04    0.34792E+00   -0.68944E-01  4560   0.347E+00    0.336E+00
DAV:   5    -0.108015244973E+04    0.50316E-01   -0.40341E-01  4440   0.228E+00    0.564E+00
DAV:   6    -0.108015161770E+04    0.83202E-03   -0.20428E-02  4215   0.509E-01    0.229E+00
DAV:   7    -0.108015087424E+04    0.74347E-03   -0.14285E-03  5535   0.216E-01    0.151E+00
DAV:   8    -0.108014976125E+04    0.11130E-02   -0.35692E-03  4485   0.366E-01    0.169E-01
DAV:   9    -0.108014988090E+04   -0.11965E-03   -0.10614E-03  3915   0.136E-01    0.739E-02
DAV:  10    -0.108014986081E+04    0.20089E-04   -0.87714E-05  3375   0.425E-02
   1 F= -.10801499E+04 E0= -.10801499E+04  d E =-.121206E-16

  FREE ENERGIE OF THE ION-ELECTRON SYSTEM (eV)
  ---------------------------------------------------
  free  energy   TOTEN  =     -1080.14986081 eV

  energy  without entropy=    -1080.14986081  energy(sigma->0) =    -1080.14986081

 dipolmoment           0.000000      0.000000     -0.583771 electrons x Angstroem

 POSITION                                       TOTAL-FORCE (eV/Angst)
 -----------------------------------------------------------------------------------
     -0.04970      3.98551      7.72086         0.045402      0.203875      0.279129
     -0.16550      9.46703      7.12229         0.085482      0.077078      0.415757
     -0.64839      6.60784      7.89487         0.111693     -0.151813      0.274882
      4.44255      0.49716      8.41124        -0.034124     -0.066825      0.123467
      2.13765      4.60195      9.21187         0.048977     -0.051933      0.221583
     -1.00051      8.69761      9.81298        -0.056479     -0.087080      0.158157
      1.33879      6.96225      9.62463         0.011772      0.031940      0.199776
      2.10883      1.75157      9.61838        -0.010443      0.089763      0.175634
      0.03636      3.68945     10.41561        -0.036504     -0.043735      0.135787
      1.24569      9.40928     10.58912         0.085114     -0.083032      0.165514
     -0.98103      5.98128     10.66123        -0.090384      0.011237      0.139107
      1.38633      5.41318     12.11770        -0.013712      0.029876      0.109337
      3.79965      1.68483     12.27629         0.051899     -0.040261      0.128688
      0.43151      7.60292     12.46145        -0.047208     -0.011305      0.106012
     -1.68311      9.56583     12.63258        -0.002738      0.090016      0.137674
     -0.86472      4.47214     12.95197         0.040883      0.056811      0.077487
      1.38779      2.34691     13.05169        -0.047865     -0.050256      0.080986
      2.98244      6.89774     13.48997         0.075607     -0.043562     -0.004106
      2.98244      0.15591     14.25480         0.017689      0.032645      0.038235
      1.40468      4.69887     14.63645         0.016232     -0.018171     -0.090363
      3.83135      2.58379     14.76962         0.004212      0.017833      0.003835
      0.66283      7.45747     15.10198        -0.004721     -0.007173      0.018435
     -1.92948      9.41783     15.28184        -0.018057     -0.000798     -0.011725
     -0.86068      5.36776     15.45781        -0.005299     -0.035367     -0.004460
      1.36970      1.67051     15.56674         0.029682      0.013551     -0.089991
      3.64870      1.12520     17.12065        -0.008824      0.032995      0.016228
     -1.14188      7.64957     17.19373        -0.007509      0.003287      0.010860
      0.00409      3.35856     17.35389        -0.005466      0.015212      0.002175
      1.97857      5.56460     17.62289        -0.000921     -0.029584     -0.017126
      1.24138      0.29226     17.86377        -0.019355      0.007806      0.023185
      1.27732      8.32016     17.93232         0.003544     -0.001354      0.007475
      2.05124      2.68835     18.52003        -0.000907     -0.005734     -0.025740
     -0.29800      6.12872     19.06763         0.000776      0.004318      0.027612
      3.62656      0.49691     19.65534         0.016556      0.018766     -0.001138
     -1.10786      8.52481     19.72390        -0.010852     -0.013774      0.098691
     -0.37068      3.25247     19.96477        -0.009234      0.002478     -0.002036
      2.35334      5.45851     20.23377         0.006399      0.018920     -0.008026
      1.20736      1.16750     20.39393        -0.005030     -0.047761      0.073745
      1.29946      7.69187     20.46701        -0.026106     -0.018291      0.007574
     -0.98505      7.08589     22.11139         0.028623      0.026946      0.025630
      1.50764      3.45984     22.08577        -0.028625      0.017186     -0.014608
     -1.85454      9.32099     22.40724        -0.022200      0.058935      0.009482
      3.02503      1.33279     22.50319         0.007501     -0.034570     -0.016402
      1.47420      6.23391     22.88078        -0.004174     -0.008846     -0.011121
     -0.95591      4.11103     22.95029         0.005704      0.007474     -0.042522
      0.66410      8.66007     23.35241        -0.007751     -0.013727     -0.032336
      0.60311      1.90192     23.96869        -0.032711      0.019601      0.018505
     -0.96598      6.44127     24.65840         0.027700     -0.019503      0.019875
      1.42611      4.29258     24.62395         0.005610     -0.046469     -0.008316
     -1.80795      9.23444     25.10429         0.016123      0.022324     -0.128829
      2.62475      1.25167     25.23081        -0.032090      0.017027     -0.058545
      1.39549      7.13585     25.40305         0.034659     -0.049342     -0.099376
      3.68855      3.36455     25.38298         0.048057      0.008229     -0.066128
      0.80337      3.05273     27.15187        -0.047363     -0.095204     -0.249654
      3.80132      0.26971     27.63270         0.136171      0.200175     -0.228495
      2.82288      5.40063     27.19671        -0.091247     -0.018567     -0.231866
      2.50828      3.43900     11.31884         0.005726      0.035353     -0.338239
      2.50382      3.63272     16.37524         0.027436      0.017223     -0.029853
      0.15457      5.18435     21.21243         0.028664      0.236138      0.291341
      0.28108      5.25031     26.36747         0.065798      0.032406      0.099804
      2.46723      7.74510     11.41483         0.006032     -0.029008     -0.369816
      0.11834      9.27495     16.30047         0.017546     -0.003549     -0.060880
      0.11834      9.50665     21.28719        -0.007603     -0.351138      0.336590
      0.04784      1.24475     26.13364        -0.041703      0.013530      0.093032
      2.63097      0.00269      8.88440        -0.022591     -0.039975     -0.532369
      0.18979      5.33586      9.03905        -0.123194     -0.088061     -0.584067
      0.13048      6.00916     13.79423        -0.057368      0.063708     -0.446627
      0.13047      1.04450     13.95054        -0.074247      0.063599     -0.449808
      0.19792      1.76819     18.73415        -0.016527      0.038589     -0.052359
      2.54717      7.04888     18.85351        -0.040390     -0.049602      0.008224
      2.48674      7.73892     23.75661        -0.029428     -0.072417      0.067556
      2.44916      2.79311     23.75726         0.027684      0.090938      0.079861
 -----------------------------------------------------------------------------------
    total drift:                                0.004154     -0.001476      0.104614
```

The slab's point 2:

```
       N       E                     dE             d eps       ncg     rms          rms(c)
DAV:   1    -0.106239104724E+04   -0.10624E+04   -0.30922E+03  3705   0.195E+02    0.336E+01
DAV:   2    -0.107999402875E+04   -0.17603E+02   -0.17694E+02  3975   0.513E+01    0.537E+00
DAV:   3    -0.108043407670E+04   -0.44005E+00   -0.48769E+00  4560   0.675E+00    0.597E+00
DAV:   4    -0.108030066918E+04    0.13341E+00   -0.31159E-01  4515   0.213E+00    0.494E+00
DAV:   5    -0.108027734276E+04    0.23326E-01   -0.10164E-01  4245   0.104E+00    0.334E+00
DAV:   6    -0.108026898345E+04    0.83593E-02   -0.80054E-02  4125   0.972E-01    0.760E-01
DAV:   7    -0.108026996875E+04   -0.98530E-03   -0.26471E-02  4860   0.590E-01    0.391E-01
DAV:   8    -0.108027008169E+04   -0.11294E-03   -0.40635E-03  4515   0.209E-01    0.318E-01
DAV:   9    -0.108027005067E+04    0.31018E-04   -0.20670E-03  4440   0.226E-01    0.297E-01
DAV:  10    -0.108026951168E+04    0.53899E-03   -0.10651E-03  4800   0.327E-01    0.263E-01
DAV:  11    -0.108026907108E+04    0.44060E-03   -0.13569E-03  5190   0.276E-01    0.170E-01
DAV:  12    -0.108026917828E+04   -0.10720E-03   -0.93576E-04  4125   0.118E-01    0.541E-02
DAV:  13    -0.108026924301E+04   -0.64734E-04   -0.68802E-05  3075   0.381E-02    0.535E-02
DAV:  14    -0.108026959308E+04   -0.35007E-03   -0.23156E-04  3060   0.280E-01    0.578E-02
DAV:  15    -0.108026991459E+04   -0.32152E-03   -0.70114E-04  4800   0.145E-01    0.696E-02
DAV:  16    -0.108026995129E+04   -0.36698E-04   -0.20422E-04  4155   0.502E-02    0.375E-02
DAV:  17    -0.108026994163E+04    0.96619E-05   -0.31578E-06  2370   0.855E-03
   1 F= -.10802699E+04 E0= -.10802699E+04  d E =-.168651E-25

  FREE ENERGIE OF THE ION-ELECTRON SYSTEM (eV)
  ---------------------------------------------------
  free  energy   TOTEN  =     -1080.26994163 eV

  energy  without entropy=    -1080.26994163  energy(sigma->0) =    -1080.26994163

 dipolmoment           0.000000      0.000000     -0.471276 electrons x Angstroem
```

The slab's point 3, which is its lowest:

```
       N       E                     dE             d eps       ncg     rms          rms(c)
DAV:   1    -0.108012908100E+04   -0.10801E+04   -0.53464E+01  3330   0.258E+01    0.121E+00
DAV:   2    -0.108027136609E+04   -0.14229E+00   -0.13442E+00  4095   0.406E+00    0.598E-01
DAV:   3    -0.108027443364E+04   -0.30676E-02   -0.27797E-02  4560   0.541E-01    0.481E-01
DAV:   4    -0.108027405470E+04    0.37893E-03   -0.20015E-03  4590   0.142E-01    0.374E-01
DAV:   5    -0.108027429196E+04   -0.23726E-03   -0.44899E-03  4350   0.278E-01    0.101E-01
DAV:   6    -0.108027467540E+04   -0.38344E-03   -0.13621E-03  4695   0.103E-01    0.999E-02
DAV:   7    -0.108027470338E+04   -0.27974E-04   -0.92126E-05  3540   0.398E-02    0.796E-02
DAV:   8    -0.108027473147E+04   -0.28092E-04   -0.48454E-05  3030   0.415E-02    0.456E-02
DAV:   9    -0.108027479471E+04   -0.63243E-04   -0.72558E-05  3420   0.491E-02    0.215E-02
DAV:  10    -0.108027480392E+04   -0.92122E-05   -0.20524E-05  2445   0.330E-02
   1 F= -.10802748E+04 E0= -.10802748E+04  d E =-.121936E-17

  FREE ENERGIE OF THE ION-ELECTRON SYSTEM (eV)
  ---------------------------------------------------
  free  energy   TOTEN  =     -1080.27480392 eV

  energy  without entropy=    -1080.27480392  energy(sigma->0) =    -1080.27480392

 dipolmoment           0.000000      0.000000     -0.479883 electrons x Angstroem

 POSITION                                       TOTAL-FORCE (eV/Angst)
 -----------------------------------------------------------------------------------
     -0.04169      3.99305      7.80214         0.008723     -0.014808     -0.003296
     -0.11065      9.43306      7.23207         0.003851     -0.001995     -0.004043
     -0.70390      6.60193      8.03618         0.001259     -0.008779      0.011044
      4.48328      0.47037      8.54805         0.008446      0.004302     -0.018088
      2.14733      4.60313      9.28839         0.005477     -0.005706      0.030634
     -0.97194      8.67729      9.88763         0.004840      0.010540     -0.011852
      1.32899      6.96291      9.69903        -0.017010     -0.000995     -0.007195
      2.11359      1.75000      9.69534        -0.000609      0.009786      0.010446
      0.04525      3.67789     10.48108        -0.001728     -0.019474      0.001694
      1.25048      9.40995     10.69319        -0.007046      0.003739     -0.004892
     -0.98537      5.95480     10.75278        -0.010949     -0.023822     -0.010058
      1.37362      5.41040     12.14045         0.033883      0.014395     -0.007302
      3.80378      1.67260     12.28726        -0.008565      0.024550     -0.014998
      0.43370      7.60675     12.48859        -0.019065      0.036754     -0.001987
     -1.64824      9.57226     12.65520         0.005849     -0.004952     -0.005323
     -0.86898      4.46087     12.99363        -0.009984     -0.010954     -0.020974
      1.38581      2.35544     13.07528         0.019364      0.015104     -0.027285
      2.98244      6.89774     13.48997         0.031330     -0.070526      0.105313
      2.98244      0.15591     14.25480         0.035751      0.022671      0.035802
      1.40468      4.69887     14.63645         0.028293     -0.004624     -0.076721
      3.83135      2.58379     14.76962        -0.016478      0.012973      0.031858
      0.66283      7.45747     15.10198         0.000414     -0.022796      0.041863
     -1.92948      9.41783     15.28184        -0.029813     -0.014211      0.007060
     -0.86068      5.36776     15.45781        -0.010150     -0.008636      0.035504
      1.36970      1.67051     15.56674         0.031099      0.006175     -0.064878
      3.64870      1.12520     17.12065        -0.012575      0.030157      0.011313
     -1.14188      7.64957     17.19373        -0.004991      0.004003      0.006154
      0.00409      3.35856     17.35389        -0.007335      0.019982     -0.003020
      1.97857      5.56460     17.62289        -0.001653     -0.031915     -0.018815
      1.24138      0.29226     17.86377        -0.014775      0.001949      0.018607
      1.27732      8.32016     17.93232         0.000877     -0.001378      0.006547
      2.05124      2.68835     18.52003         0.001440     -0.003074     -0.031129
     -0.29800      6.12872     19.06763         0.000557      0.003058      0.028760
      3.62656      0.49691     19.65534         0.018592      0.011503     -0.018073
     -1.10786      8.52481     19.72390        -0.018179     -0.013049      0.071594
     -0.37068      3.25247     19.96477        -0.025969      0.000635     -0.020442
      2.35334      5.45851     20.23377         0.029176      0.045594     -0.029145
      1.20736      1.16750     20.39393        -0.017060     -0.051129      0.045405
      1.29946      7.69187     20.46701        -0.011542     -0.007177     -0.001523
     -0.97300      7.11246     22.08651         0.033881      0.017978     -0.001849
      1.51652      3.45478     22.01780        -0.007624      0.020962     -0.011806
     -1.86604      9.33937     22.38425        -0.021137      0.034480     -0.004354
      3.04622      1.34708     22.44990         0.007284     -0.000282      0.001188
      1.48687      6.24282     22.84652        -0.006829     -0.005737     -0.014544
     -0.96787      4.13287     22.91905         0.014538      0.009496     -0.019536
      0.66580      8.66987     23.34180        -0.010385     -0.013402     -0.011105
      0.59060      1.91758     23.87679        -0.014194      0.009006      0.003238
     -0.94432      6.45236     24.60937         0.021787     -0.009386      0.015914
      1.40751      4.30743     24.52965        -0.012319      0.008557      0.011397
     -1.78613      9.24286     25.04820         0.014925      0.008501     -0.010593
      2.61574      1.24740     25.13212        -0.019565     -0.037997      0.001231
      1.41066      7.13907     25.34995        -0.008494     -0.020018      0.004832
      3.67896      3.36607     25.31375         0.034422     -0.017099     -0.001480
      0.87053      3.04304     26.96936         0.013785      0.006235     -0.004684
      3.79636      0.40407     27.57849        -0.002646      0.003696      0.004804
      2.76796      5.38159     27.03921        -0.013959      0.002808     -0.011626
      2.51334      3.44300     11.35665         0.009477      0.006279      0.036998
      2.50382      3.63272     16.37524         0.031191      0.008259      0.004284
      0.15457      5.18435     21.21243         0.038164      0.328488     -0.084405
      0.30118      5.25068     26.29427         0.010459     -0.006286     -0.020786
      2.47952      7.74294     11.45171         0.008097     -0.031478      0.031229
      0.11834      9.27495     16.30047         0.014406      0.009322     -0.027500
      0.11834      9.50665     21.28719         0.002248     -0.358837      0.103921
      0.04889      1.25622     26.02702         0.006289      0.034031     -0.013969
      0.30597      9.96334      8.98034        -0.005481     -0.002544      0.027390
      0.18866      5.32844      9.12010        -0.004293      0.010866      0.017591
      0.13048      6.00916     13.79423        -0.035130      0.035941     -0.062610
      0.13047      1.04450     13.95054        -0.074950      0.003400     -0.037151
      0.19792      1.76819     18.73415        -0.018831      0.038000     -0.019726
      2.54717      7.04888     18.85351        -0.033605     -0.050743      0.011416
      2.49691      7.74548     23.71602         0.002092     -0.042700     -0.012456
      2.44270      2.79908     23.69817         0.002648      0.042328     -0.003811
 -----------------------------------------------------------------------------------
    total drift:                                0.007673      0.018053     -0.090069
```

For each point the relaxation's driver returned the following. Its force is the largest on a free atom, after the crystal's are taken off.

| Point | Energy (eV) | Work added back (eV) | Largest force (eV/Å) | Surface energy (J/m²) | Expected further fall (J/m²) | Electronic cycles |
| --- | --- | --- | --- | --- | --- | --- |
| 1 | −1080.1499 | 0.0132 | 0.610 | 1.0560 | 0.0197 | 10 |
| 2 | −1080.2699 | 0.0147 | 0.143 | 1.0357 | 0.0005 | 17 |
| 3 | −1080.2748 | 0.0146 | 0.034 | 1.0349 | 0.0002 | 10 |

At the lowest point, γ = (E_slab + W − N e_crystal)/2A = (−1080.2748 + (0.0146) − 72 × (−15.08762))/(2 × 46.82) = 0.06459 eV/Å², or 1.035 J/m². PET-OMat gave 0.829. The largest force on a held atom is 0.37 eV/Å. The relaxation ends here, since the forces on free atoms are under 0.04 eV/Å.

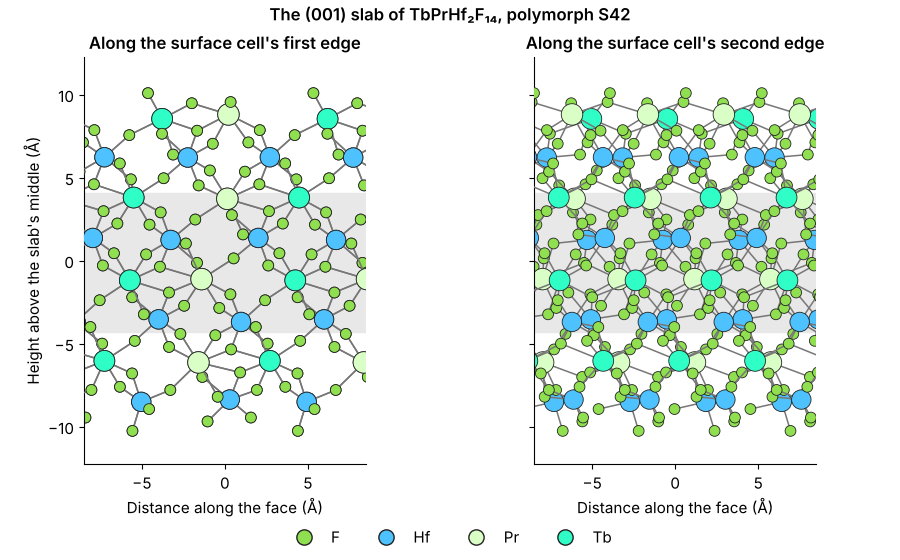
The (001) slab at its lowest point in DFT, seen edge on from two directions, with vacuum above and below. The grey band spans the atoms that were held where the crystal has them.

To test the thickness, the same cut is relaxed in PET-OMat with more repeats and a deeper skin of free atoms, in the cut's own symmetry. It returned:

| Atoms | Thickness (Å) | Energy (eV) | Crystal's energy per atom (eV) | γ (J/m²) |
| --- | --- | --- | --- | --- |
| 72 | 19.42 | −504.6328 | −7.076090 | 0.8291 |
| 108 | 29.26 | −759.4425 | −7.076090 | 0.8171 |

Once relaxed it has F outermost. The atom that moved most is F 2, by 1.83 Å. The atoms are numbered in the order of VASP's output. In the table x and y lie in the face and z is the height above the slab's middle, all in Å. The move is from the atom's place in the crystal, and a positive outward move is away from the middle. Neighbours are counted out to the bonds' cutoffs.

| Atom | x | y | z | Move | Outward | Neighbours in the crystal, as cut and relaxed |
| --- | --- | --- | --- | --- | --- | --- |
| F 1 | −0.042 | 3.993 | −9.686 | 0.381 | −0.022 | 2, 1, 1 |
| F 2 | −0.111 | 9.433 | −10.256 | 1.826 | +0.789 | 2, 1, 1 |
| F 3 | −0.704 | 6.602 | −9.452 | 0.375 | +0.053 | 2, 1, 1 |
| F 4 | 4.483 | 0.470 | −8.940 | 0.480 | +0.129 | 2, 1, 1 |
| F 5 | 2.147 | 4.603 | −8.200 | 0.264 | −0.064 | 2, 2, 2 |
| F 6 | −0.972 | 8.677 | −7.601 | 0.127 | −0.075 | 2, 2, 2 |
| F 7 | 1.329 | 6.963 | −7.789 | 0.285 | +0.182 | 2, 2, 2 |
| F 8 | 2.114 | 1.750 | −7.793 | 0.518 | +0.427 | 2, 2, 2 |
| F 9 | 0.045 | 3.678 | −7.007 | 0.101 | −0.090 | 3, 3, 3 |
| F 10 | 1.250 | 9.410 | −6.795 | 0.154 | −0.142 | 2, 2, 2 |
| F 11 | −0.985 | 5.955 | −6.736 | 0.146 | −0.129 | 3, 3, 3 |
| F 12 | 1.374 | 5.410 | −5.348 | 0.047 | +0.038 | 3, 3, 3 |
| F 13 | 3.804 | 1.673 | −5.201 | 0.037 | 0.000 | 2, 2, 2 |
| F 14 | 0.434 | 7.607 | −5.000 | 0.030 | −0.026 | 3, 3, 3 |
| F 15 | −1.648 | 9.572 | −4.833 | 0.042 | −0.012 | 2, 2, 2 |
| F 16 | −0.869 | 4.461 | −4.495 | 0.021 | −0.018 | 2, 2, 2 |
| F 17 | 1.386 | 2.355 | −4.413 | 0.038 | +0.033 | 2, 2, 2 |
| F 18 | 2.982 | 6.898 | −3.998 | held |  | 2, 2, 2 |
| F 19 | 2.982 | 0.156 | −3.234 | held |  | 2, 2, 2 |
| F 20 | 1.405 | 4.699 | −2.852 | held |  | 2, 2, 2 |
| F 21 | 3.831 | 2.584 | −2.719 | held |  | 2, 2, 2 |
| F 22 | 0.663 | 7.457 | −2.386 | held |  | 2, 2, 2 |
| F 23 | −1.929 | 9.418 | −2.207 | held |  | 3, 3, 3 |
| F 24 | −0.861 | 5.368 | −2.031 | held |  | 2, 2, 2 |
| F 25 | 1.370 | 1.671 | −1.922 | held |  | 3, 3, 3 |
| F 26 | 3.649 | 1.125 | −0.368 | held |  | 3, 3, 3 |
| F 27 | −1.142 | 7.650 | −0.295 | held |  | 2, 2, 2 |
| F 28 | 0.004 | 3.359 | −0.135 | held |  | 3, 3, 3 |
| F 29 | 1.979 | 5.565 | 0.134 | held |  | 2, 2, 2 |
| F 30 | 1.241 | 0.292 | 0.375 | held |  | 2, 2, 2 |
| F 31 | 1.277 | 8.320 | 0.444 | held |  | 2, 2, 2 |
| F 32 | 2.051 | 2.688 | 1.032 | held |  | 2, 2, 2 |
| F 33 | −0.298 | 6.129 | 1.579 | held |  | 2, 2, 2 |
| F 34 | 3.627 | 0.497 | 2.167 | held |  | 2, 2, 2 |
| F 35 | −1.108 | 8.525 | 2.236 | held |  | 2, 2, 2 |
| F 36 | −0.371 | 3.252 | 2.476 | held |  | 2, 2, 2 |
| F 37 | 2.353 | 5.459 | 2.745 | held |  | 3, 3, 3 |
| F 38 | 1.207 | 1.167 | 2.906 | held |  | 2, 2, 2 |
| F 39 | 1.299 | 7.692 | 2.979 | held |  | 3, 3, 3 |
| F 40 | −0.973 | 7.112 | 4.598 | 0.074 | +0.066 | 3, 3, 3 |
| F 41 | 1.517 | 3.455 | 4.529 | 0.116 | −0.112 | 2, 2, 2 |
| F 42 | −1.866 | 9.339 | 4.896 | 0.104 | +0.078 | 3, 3, 3 |
| F 43 | 3.046 | 1.347 | 4.962 | 0.051 | −0.036 | 2, 2, 2 |
| F 44 | 1.487 | 6.243 | 5.358 | 0.030 | +0.028 | 2, 2, 2 |
| F 45 | −0.968 | 4.133 | 5.431 | 0.042 | −0.032 | 2, 2, 2 |
| F 46 | 0.666 | 8.670 | 5.853 | 0.035 | +0.009 | 2, 2, 2 |
| F 47 | 0.591 | 1.918 | 6.388 | 0.225 | −0.221 | 2, 2, 2 |
| F 48 | −0.944 | 6.452 | 7.121 | 0.130 | +0.130 | 2, 2, 2 |
| F 49 | 1.408 | 4.307 | 7.041 | 0.118 | −0.083 | 2, 2, 2 |
| F 50 | −1.786 | 9.243 | 7.560 | 0.145 | +0.103 | 2, 2, 2 |
| F 51 | 2.616 | 1.247 | 7.644 | 0.156 | +0.007 | 3, 3, 3 |
| F 52 | 1.411 | 7.139 | 7.862 | 0.093 | +0.049 | 2, 2, 2 |
| F 53 | 3.679 | 3.366 | 7.825 | 0.124 | −0.096 | 3, 3, 3 |
| F 54 | 0.871 | 3.043 | 9.481 | 0.456 | +0.006 | 3, 2, 2 |
| F 55 | 1.447 | 10.369 | 10.090 | 1.124 | +0.542 | 2, 1, 1 |
| F 56 | 2.768 | 5.382 | 9.551 | 0.514 | −0.158 | 3, 2, 2 |
| Pr 57 | 2.513 | 3.443 | −6.132 | 0.027 | +0.013 | 9, 9, 9 |
| Pr 58 | 2.504 | 3.633 | −1.113 | held |  | 9, 9, 9 |
| Pr 59 | 0.155 | 5.184 | 3.724 | held |  | 9, 9, 9 |
| Pr 60 | 0.301 | 5.251 | 8.806 | 0.220 | +0.076 | 9, 7, 7 |
| Tb 61 | 2.480 | 7.743 | −6.037 | 0.014 | −0.007 | 9, 9, 9 |
| Tb 62 | 0.118 | 9.275 | −1.188 | held |  | 9, 9, 9 |
| Tb 63 | 0.118 | 9.507 | 3.799 | held |  | 9, 9, 9 |
| Tb 64 | 0.049 | 1.256 | 8.539 | 0.227 | −0.116 | 9, 7, 7 |
| Hf 65 | 2.655 | −0.001 | −8.508 | 0.140 | −0.089 | 7, 5, 5 |
| Hf 66 | 0.189 | 5.328 | −8.368 | 0.118 | −0.109 | 7, 6, 6 |
| Hf 67 | 0.130 | 6.009 | −3.694 | held |  | 7, 7, 7 |
| Hf 68 | 0.130 | 1.044 | −3.538 | held |  | 7, 7, 7 |
| Hf 69 | 0.198 | 1.768 | 1.246 | held |  | 7, 7, 7 |
| Hf 70 | 2.547 | 7.049 | 1.365 | held |  | 7, 7, 7 |
| Hf 71 | 2.497 | 7.745 | 6.228 | 0.085 | +0.079 | 7, 7, 7 |
| Hf 72 | 2.443 | 2.799 | 6.210 | 0.103 | −0.095 | 7, 7, 7 |

These are the cut slab's bonds that have an atom within 2 Å of the outermost ones, with the same pairs of atoms after relaxing.

| Bond | Count | Mean and range as cut (Å) | Relaxed (Å) |
| --- | --- | --- | --- |
| Hf–F | 11 | 2.047 (2.01 to 2.14) | 2.004 (1.87 to 2.14) |
| Pr–F | 7 | 2.486 (2.32 to 2.86) | 2.415 (2.29 to 2.58) |
| Tb–F | 7 | 2.416 (2.24 to 2.84) | 2.324 (2.01 to 2.72) |

The surface stress f is the face's pull on the crystal along it. VASP printed these stresses for the slab's lowest point and then for the crystal, where a negative one is tension. x and y are those of the coordinates above, in which the surface cell's edges are (4.698, 0.000) and (−2.349, 9.965) Å.

```
  Direction    XX          YY          ZZ          XY          YZ          ZX
  in kB     -11.39109    -3.43851    -2.27628     0.47323     0.17894     0.12684

  Direction    XX          YY          ZZ          XY          YZ          ZX
  in kB      -3.32111    -4.06476    -4.18296    -0.00000    -0.27950    -0.00000
```

With the slab's cell of 1637.6 Å³, and the 921.7 Å³ that its atoms fill in the crystal, f = −0.01 (σ_slab V_slab − σ_crystal V_crystal)/2A in N/m. So f_xx = −0.01 × (−11.391 × 1637.6 − (−3.321) × 921.7)/(2 × 46.82) = 1.67 N/m, and likewise f_yy = 0.20 and f_xy = −0.08. Its principal values are 0.20 and 1.67 N/m. A positive value means that the face would shrink, and each is the mean of the slab's two sides.

At point 2, one step from the lowest, the slab's stress was:

```
  Direction    XX          YY          ZZ          XY          YZ          ZX
  in kB     -11.84865    -4.00296    -2.88880     0.38701     0.24358     0.17057
```

That step changes a principal value by at most 0.10 N/m.

The error bar of this face's principal stresses, in N/m, is 0.100 for the last step and 0.018 for the mesh, as tested on (100), which combine as √(0.100² + 0.018²) = 0.102. It leaves out the thickness and the held atoms.

By Tersoff and Hamann's rule, an STM's current follows the density of the states between the Fermi level and the bias, at the tip. The tip is set to follow the density that those states have on average 2.5 Å above the outermost atom, or 8 times their largest near 5 Å if that is more. From VASP's partial densities the program returned:

| States | Window on the slab's zero (eV) | Levels in it | Density followed (e/Å³) | Lowest and highest tip (Å) | Corrugation (Å) |
| --- | --- | --- | --- | --- | --- |
| filled | −4.54 to −4.03 | 30 | 4.58e−04 | −1.85 and 2.37 | at least 4.22 |
| empty | 2.69 to 3.20 | 51 | 7.31e−04 | −0.94 and 3.32 | at least 4.26 |

The tip is kept between −2.0 and 5 Å. An image that rests on few levels depends on the k-mesh. A crystal with a gap would have to be doped, or be a thin film on a conductor, to be imaged.

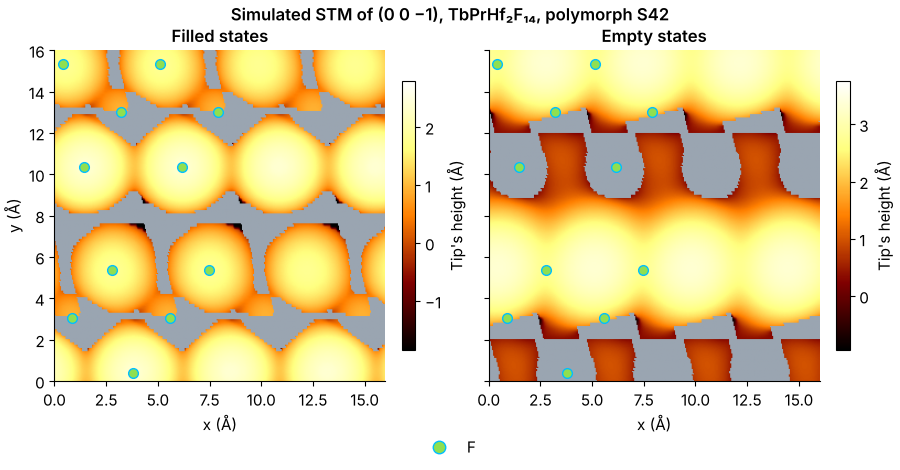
The (001) slab's upper side, which is (0 0 −1), in a simulated constant-current STM, from its filled and empty states within 0.5 eV of the gap. Heights are from the outermost atom, and the atoms within 1.2 Å of that are marked in the left half. In the grey areas the tip came within 1.5 Å of an atom, or within 0.15 Å of its lowest allowed height, before it reached that current, and gaps of under about 1 Å between such areas are grey too.

### What the slabs give

| Face | DFT (J/m²) | PET-OMat (J/m²) | Ratio | 2γ in DFT (meV/Å²) |
| --- | --- | --- | --- | --- |
| (100) | 0.629 | 0.555 | 1.13 | 78.5 |
| (1 0 −1) | 0.871 | 0.653 | 1.33 | 108.7 |
| (001) | 1.035 | 0.829 | 1.25 | 129.2 |

The errors of (100) in J/m² are 0.000 for further relaxation, 0.011 for the thickness and 0.000 for the mesh, which combine as √(0.000² + 0.011² + 0.000²) = 0.011. The errors of (1 0 −1) in J/m² are 0.002 for further relaxation, 0.010 for the thickness and 0.000 for the mesh, which combine as √(0.002² + 0.010² + 0.000²) = 0.010. The errors of (001) in J/m² are 0.000 for further relaxation, 0.012 for the thickness and 0.000 for the mesh, which combine as √(0.000² + 0.012² + 0.000²) = 0.012. The mesh's was found on (100), and is taken for every face. The error bars cover further relaxation, the thickness and the mesh. They don't cover the functional's own error.

The least work that parts the crystal along (100) is that of making two faces, 2γ = 1.257 J/m². A real crack takes more.

### Result

Of the 3 faces calculated in r²SCAN+rVV10, the lowest is (100) at 0.63 ± 0.01 J/m², with F outermost. Its cut breaks 2 Tb–F bonds and 2 Pr–F bonds in each surface cell. Making two such faces takes 2γ = 1.26 J/m², or 78 meV/Å². Next come (1 0 −1) at 0.87 ± 0.01 and (001) at 1.03 ± 0.01 J/m². PET-OMat gives 0.56, 0.65 and 0.83 for these. The error bars cover further relaxation, the thickness and the mesh. They don't cover the functional's own error. In PET-OMat the 13 faces run from 0.56 to 1.24 J/m².

By PET-OMat's energies the equilibrium crystal has the most area on (100) (31% of its area), (1 0 −1) (28%) and (110) (24%), with a mean of 0.65 J/m².

### Limits

The faces are clean, in vacuum and at 0 K, and have the crystal's own composition. A rearrangement that one shake missed, a reconstruction in a larger cell, another termination or adsorbed molecules could lower them. The two sides of (001) differ, so its energy is their mean. The 4f shell of Pr and Tb is frozen in the core, without spin. In PET-OMat an atom moves over 2 Å on (1 1 −1), (2 0 −1), (201), (4 0 −1) and (4 0 −3), which may be a reaction. DFT didn't check that, and the ranking depends on it. On the crystal as DFT relaxed it, the largest force was 0.68 eV/Å in PET-MAD and 0.15 in PET-OMat. Spin–orbit coupling is left out, though it is strong in Hf.

Further known sources of error: the slab's atoms that were held still.

## Band edges against the vacuum of TbPrHf₂F₁₄, polymorph S42

### Set-up

The slabs are cut from polymorph S42, as DFT relaxed it. The slabs are those of the surface energies, with the same indices.

A crystal's levels have no zero of their own, so a slab ties them to the vacuum. A thin slab's own levels are moved by its faces and by confinement, so the crystal's edges are carried into it instead, by the potential at the cores of the atoms in its middle. The ionisation energy runs from the valence top to the vacuum, and the electron affinity from the conduction bottom. Both depend on the face, through its dipole.

### The crystal

In r²SCAN+rVV10 on a 5×3×3 mesh, VASP printed the potential at each atom's core, and the levels at the k-points of the two edges:

```
 average (electrostatic) potential at core
       1-119.2319       2-119.5993       3-119.3334       4-119.4921       5-119.4921
       6-119.3671       7-118.9516       8-119.5167       9-119.4362      10-119.4362
      11-118.8088      12-118.8088      13-119.2319      14-119.5993      15-119.4269
      16-119.3664      17-119.3671      18-119.3232      19-119.3230      20-119.3332
      21-119.4536      22-119.4537      23-119.4136      24-119.4137      25-119.5167
      26-118.9516      27-119.4269      28-119.3666      29 -42.2477      30 -42.2477
      31 -39.7397      32 -39.7397      33 -96.2764      34 -96.2764      35 -96.1721
      36 -96.1721

 k-point    14 :       0.0000    0.3333    0.3333
  band No.  band energies     occupation 
    140      -0.5056      2.00000
    141      -0.4695      2.00000
    142      -0.4652      2.00000
    143       7.1361      0.00000
    144       7.2921      0.00000
    145       7.3117      0.00000
```

The highest filled level is −0.465 eV and the lowest empty one 7.136, on the crystal's own zero. The band structure of this state, which has more k-points and is given with its DFT results, found its top 0.000 eV above the mesh's, so at −0.465 eV, and a gap of 7.601.

### The (100) face

The slab has 72 atoms in 2 repeats of the crystal, and as cut is 15.3 Å thick. No thicker one was run in DFT.

This is VASP's electrostatic energy of an electron, averaged over planes, on the slab's own zero. Each pair is a height above the slab's middle in Å and the energy in eV.

```
−14.91 4.897; −14.41 4.897; −13.91 4.897; −13.41 4.896; −12.91 4.896; −12.41 4.896; −11.91 4.895; −11.41 4.895; −10.91 4.894; −10.41 4.894; −9.91 4.893; −9.41 4.891; −8.91 4.875; −8.41 4.750; −7.91 3.608; −7.41 1.178; −6.91 1.388; −6.41 −7.505; −5.91 −12.162; −5.41 −9.596; −4.91 −4.706; −4.41 −1.971; −3.91 −5.090; −3.41 −2.880; −2.91 −2.635; −2.41 −9.272; −1.91 −11.418; −1.41 −10.744; −0.91 0.169; −0.41 1.408; 0.09 −1.067; 0.59 2.057; 1.09 −2.857; 1.59 −12.885; 2.09 −10.509; 2.59 −7.398; 3.09 −1.482; 3.59 −4.203; 4.09 −4.199; 4.59 −1.594; 5.09 −7.098; 5.59 −10.050; 6.09 −12.539; 6.59 −3.375; 7.09 1.716; 7.59 1.553; 8.09 4.352; 8.59 4.822; 9.09 4.884; 9.59 4.893; 10.09 4.894; 10.59 4.894; 11.09 4.894; 11.59 4.895; 12.09 4.895; 12.59 4.896; 13.09 4.896; 13.59 4.896; 14.09 4.897; 14.59 4.897; 15.09 4.897
```

The vacuum level, read 1.5 Å from the cell's edge, is 4.897 eV. It changes by 0.001 eV over the next 0.7 Å inward.

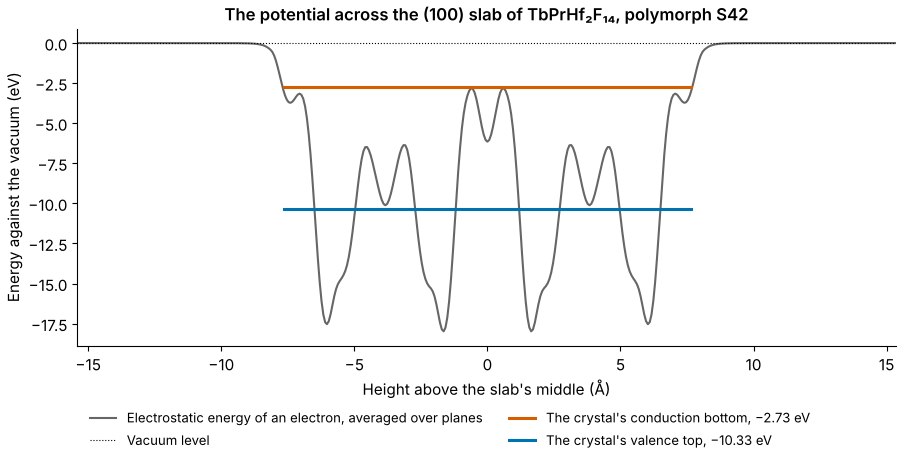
The potential across the (100) slab in r²SCAN+rVV10, with the crystal's band edges placed on it.

VASP printed the potential at each atom's core, and the levels at the k-points of the slab's highest filled one and its lowest empty one:

```
 average (electrostatic) potential at core
       1-122.9734       2-123.0079       3-123.6601       4-123.7969       5-124.2727
       6-124.0938       7-124.1665       8-124.3366       9-124.1458      10-124.2645
      11-124.1071      12-124.0304      13-123.8006      14-123.9333      15-124.7985
      16-124.5263      17-124.5375      18-124.3972      19-124.4726      20-124.3927
      21-124.5763      22-124.3842      23-124.2294      24-124.3337      25-123.9119
      26-123.7682      27-124.4130      28-124.3770      29-124.3770      30-124.4130
      31-123.7682      32-123.9120      33-124.3337      34-124.2294      35-124.3842
      36-124.5763      37-124.3926      38-124.4726      39-124.3972      40-124.5375
      41-124.5262      42-124.7985      43-123.9334      44-123.8006      45-124.0305
      46-124.1070      47-124.2646      48-124.1457      49-124.3367      50-124.1665
      51-124.0939      52-124.2726      53-123.7969      54-123.6600      55-123.0080
      56-122.9733      57 -47.4799      58 -47.1768      59 -47.1768      60 -47.4799
      61 -44.9292      62 -44.6543      63 -44.6543      64 -44.9292      65-100.6706
      66-100.7878      67-101.2935      68-101.1706      69-101.1706      70-101.2935
      71-100.7879      72-100.6705

 k-point     2 :       0.3333    0.0000    0.0000
  band No.  band energies     occupation 
    282      -5.1071      2.00000
    283      -5.0301      2.00000
    284      -5.0300      2.00000
    285       2.2165      0.00000
    286       2.2268      0.00000
    287       2.3704      0.00000

 k-point     1 :       0.0000    0.0000    0.0000
  band No.  band energies     occupation 
    282      -5.1157      2.00000
    283      -5.0345      2.00000
    284      -5.0342      2.00000
    285       2.1789      0.00000
    286       2.2606      0.00000
    287       2.3174      0.00000
```

The potential at each atom's core, in eV, is compared with that at the same site of the crystal. The atoms marked as inner give the shift between the two zeros, and the others show how far the face's influence reaches.

| Atom | Height (Å) | In the slab | In the crystal | Shift | Inner |
| --- | --- | --- | --- | --- | --- |
| F 1 | −7.51 | −122.973 | −119.414 | −3.560 |  |
| F 2 | −7.46 | −123.008 | −119.436 | −3.572 |  |
| F 3 | −6.32 | −123.660 | −118.809 | −4.851 |  |
| F 4 | −6.25 | −123.797 | −118.952 | −4.845 |  |
| F 5 | −6.25 | −124.273 | −119.367 | −4.906 |  |
| F 6 | −6.19 | −124.094 | −119.232 | −4.862 |  |
| F 7 | −6.06 | −124.166 | −119.427 | −4.740 |  |
| F 8 | −5.92 | −124.337 | −119.599 | −4.737 |  |
| Hf 65 | −5.76 | −100.671 | −96.172 | −4.498 |  |
| Hf 66 | −5.67 | −100.788 | −96.276 | −4.511 |  |
| Pr 57 | −5.45 | −47.480 | −42.248 | −5.232 |  |
| Tb 61 | −5.43 | −44.929 | −39.740 | −5.190 |  |
| F 10 | −5.22 | −124.264 | −119.517 | −4.748 |  |
| F 9 | −5.18 | −124.146 | −119.454 | −4.692 |  |
| F 11 | −4.22 | −124.107 | −119.323 | −4.784 |  |
| F 12 | −4.11 | −124.030 | −119.367 | −4.663 |  |
| F 13 | −4.01 | −123.801 | −119.333 | −4.467 |  |
| F 14 | −3.92 | −123.933 | −119.492 | −4.441 |  |
| F 15 | −3.75 | −124.799 | −119.492 | −5.306 |  |
| F 16 | −3.67 | −124.526 | −119.333 | −5.193 |  |
| F 17 | −3.58 | −124.537 | −119.367 | −5.170 |  |
| F 18 | −3.48 | −124.397 | −119.323 | −5.074 |  |
| F 19 | −2.45 | −124.473 | −119.517 | −4.956 | yes |
| F 20 | −2.44 | −124.393 | −119.454 | −4.939 | yes |
| Pr 58 | −2.14 | −47.177 | −42.248 | −4.929 | yes |
| Tb 62 | −2.14 | −44.654 | −39.740 | −4.915 | yes |
| Hf 67 | −2.07 | −101.293 | −96.276 | −5.017 | yes |
| Hf 68 | −1.97 | −101.171 | −96.172 | −4.998 | yes |
| F 21 | −1.73 | −124.576 | −119.599 | −4.977 | yes |
| F 22 | −1.60 | −124.384 | −119.427 | −4.957 | yes |
| F 23 | −1.50 | −124.229 | −119.232 | −4.998 | yes |
| F 24 | −1.48 | −124.334 | −119.366 | −4.967 | yes |
| F 25 | −1.47 | −123.912 | −118.952 | −4.960 | yes |
| F 26 | −1.40 | −123.768 | −118.809 | −4.959 | yes |
| F 27 | −0.14 | −124.413 | −119.436 | −4.977 | yes |
| F 28 | −0.02 | −124.377 | −119.414 | −4.963 | yes |
| F 29 | 0.02 | −124.377 | −119.414 | −4.963 | yes |
| F 30 | 0.14 | −124.413 | −119.436 | −4.977 | yes |
| F 31 | 1.40 | −123.768 | −118.809 | −4.959 | yes |
| F 32 | 1.47 | −123.912 | −118.952 | −4.960 | yes |
| F 33 | 1.48 | −124.334 | −119.367 | −4.967 | yes |
| F 34 | 1.50 | −124.229 | −119.232 | −4.998 | yes |
| F 35 | 1.60 | −124.384 | −119.427 | −4.957 | yes |
| F 36 | 1.73 | −124.576 | −119.599 | −4.977 | yes |
| Hf 69 | 1.97 | −101.171 | −96.172 | −4.998 | yes |
| Hf 70 | 2.07 | −101.293 | −96.276 | −5.017 | yes |
| Tb 63 | 2.14 | −44.654 | −39.740 | −4.915 | yes |
| Pr 59 | 2.14 | −47.177 | −42.248 | −4.929 | yes |
| F 37 | 2.44 | −124.393 | −119.454 | −4.939 | yes |
| F 38 | 2.45 | −124.473 | −119.517 | −4.956 | yes |
| F 39 | 3.48 | −124.397 | −119.323 | −5.074 |  |
| F 40 | 3.58 | −124.537 | −119.367 | −5.170 |  |
| F 41 | 3.67 | −124.526 | −119.333 | −5.193 |  |
| F 42 | 3.75 | −124.799 | −119.492 | −5.306 |  |
| F 43 | 3.92 | −123.933 | −119.492 | −4.441 |  |
| F 44 | 4.01 | −123.801 | −119.333 | −4.467 |  |
| F 45 | 4.11 | −124.031 | −119.367 | −4.663 |  |
| F 46 | 4.22 | −124.107 | −119.323 | −4.784 |  |
| F 48 | 5.18 | −124.146 | −119.454 | −4.692 |  |
| F 47 | 5.22 | −124.265 | −119.517 | −4.748 |  |
| Tb 64 | 5.43 | −44.929 | −39.740 | −5.190 |  |
| Pr 60 | 5.45 | −47.480 | −42.248 | −5.232 |  |
| Hf 71 | 5.67 | −100.788 | −96.276 | −4.511 |  |
| Hf 72 | 5.76 | −100.671 | −96.172 | −4.498 |  |
| F 49 | 5.92 | −124.337 | −119.599 | −4.737 |  |
| F 50 | 6.06 | −124.166 | −119.427 | −4.740 |  |
| F 51 | 6.19 | −124.094 | −119.232 | −4.862 |  |
| F 52 | 6.25 | −124.273 | −119.366 | −4.906 |  |
| F 53 | 6.25 | −123.797 | −118.952 | −4.845 |  |
| F 54 | 6.32 | −123.660 | −118.809 | −4.851 |  |
| F 55 | 7.46 | −123.008 | −119.436 | −3.572 |  |
| F 56 | 7.51 | −122.973 | −119.414 | −3.560 |  |

The 28 inner atoms' mean shift is −4.965 eV, with a scatter of 0.027.

So the crystal's valence top lies at −0.465 + (−4.965) = −5.430 eV on the slab's zero. The ionisation energy is 4.897 − (−5.430) = 10.327 eV. The electron affinity is that less the gap, 10.327 − 7.601 = 2.726 eV.

To test the mesh, the slab's starting geometry is run on 3×1×1 and on 4×2×1. The cores' potentials and the planar averages, on each in turn:

```
 average (electrostatic) potential at core
       1-122.9115       2-122.9760       3-123.6954       4-123.8463       5-124.2741
       6-124.1108       7-124.2248       8-124.3671       9-124.2614      10-124.3507
      11-124.1010      12-124.1118      13-123.8778      14-124.0383      15-124.8870
      16-124.6582      17-124.6209      18-124.5300      19-124.6328      20-124.5814
      21-124.7616      22-124.5676      23-124.3965      24-124.5151      25-124.0970
      26-123.9667      27-124.5961      28-124.5632      29-124.5632      30-124.5961
      31-123.9667      32-124.0970      33-124.5151      34-124.3965      35-124.5676
      36-124.7616      37-124.5814      38-124.6328      39-124.5300      40-124.6209
      41-124.6582      42-124.8870      43-124.0383      44-123.8778      45-124.1118
      46-124.1010      47-124.3506      48-124.2613      49-124.3671      50-124.2248
      51-124.1108      52-124.2741      53-123.8462      54-123.6954      55-122.9760
      56-122.9114      57 -47.5736      58 -47.3916      59 -47.3916      60 -47.5735
      61 -45.0598      62 -44.8547      63 -44.8547      64 -45.0598      65-100.8005
      66-100.9099      67-101.4562      68-101.3479      69-101.3479      70-101.4562
      71-100.9099      72-100.8005

−13.91 5.019; −12.41 5.018; −10.91 5.016; −9.41 5.009; −7.91 3.207; −6.41 −8.304; −4.91 −4.094; −3.41 −2.884; −1.91 −11.598; −0.41 1.225; 1.09 −3.040; 2.59 −7.568; 4.09 −4.267; 5.59 −10.322; 7.09 1.920; 8.59 4.909; 10.09 5.014; 11.59 5.017; 13.09 5.019; 14.59 5.019

 average (electrostatic) potential at core
       1-122.9102       2-122.9742       3-123.6945       4-123.8450       5-124.2733
       6-124.1101       7-124.2238       8-124.3664       9-124.2600      10-124.3486
      11-124.0986      12-124.1092      13-123.8753      14-124.0355      15-124.8833
      16-124.6548      17-124.6177      18-124.5272      19-124.6290      20-124.5782
      21-124.7588      22-124.5644      23-124.3936      24-124.5122      25-124.0930
      26-123.9631      27-124.5920      28-124.5592      29-124.5592      30-124.5920
      31-123.9631      32-124.0930      33-124.5122      34-124.3936      35-124.5644
      36-124.7588      37-124.5782      38-124.6290      39-124.5272      40-124.6177
      41-124.6548      42-124.8833      43-124.0355      44-123.8753      45-124.1092
      46-124.0986      47-124.3486      48-124.2600      49-124.3664      50-124.2238
      51-124.1101      52-124.2733      53-123.8450      54-123.6945      55-122.9741
      56-122.9101      57 -47.5714      58 -47.3881      59 -47.3881      60 -47.5714
      61 -45.0572      62 -44.8511      63 -44.8511      64 -45.0572      65-100.7988
      66-100.9080      67-101.4527      68-101.3446      69-101.3446      70-101.4527
      71-100.9080      72-100.7988

−13.91 5.016; −12.41 5.015; −10.91 5.013; −9.41 5.006; −7.91 3.207; −6.41 −8.303; −4.91 −4.092; −3.41 −2.881; −1.91 −11.595; −0.41 1.228; 1.09 −3.037; 2.59 −7.565; 4.09 −4.264; 5.59 −10.320; 7.09 1.921; 8.59 4.908; 10.09 5.011; 11.59 5.014; 13.09 5.016; 14.59 5.017
```

The vacuum level less the inner cores' mean is 5.019 − (−109.981) = 115.000 eV on the first, and 5.016 − (−109.977) = 114.993 on the second.

At each point of the relaxation the driver returned the mean vacuum level and the held cores' mean potential, in eV.

| Point | Vacuum | Cores | Difference |
| --- | --- | --- | --- |
| 1 | 5.019 | −109.981 | 115.000 |
| 2 | 4.894 | −109.793 | 114.687 |
| 3 | 4.897 | −109.797 | 114.694 |

For both energies the error in eV is 0.027 for the inner cores' scatter, 0.007 for the last step of the relaxation and 0.007 for the mesh, which combine as √(0.027² + 0.007² + 0.007²) = 0.029. The slab's highest filled level lies 0.40 eV above the crystal's valence top. Within the atoms' spheres it is 98% F p, with 99% on the 39% of the atoms that lie within 2.5 Å of the outermost. The slab's lowest empty level lies 0.01 eV above the crystal's conduction bottom. Within the atoms' spheres it is 74% Hf d, 10% F p and 6% Pr d, with 11% on the 39% of the atoms that lie within 2.5 Å of the outermost.

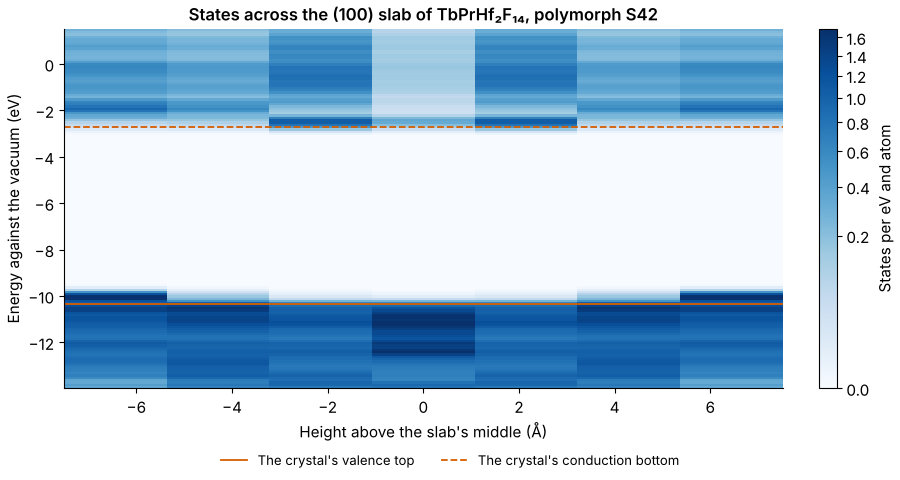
The density of states in slices across the (100) slab in r²SCAN+rVV10, counting only what lies within the atoms' spheres, with each atom shared between its two nearest slices. It comes from a 3×1×1 mesh with each level broadened by a Gaussian of 0.1 eV, so edges are blurred and a wide band can show false dips. The colour scale is stretched at its low end, so that faint states show.

These are the states per eV and atom near the edges, by slices of height in Å, for the upper half of the slab. Energies are in eV from the crystal's valence top.

| Energy | −1.1 to 1.1 | 1.1 to 3.2 | 3.2 to 5.4 | 5.4 to 7.5 |
| --- | --- | --- | --- | --- |
| −2.40 | 0.988 | 0.878 | 1.076 | 0.886 |
| −2.20 | 1.421 | 0.978 | 1.005 | 0.814 |
| −2.00 | 1.617 | 0.990 | 1.004 | 0.898 |
| −1.80 | 1.453 | 0.953 | 0.972 | 1.034 |
| −1.60 | 1.338 | 0.854 | 0.915 | 0.981 |
| −1.40 | 1.260 | 0.798 | 0.833 | 0.799 |
| −1.20 | 1.322 | 0.878 | 0.996 | 0.892 |
| −1.00 | 1.585 | 1.051 | 1.127 | 1.015 |
| −0.80 | 1.702 | 1.247 | 1.381 | 1.104 |
| −0.60 | 1.658 | 1.137 | 1.400 | 1.186 |
| −0.40 | 1.455 | 0.999 | 1.290 | 1.186 |
| −0.20 | 1.172 | 1.003 | 1.598 | 1.460 |
| 0.00 | 0.610 | 0.613 | 1.014 | 1.060 |
| 0.20 | 0.052 | 0.063 | 0.245 | 1.642 |
| 0.40 | 0.002 | 0.005 | 0.089 | 1.204 |
| 0.60 | 0.000 | 0.000 | 0.006 | 0.092 |
| 0.80 | 0.000 | 0.000 | 0.000 | 0.000 |
| 6.20 | 0.000 | 0.000 | 0.000 | 0.000 |
| 6.40 | 0.000 | 0.000 | 0.000 | 0.000 |
| 6.60 | 0.000 | 0.000 | 0.000 | 0.000 |
| 6.80 | 0.000 | 0.000 | 0.000 | 0.000 |
| 7.00 | 0.000 | 0.000 | 0.000 | 0.000 |
| 7.20 | 0.000 | 0.000 | 0.000 | 0.000 |
| 7.40 | 0.005 | 0.022 | 0.002 | 0.001 |
| 7.60 | 0.117 | 0.481 | 0.040 | 0.029 |
| 7.80 | 0.320 | 1.041 | 0.105 | 0.086 |
| 8.00 | 0.231 | 0.671 | 0.232 | 0.296 |
| 8.20 | 0.035 | 0.128 | 0.318 | 0.486 |
| 8.40 | 0.043 | 0.192 | 0.599 | 0.938 |
| 8.60 | 0.063 | 0.348 | 0.477 | 0.689 |
| 8.80 | 0.072 | 0.416 | 0.339 | 0.452 |
| 9.00 | 0.070 | 0.380 | 0.248 | 0.318 |
| 9.20 | 0.117 | 0.652 | 0.368 | 0.462 |
| 9.40 | 0.130 | 0.796 | 0.394 | 0.479 |
| 9.60 | 0.126 | 0.779 | 0.318 | 0.398 |
| 9.80 | 0.143 | 0.855 | 0.403 | 0.497 |
| 10.00 | 0.144 | 0.763 | 0.448 | 0.580 |

### The (1 0 −1) face

The slab has 72 atoms in 2 repeats of the crystal, and as cut is 12.0 Å thick. No thicker one was run in DFT.

This is VASP's electrostatic energy of an electron, averaged over planes, on the slab's own zero. Each pair is a height above the slab's middle in Å and the energy in eV.

```
−13.26 4.252; −12.76 4.252; −12.26 4.251; −11.76 4.251; −11.26 4.251; −10.76 4.250; −10.26 4.250; −9.76 4.250; −9.26 4.249; −8.76 4.249; −8.26 4.245; −7.76 4.224; −7.26 4.074; −6.76 2.837; −6.26 −0.766; −5.76 −4.771; −5.26 −6.866; −4.76 −8.830; −4.26 −4.109; −3.76 0.180; −3.26 −5.433; −2.76 −0.510; −2.26 −2.768; −1.76 −9.346; −1.26 −7.558; −0.76 −7.384; −0.26 −1.780; 0.24 −1.606; 0.74 −7.301; 1.24 −7.506; 1.74 −9.411; 2.24 −3.009; 2.74 −0.360; 3.24 −5.507; 3.74 0.110; 4.24 −3.884; 4.74 −8.804; 5.24 −6.951; 5.74 −4.869; 6.24 −0.886; 6.74 2.745; 7.24 4.063; 7.74 4.222; 8.24 4.245; 8.74 4.249; 9.24 4.249; 9.74 4.250; 10.24 4.250; 10.74 4.250; 11.24 4.251; 11.74 4.251; 12.24 4.251; 12.74 4.252; 13.24 4.252
```

The vacuum level, read 1.5 Å from the cell's edge, is 4.251 eV. It changes by 0.000 eV over the next 0.7 Å inward.

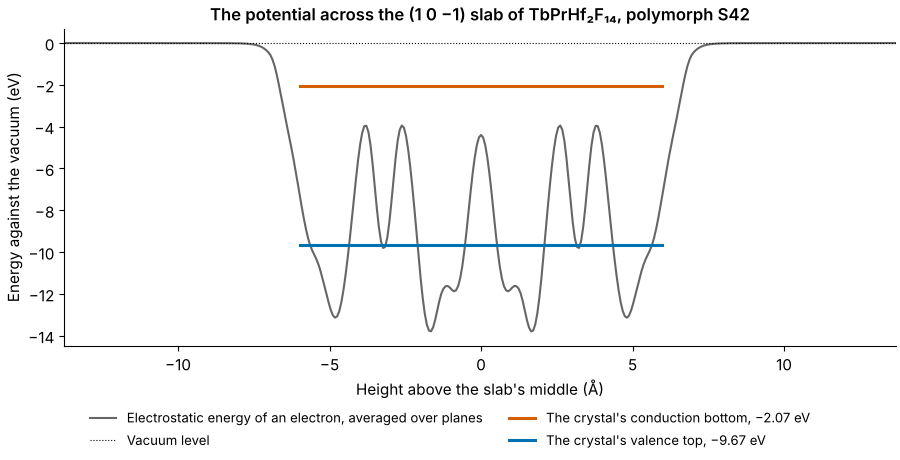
The potential across the (1 0 −1) slab in r²SCAN+rVV10, with the crystal's band edges placed on it.

VASP printed the potential at each atom's core, and the levels at the k-points of the slab's highest filled one and its lowest empty one:

```
 average (electrostatic) potential at core
       1-122.5846       2-122.5065       3-123.9521       4-123.3000       5-124.1115
       6-123.3515       7-124.3806       8-124.2796       9-124.1878      10-124.3096
      11-124.1186      12-123.8137      13-123.5753      14-124.2401      15-124.5719
      16-123.9832      17-124.0738      18-124.4998      19-124.4606      20-124.2565
      21-124.4165      22-124.3880      23-124.1738      24-124.2931      25-124.2857
      26-124.2627      27-124.4228      28-124.5770      29-124.5769      30-124.4227
      31-124.2625      32-124.2856      33-124.2933      34-124.1740      35-124.3878
      36-124.4167      37-124.2564      38-124.4606      39-124.4997      40-124.0736
      41-123.9835      42-124.5719      43-124.2399      44-123.5752      45-123.8139
      46-124.1188      47-124.3093      48-124.1879      49-124.2794      50-124.3811
      51-123.3513      52-124.1112      53-123.3003      54-123.9523      55-122.5065
      56-122.5845      57 -47.5241      58 -47.1882      59 -47.1882      60 -47.5240
      61 -44.7799      62 -44.6964      63 -44.6963      64 -44.7799      65-100.6486
      66-100.7265      67-101.2403      68-101.1279      69-101.1278      70-101.2405
      71-100.7263      72-100.6489

 k-point     2 :       0.3333    0.0000    0.0000
  band No.  band energies     occupation 
    282      -4.8023      2.00000
    283      -4.7663      2.00000
    284      -4.7660      2.00000
    285       2.2919      0.00000
    286       2.3046      0.00000
    287       2.3848      0.00000

 k-point     1 :       0.0000    0.0000    0.0000
  band No.  band energies     occupation 
    282      -4.7883      2.00000
    283      -4.7767      2.00000
    284      -4.7761      2.00000
    285       2.2411      0.00000
    286       2.3249      0.00000
    287       2.3669      0.00000
```

The potential at each atom's core, in eV, is compared with that at the same site of the crystal. The atoms marked as inner give the shift between the two zeros, and the others show how far the face's influence reaches.

| Atom | Height (Å) | In the slab | In the crystal | Shift | Inner |
| --- | --- | --- | --- | --- | --- |
| F 4 | −6.37 | −123.300 | −119.367 | −3.933 |  |
| F 6 | −6.31 | −123.352 | −119.232 | −4.120 |  |
| F 2 | −5.91 | −122.507 | −119.427 | −3.080 |  |
| F 1 | −5.75 | −122.585 | −119.599 | −2.985 |  |
| F 3 | −5.69 | −123.952 | −119.323 | −4.629 |  |
| F 5 | −5.58 | −124.112 | −119.367 | −4.744 |  |
| Pr 57 | −5.07 | −47.524 | −42.248 | −5.276 |  |
| Tb 61 | −5.05 | −44.780 | −39.740 | −5.040 |  |
| F 7 | −5.01 | −124.381 | −119.414 | −4.967 |  |
| F 8 | −4.91 | −124.280 | −119.436 | −4.843 |  |
| Hf 65 | −4.86 | −100.649 | −96.172 | −4.477 |  |
| Hf 66 | −4.76 | −100.727 | −96.276 | −4.450 |  |
| F 9 | −4.50 | −124.188 | −119.333 | −4.854 |  |
| F 10 | −4.48 | −124.310 | −119.492 | −4.818 |  |
| F 16 | −3.34 | −123.983 | −118.809 | −5.174 |  |
| F 12 | −3.29 | −123.814 | −118.952 | −4.862 |  |
| F 17 | −3.26 | −124.074 | −118.952 | −5.122 |  |
| F 11 | −3.23 | −124.119 | −119.454 | −4.665 |  |
| F 13 | −3.19 | −123.575 | −118.809 | −4.766 |  |
| F 15 | −3.18 | −124.572 | −119.517 | −5.055 |  |
| F 14 | −3.12 | −124.240 | −119.517 | −4.723 |  |
| F 18 | −3.06 | −124.500 | −119.454 | −5.046 |  |
| F 19 | −1.93 | −124.461 | −119.492 | −4.969 | yes |
| F 20 | −1.91 | −124.257 | −119.333 | −4.923 | yes |
| Hf 67 | −1.65 | −101.240 | −96.276 | −4.964 | yes |
| F 21 | −1.64 | −124.416 | −119.436 | −4.980 | yes |
| F 22 | −1.62 | −124.388 | −119.414 | −4.974 | yes |
| Hf 68 | −1.55 | −101.128 | −96.172 | −4.956 | yes |
| Tb 62 | −1.37 | −44.696 | −39.740 | −4.957 | yes |
| Pr 58 | −1.35 | −47.188 | −42.248 | −4.941 | yes |
| F 23 | −0.90 | −124.174 | −119.232 | −4.942 | yes |
| F 24 | −0.83 | −124.293 | −119.367 | −4.926 | yes |
| F 25 | −0.74 | −124.286 | −119.366 | −4.919 | yes |
| F 26 | −0.71 | −124.263 | −119.323 | −4.939 | yes |
| F 27 | −0.50 | −124.423 | −119.427 | −4.996 | yes |
| F 28 | −0.43 | −124.577 | −119.599 | −4.978 | yes |
| F 29 | 0.43 | −124.577 | −119.599 | −4.978 | yes |
| F 30 | 0.50 | −124.423 | −119.427 | −4.996 | yes |
| F 31 | 0.71 | −124.263 | −119.323 | −4.940 | yes |
| F 32 | 0.74 | −124.286 | −119.367 | −4.919 | yes |
| F 33 | 0.83 | −124.293 | −119.367 | −4.926 | yes |
| F 34 | 0.90 | −124.174 | −119.232 | −4.942 | yes |
| Pr 59 | 1.35 | −47.188 | −42.248 | −4.941 | yes |
| Tb 63 | 1.37 | −44.696 | −39.740 | −4.957 | yes |
| Hf 69 | 1.55 | −101.128 | −96.172 | −4.956 | yes |
| F 35 | 1.62 | −124.388 | −119.414 | −4.974 | yes |
| F 36 | 1.64 | −124.417 | −119.436 | −4.981 | yes |
| Hf 70 | 1.65 | −101.240 | −96.276 | −4.964 | yes |
| F 37 | 1.91 | −124.256 | −119.333 | −4.923 | yes |
| F 38 | 1.93 | −124.461 | −119.492 | −4.969 | yes |
| F 39 | 3.06 | −124.500 | −119.454 | −5.046 |  |
| F 43 | 3.12 | −124.240 | −119.517 | −4.723 |  |
| F 42 | 3.18 | −124.572 | −119.517 | −5.055 |  |
| F 44 | 3.19 | −123.575 | −118.809 | −4.766 |  |
| F 46 | 3.23 | −124.119 | −119.454 | −4.665 |  |
| F 40 | 3.26 | −124.074 | −118.952 | −5.122 |  |
| F 45 | 3.29 | −123.814 | −118.952 | −4.862 |  |
| F 41 | 3.34 | −123.984 | −118.809 | −5.175 |  |
| F 47 | 4.48 | −124.309 | −119.492 | −4.817 |  |
| F 48 | 4.50 | −124.188 | −119.333 | −4.855 |  |
| Hf 71 | 4.76 | −100.726 | −96.276 | −4.450 |  |
| Hf 72 | 4.86 | −100.649 | −96.172 | −4.477 |  |
| F 49 | 4.91 | −124.279 | −119.436 | −4.843 |  |
| F 50 | 5.01 | −124.381 | −119.414 | −4.967 |  |
| Tb 64 | 5.05 | −44.780 | −39.740 | −5.040 |  |
| Pr 60 | 5.07 | −47.524 | −42.248 | −5.276 |  |
| F 52 | 5.58 | −124.111 | −119.367 | −4.744 |  |
| F 54 | 5.69 | −123.952 | −119.323 | −4.629 |  |
| F 56 | 5.75 | −122.585 | −119.599 | −2.985 |  |
| F 55 | 5.91 | −122.507 | −119.427 | −3.080 |  |
| F 51 | 6.31 | −123.351 | −119.232 | −4.119 |  |
| F 53 | 6.37 | −123.300 | −119.366 | −3.934 |  |

The 28 inner atoms' mean shift is −4.955 eV, with a scatter of 0.023.

So the crystal's valence top lies at −0.465 + (−4.955) = −5.420 eV on the slab's zero. The ionisation energy is 4.251 − (−5.420) = 9.671 eV. The electron affinity is that less the gap, 9.671 − 7.601 = 2.070 eV.

At each point of the relaxation the driver returned the mean vacuum level and the held cores' mean potential, in eV.

| Point | Vacuum | Cores | Difference |
| --- | --- | --- | --- |
| 1 | 4.359 | −110.023 | 114.382 |
| 2 | 4.252 | −109.844 | 114.096 |
| 3 | 4.251 | −109.842 | 114.093 |

For both energies the error in eV is 0.023 for the inner cores' scatter, 0.003 for the last step of the relaxation and 0.007 for the mesh, which combine as √(0.023² + 0.003² + 0.007²) = 0.024, with the mesh's taken from (100). The slab's highest filled level lies 0.65 eV above the crystal's valence top. Within the atoms' spheres it is 97% F p, with 99% on the 39% of the atoms that lie within 2.5 Å of the outermost. The slab's lowest empty level lies 0.06 eV above the crystal's conduction bottom. Within the atoms' spheres it is 74% Hf d, 11% F p and 6% Pr d, with 8% on the 39% of the atoms that lie within 2.5 Å of the outermost.

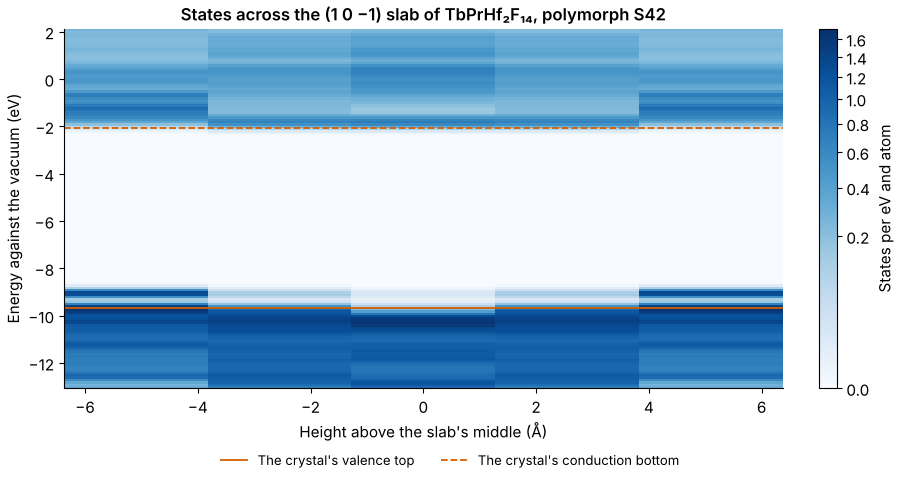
The density of states in slices across the (1 0 −1) slab in r²SCAN+rVV10, counting only what lies within the atoms' spheres, with each atom shared between its two nearest slices. It comes from a 3×1×1 mesh with each level broadened by a Gaussian of 0.1 eV, so edges are blurred and a wide band can show false dips. The colour scale is stretched at its low end, so that faint states show.

These are the states per eV and atom near the edges, by slices of height in Å, for the upper half of the slab. Energies are in eV from the crystal's valence top.

| Energy | −1.3 to 1.3 | 1.3 to 3.8 | 3.8 to 6.4 |
| --- | --- | --- | --- |
| −2.35 | 0.894 | 0.962 | 0.715 |
| −2.15 | 1.133 | 1.025 | 0.710 |
| −1.95 | 1.091 | 0.946 | 0.723 |
| −1.75 | 1.078 | 1.053 | 0.884 |
| −1.55 | 1.041 | 1.027 | 1.119 |
| −1.35 | 0.916 | 0.944 | 0.882 |
| −1.15 | 1.007 | 1.061 | 0.911 |
| −0.95 | 1.292 | 1.281 | 1.071 |
| −0.75 | 1.546 | 1.332 | 1.122 |
| −0.55 | 1.588 | 1.478 | 1.409 |
| −0.35 | 1.293 | 1.318 | 1.180 |
| −0.15 | 0.425 | 1.157 | 1.566 |
| 0.05 | 0.109 | 0.529 | 1.418 |
| 0.25 | 0.007 | 0.037 | 0.171 |
| 0.45 | 0.011 | 0.072 | 0.549 |
| 0.65 | 0.016 | 0.110 | 1.326 |
| 0.85 | 0.001 | 0.006 | 0.100 |
| 6.25 | 0.000 | 0.000 | 0.000 |
| 6.45 | 0.000 | 0.000 | 0.000 |
| 6.65 | 0.000 | 0.000 | 0.000 |
| 6.85 | 0.000 | 0.000 | 0.000 |
| 7.05 | 0.000 | 0.000 | 0.000 |
| 7.25 | 0.000 | 0.000 | 0.000 |
| 7.45 | 0.013 | 0.011 | 0.002 |
| 7.65 | 0.331 | 0.292 | 0.069 |
| 7.85 | 0.723 | 0.659 | 0.366 |
| 8.05 | 0.464 | 0.474 | 0.614 |
| 8.25 | 0.163 | 0.225 | 0.719 |
| 8.45 | 0.165 | 0.240 | 0.888 |
| 8.65 | 0.247 | 0.246 | 0.568 |
| 8.85 | 0.295 | 0.268 | 0.582 |
| 9.05 | 0.429 | 0.363 | 0.695 |
| 9.25 | 0.482 | 0.360 | 0.322 |
| 9.45 | 0.576 | 0.423 | 0.415 |
| 9.65 | 0.537 | 0.408 | 0.490 |
| 9.85 | 0.642 | 0.477 | 0.467 |
| 10.05 | 0.683 | 0.507 | 0.456 |

### The (001) face

The slab has 72 atoms in 2 repeats of the crystal, and as cut is 19.4 Å thick. No thicker one was run in DFT.

This is VASP's electrostatic energy of an electron, averaged over planes, on the slab's own zero. Each pair is a height above the slab's middle in Å and the energy in eV.

```
−16.99 6.592; −16.49 6.592; −15.99 6.591; −15.49 6.591; −14.99 6.590; −14.49 6.589; −13.99 6.588; −13.49 6.585; −12.99 6.583; −12.49 6.579; −11.99 6.572; −11.49 6.546; −10.99 6.355; −10.49 4.756; −9.99 2.812; −9.49 −0.114; −8.99 −3.216; −8.49 −6.005; −7.99 −7.440; −7.49 −3.707; −6.99 −4.220; −6.49 −3.672; −5.99 −1.916; −5.49 −3.446; −4.99 −4.748; −4.49 −4.530; −3.99 −5.990; −3.49 −6.266; −2.99 −5.391; −2.49 −4.225; −1.99 −4.976; −1.49 −2.017; −0.99 −1.774; −0.49 −4.151; 0.01 −4.989; 0.51 −4.510; 1.01 −6.208; 1.51 −6.666; 2.01 −4.588; 2.51 −4.824; 3.01 −4.698; 3.51 −1.846; 4.01 −1.858; 4.51 −4.410; 5.01 −4.422; 5.51 −5.061; 6.01 −6.884; 6.51 −6.040; 7.01 −3.940; 7.51 −4.995; 8.01 −4.276; 8.51 −1.593; 9.01 −1.625; 9.51 −2.592; 10.01 0.715; 10.51 3.608; 11.01 4.587; 11.51 4.713; 12.01 4.734; 12.51 4.737; 13.01 4.738; 13.51 4.739; 14.01 4.738; 14.51 4.738; 15.01 4.738; 15.51 4.737; 16.01 4.737; 16.51 4.737; 17.01 4.737
```

The vacuum level, read 1.5 Å from the cell's edge, is 6.591 eV below the slab and 4.737 above it. It changes by 0.000 eV over the next 0.7 Å inward.

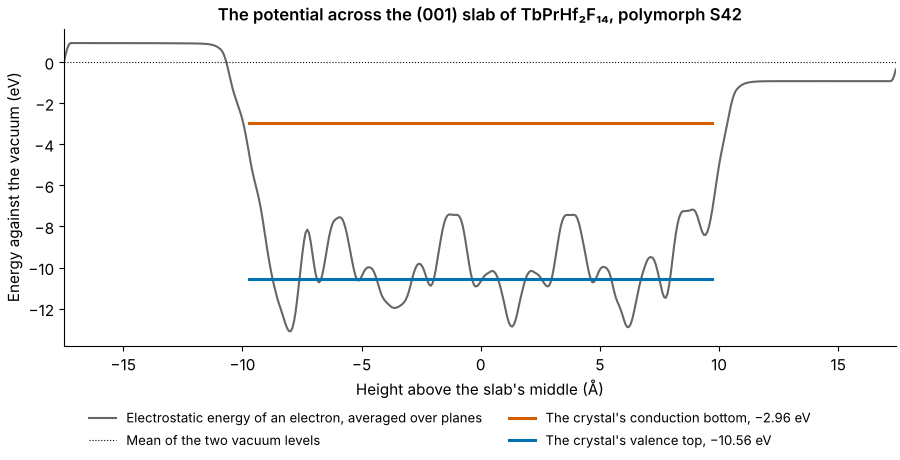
The potential across the (001) slab in r²SCAN+rVV10, with the crystal's band edges placed on it. The step at the cell's edge is the dipole correction.

VASP printed the potential at each atom's core, and the levels at the k-points of the slab's highest filled one and its lowest empty one:

```
 average (electrostatic) potential at core
       1-122.2064       2-122.5256       3-122.3117       4-122.7765       5-123.4794
       6-123.7018       7-123.4985       8-124.3176       9-123.8732      10-123.4511
      11-123.9369      12-123.8269      13-123.2401      14-123.7663      15-123.7974
      16-123.7555      17-123.9158      18-123.7708      19-123.7848      20-123.9226
      21-123.7670      22-123.8235      23-123.8538      24-123.2345      25-123.7854
      26-123.8050      27-123.3794      28-124.0358      29-123.8638      30-123.9330
      31-123.9463      32-123.6659      33-123.6548      34-123.9600      35-123.9575
      36-123.8529      37-123.9886      38-123.4214      39-123.7813      40-123.6206
      41-123.4270      42-123.7554      43-124.0723      44-123.6763      45-123.9443
      46-123.6337      47-123.6780      48-123.6026      49-124.0208      50-123.7876
      51-124.0630      52-123.2242      53-123.8384      54-123.0564      55-121.8308
      56-122.1842      57 -46.7682      58 -46.6900      59 -46.6214      60 -47.0388
      61 -43.9887      62 -44.1686      63 -44.1588      64 -43.9589      65-100.0486
      66 -99.8507      67-100.6203      68-100.6245      69-100.7194      70-100.7049
      71-100.6409      72-100.6465

 k-point     2 :       0.3333    0.0000    0.0000
  band No.  band energies     occupation 
    282      -4.3740      2.00000
    283      -4.3006      2.00000
    284      -4.0398      2.00000
    285       2.7530      0.00000
    286       2.7940      0.00000
    287       2.8924      0.00000

 k-point     3 :       0.0000    0.5000    0.0000
  band No.  band energies     occupation 
    282      -4.3379      2.00000
    283      -4.2950      2.00000
    284      -4.0500      2.00000
    285       2.7020      0.00000
    286       2.7253      0.00000
    287       2.8447      0.00000
```

The potential at each atom's core, in eV, is compared with that at the same site of the crystal. The atoms marked as inner give the shift between the two zeros, and the others show how far the face's influence reaches.

| Atom | Height (Å) | In the slab | In the crystal | Shift | Inner |
| --- | --- | --- | --- | --- | --- |
| F 2 | −10.26 | −122.526 | −119.492 | −3.034 |  |
| F 1 | −9.69 | −122.206 | −119.436 | −2.770 |  |
| F 3 | −9.45 | −122.312 | −119.517 | −2.795 |  |
| F 4 | −8.94 | −122.776 | −119.232 | −3.545 |  |
| Hf 65 | −8.51 | −100.049 | −96.276 | −3.772 |  |
| Hf 66 | −8.37 | −99.851 | −96.276 | −3.574 |  |
| F 5 | −8.20 | −123.479 | −119.232 | −4.248 |  |
| F 8 | −7.79 | −124.318 | −119.436 | −4.881 |  |
| F 7 | −7.79 | −123.499 | −119.492 | −4.006 |  |
| F 6 | −7.60 | −123.702 | −119.517 | −4.185 |  |
| F 9 | −7.01 | −123.873 | −119.599 | −4.274 |  |
| F 10 | −6.80 | −123.451 | −118.952 | −4.499 |  |
| F 11 | −6.74 | −123.937 | −119.367 | −4.570 |  |
| Pr 57 | −6.13 | −46.768 | −42.248 | −4.520 |  |
| Tb 61 | −6.04 | −43.989 | −39.740 | −4.249 |  |
| F 12 | −5.35 | −123.827 | −119.323 | −4.504 |  |
| F 13 | −5.20 | −123.240 | −118.809 | −4.431 |  |
| F 14 | −5.00 | −123.766 | −119.427 | −4.339 |  |
| F 15 | −4.83 | −123.797 | −119.414 | −4.384 |  |
| F 16 | −4.49 | −123.755 | −119.333 | −4.422 |  |
| F 17 | −4.41 | −123.916 | −119.454 | −4.462 |  |
| F 18 | −4.00 | −123.771 | −119.366 | −4.404 | yes |
| Hf 67 | −3.69 | −100.620 | −96.172 | −4.448 | yes |
| Hf 68 | −3.54 | −100.624 | −96.172 | −4.452 | yes |
| F 19 | −3.23 | −123.785 | −119.367 | −4.418 | yes |
| F 20 | −2.85 | −123.923 | −119.454 | −4.469 | yes |
| F 21 | −2.72 | −123.767 | −119.333 | −4.434 | yes |
| F 22 | −2.39 | −123.823 | −119.414 | −4.410 | yes |
| F 23 | −2.21 | −123.854 | −119.427 | −4.427 | yes |
| F 24 | −2.03 | −123.234 | −118.809 | −4.426 | yes |
| F 25 | −1.92 | −123.785 | −119.323 | −4.462 | yes |
| Tb 62 | −1.19 | −44.169 | −39.740 | −4.429 | yes |
| Pr 58 | −1.11 | −46.690 | −42.248 | −4.442 | yes |
| F 26 | −0.37 | −123.805 | −119.367 | −4.438 | yes |
| F 27 | −0.29 | −123.379 | −118.952 | −4.428 | yes |
| F 28 | −0.13 | −124.036 | −119.599 | −4.436 | yes |
| F 29 | 0.13 | −123.864 | −119.436 | −4.428 | yes |
| F 30 | 0.38 | −123.933 | −119.492 | −4.441 | yes |
| F 31 | 0.44 | −123.946 | −119.517 | −4.430 | yes |
| F 32 | 1.03 | −123.666 | −119.232 | −4.434 | yes |
| Hf 69 | 1.25 | −100.719 | −96.276 | −4.443 | yes |
| Hf 70 | 1.37 | −100.705 | −96.276 | −4.428 | yes |
| F 33 | 1.58 | −123.655 | −119.232 | −4.423 | yes |
| F 34 | 2.17 | −123.960 | −119.517 | −4.443 | yes |
| F 35 | 2.24 | −123.957 | −119.492 | −4.465 | yes |
| F 36 | 2.48 | −123.853 | −119.436 | −4.417 | yes |
| F 37 | 2.75 | −123.989 | −119.599 | −4.389 | yes |
| F 38 | 2.91 | −123.421 | −118.952 | −4.470 | yes |
| F 39 | 2.98 | −123.781 | −119.367 | −4.414 | yes |
| Pr 59 | 3.72 | −46.621 | −42.248 | −4.374 | yes |
| Tb 63 | 3.80 | −44.159 | −39.740 | −4.419 | yes |
| F 41 | 4.53 | −123.427 | −118.809 | −4.618 |  |
| F 40 | 4.60 | −123.621 | −119.323 | −4.297 |  |
| F 42 | 4.90 | −123.755 | −119.427 | −4.328 |  |
| F 43 | 4.96 | −124.072 | −119.414 | −4.659 |  |
| F 44 | 5.36 | −123.676 | −119.333 | −4.343 |  |
| F 45 | 5.43 | −123.944 | −119.454 | −4.491 |  |
| F 46 | 5.85 | −123.634 | −119.366 | −4.267 |  |
| Hf 72 | 6.21 | −100.647 | −96.172 | −4.474 |  |
| Hf 71 | 6.23 | −100.641 | −96.172 | −4.469 |  |
| F 47 | 6.39 | −123.678 | −119.367 | −4.311 |  |
| F 49 | 7.04 | −124.021 | −119.333 | −4.687 |  |
| F 48 | 7.12 | −123.603 | −119.454 | −4.149 |  |
| F 50 | 7.56 | −123.788 | −119.414 | −4.374 |  |
| F 51 | 7.64 | −124.063 | −119.427 | −4.636 |  |
| F 53 | 7.83 | −123.838 | −119.323 | −4.515 |  |
| F 52 | 7.86 | −123.224 | −118.809 | −4.415 |  |
| Tb 64 | 8.54 | −43.959 | −39.740 | −4.219 |  |
| Pr 60 | 8.81 | −47.039 | −42.248 | −4.791 |  |
| F 54 | 9.48 | −123.056 | −119.367 | −3.689 |  |
| F 56 | 9.55 | −122.184 | −119.599 | −2.585 |  |
| F 55 | 10.09 | −121.831 | −118.952 | −2.879 |  |

The 30 inner atoms' mean shift is −4.431 eV, with a scatter of 0.021 about a slope that, if it went on, would drop 0.02 eV from the middle to a side.

So the crystal's valence top lies at −0.465 + (−4.431) = −4.896 eV on the slab's zero. The ionisation energy is 5.664 − (−4.896) = 10.560 eV, as the mean of 11.49 below and 9.63 above. The electron affinity is that less the gap, 10.560 − 7.601 = 2.959 eV.

At each point of the relaxation the driver returned the mean vacuum level and the held cores' mean potential, in eV.

| Point | Vacuum | Cores | Difference |
| --- | --- | --- | --- |
| 1 | 5.834 | −110.481 | 116.315 |
| 2 | 5.676 | −110.259 | 115.935 |
| 3 | 5.664 | −110.250 | 115.914 |

For both energies the error in eV is 0.021 for the inner cores' scatter, 0.020 for the field inside, 0.021 for the last step of the relaxation and 0.007 for the mesh, which combine as √(0.021² + 0.020² + 0.021² + 0.007²) = 0.036, with the mesh's taken from (100). The slab's highest filled level lies 0.86 eV above the crystal's valence top. Within the atoms' spheres it is 99% F p, with 97% on the 24% of the atoms that lie within 2.5 Å of the outermost. The slab's lowest empty level lies 0.00 eV below the crystal's conduction bottom. Within the atoms' spheres it is 74% Hf d, 10% F p and 7% Tb d, with 5% on the 24% of the atoms that lie within 2.5 Å of the outermost.

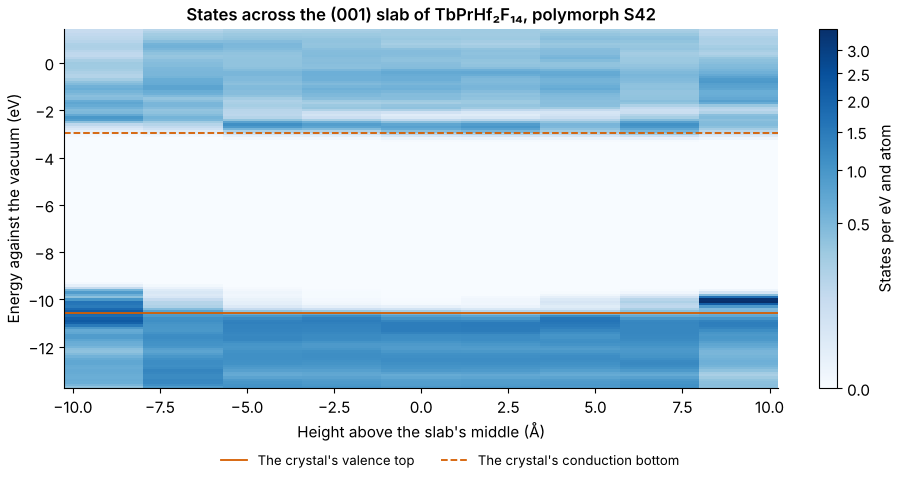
The density of states in slices across the (001) slab in r²SCAN+rVV10, counting only what lies within the atoms' spheres, with each atom shared between its two nearest slices. It comes from a 3×2×1 mesh with each level broadened by a Gaussian of 0.1 eV, so edges are blurred and a wide band can show false dips. The colour scale is stretched at its low end, so that faint states show.

These are the states per eV and atom near the edges, by slices of height in Å. Energies are in eV from the crystal's valence top.

| Energy | −10.3 to −8.0 | −8.0 to −5.7 | −5.7 to −3.4 | −3.4 to −1.1 | −1.1 to 1.1 | 1.1 to 3.4 | 3.4 to 5.7 | 5.7 to 8.0 | 8.0 to 10.3 |
| --- | --- | --- | --- | --- | --- | --- | --- | --- | --- |
| −2.34 | 0.643 | 1.179 | 0.913 | 0.916 | 1.012 | 1.001 | 0.963 | 1.076 | 0.471 |
| −2.14 | 0.728 | 1.162 | 1.063 | 1.032 | 1.110 | 1.112 | 1.089 | 1.223 | 0.587 |
| −1.94 | 0.663 | 1.087 | 1.102 | 1.112 | 1.155 | 1.160 | 1.167 | 1.123 | 0.573 |
| −1.74 | 0.459 | 0.860 | 1.095 | 1.141 | 1.079 | 1.077 | 1.083 | 0.998 | 0.512 |
| −1.54 | 0.407 | 0.821 | 1.008 | 1.004 | 0.889 | 0.877 | 0.880 | 0.937 | 0.576 |
| −1.34 | 0.606 | 1.055 | 1.016 | 0.947 | 0.942 | 0.984 | 1.059 | 1.060 | 0.743 |
| −1.14 | 0.752 | 1.122 | 1.256 | 1.168 | 1.115 | 1.150 | 1.096 | 1.193 | 0.943 |
| −0.94 | 0.888 | 1.146 | 1.247 | 1.187 | 1.161 | 1.180 | 1.019 | 1.240 | 0.937 |
| −0.74 | 0.668 | 0.978 | 1.320 | 1.292 | 1.460 | 1.480 | 1.256 | 1.268 | 1.138 |
| −0.54 | 1.506 | 1.003 | 1.339 | 1.335 | 1.449 | 1.501 | 1.501 | 1.265 | 1.414 |
| −0.34 | 2.226 | 1.125 | 1.365 | 1.446 | 1.305 | 1.281 | 1.628 | 1.241 | 1.341 |
| −0.14 | 1.767 | 0.930 | 0.967 | 1.137 | 0.831 | 0.746 | 1.171 | 0.687 | 0.725 |
| 0.06 | 2.166 | 0.759 | 0.350 | 0.312 | 0.246 | 0.164 | 0.168 | 0.389 | 0.502 |
| 0.26 | 1.495 | 0.212 | 0.026 | 0.009 | 0.005 | 0.003 | 0.018 | 0.133 | 0.917 |
| 0.46 | 1.622 | 0.177 | 0.009 | 0.001 | 0.000 | 0.001 | 0.041 | 0.213 | 3.487 |
| 0.66 | 0.390 | 0.036 | 0.001 | 0.000 | 0.000 | 0.000 | 0.008 | 0.066 | 1.742 |
| 0.86 | 0.901 | 0.035 | 0.001 | 0.000 | 0.000 | 0.000 | 0.000 | 0.001 | 0.044 |
| 1.06 | 0.114 | 0.004 | 0.000 | 0.000 | 0.000 | 0.000 | 0.000 | 0.000 | 0.000 |
| 6.26 | 0.000 | 0.000 | 0.000 | 0.000 | 0.000 | 0.000 | 0.000 | 0.000 | 0.000 |
| 6.46 | 0.000 | 0.000 | 0.000 | 0.000 | 0.000 | 0.000 | 0.000 | 0.000 | 0.000 |
| 6.66 | 0.000 | 0.000 | 0.000 | 0.000 | 0.000 | 0.000 | 0.000 | 0.000 | 0.000 |
| 6.86 | 0.000 | 0.000 | 0.000 | 0.000 | 0.000 | 0.000 | 0.000 | 0.000 | 0.000 |
| 7.06 | 0.000 | 0.000 | 0.000 | 0.000 | 0.000 | 0.000 | 0.000 | 0.000 | 0.000 |
| 7.26 | 0.000 | 0.000 | 0.000 | 0.000 | 0.000 | 0.000 | 0.000 | 0.000 | 0.000 |
| 7.46 | 0.000 | 0.001 | 0.008 | 0.010 | 0.036 | 0.045 | 0.037 | 0.070 | 0.018 |
| 7.66 | 0.009 | 0.024 | 0.215 | 0.206 | 0.419 | 0.505 | 0.280 | 0.525 | 0.157 |
| 7.86 | 0.065 | 0.122 | 0.925 | 0.750 | 0.811 | 0.979 | 0.499 | 0.984 | 0.388 |
| 8.06 | 0.395 | 0.282 | 0.793 | 0.600 | 0.409 | 0.498 | 0.371 | 0.822 | 0.449 |
| 8.26 | 0.965 | 0.545 | 0.176 | 0.084 | 0.031 | 0.040 | 0.086 | 0.252 | 0.454 |
| 8.46 | 0.491 | 0.384 | 0.154 | 0.079 | 0.059 | 0.034 | 0.043 | 0.088 | 0.201 |
| 8.66 | 0.562 | 0.436 | 0.219 | 0.333 | 0.383 | 0.293 | 0.282 | 0.126 | 0.187 |
| 8.86 | 0.733 | 0.509 | 0.230 | 0.241 | 0.258 | 0.303 | 0.421 | 0.364 | 0.652 |
| 9.06 | 0.436 | 0.352 | 0.269 | 0.422 | 0.423 | 0.370 | 0.435 | 0.371 | 0.703 |
| 9.26 | 0.482 | 0.584 | 0.431 | 0.482 | 0.435 | 0.380 | 0.482 | 0.350 | 0.625 |
| 9.46 | 0.616 | 0.761 | 0.462 | 0.589 | 0.585 | 0.508 | 0.670 | 0.388 | 0.731 |
| 9.66 | 0.460 | 0.655 | 0.403 | 0.463 | 0.512 | 0.489 | 0.570 | 0.385 | 0.841 |
| 9.86 | 0.277 | 0.633 | 0.462 | 0.586 | 0.610 | 0.474 | 0.553 | 0.467 | 0.902 |
| 10.06 | 0.185 | 0.509 | 0.509 | 0.602 | 0.645 | 0.632 | 0.682 | 0.505 | 0.674 |

### The hybrid's correction

A semilocal functional usually puts a crystal's filled levels too high and its gap too narrow. The effect of the hybrid HSE06 is found on a thin slab of 36 atoms cut on (100) and relaxed in PET-OMat, and on the crystal. Each is run in both functionals at one geometry, cutoff (500 eV) and mesh, so that those errors cancel. The slab gives the move of the valence top against the vacuum, and the crystal the change of the gap.

The thin slab in r²SCAN+rVV10, with its cycles, its levels at the two edges and its planar average:

```
       N       E                     dE             d eps       ncg     rms          rms(c)
DAV:   1    -0.538905762287E+03   -0.53891E+03   -0.92244E+00   990   0.155E+01    0.683E+01
DAV:   2    -0.538901739664E+03    0.40226E-02   -0.43420E-01  1260   0.264E+00    0.562E+01
DAV:   3    -0.538904872277E+03   -0.31326E-02   -0.64230E-01  1080   0.371E+00    0.275E+00
DAV:   4    -0.538874790852E+03    0.30081E-01   -0.67378E-02  1035   0.137E+00    0.204E+00
DAV:   5    -0.538856524872E+03    0.18266E-01   -0.13700E-01  1065   0.191E+00    0.330E+00
DAV:   6    -0.538856200039E+03    0.32483E-03   -0.68782E-03  1050   0.423E-01    0.204E+00
DAV:   7    -0.538855631084E+03    0.56895E-03   -0.10636E-03  1125   0.210E-01    0.109E+00
DAV:   8    -0.538855294932E+03    0.33615E-03   -0.26626E-03  1095   0.271E-01    0.276E-01
DAV:   9    -0.538855493095E+03   -0.19816E-03   -0.17985E-04  1020   0.116E-01    0.108E-01
DAV:  10    -0.538855468002E+03    0.25094E-04   -0.24100E-05   690   0.324E-02    0.124E-01
DAV:  11    -0.538855409712E+03    0.58290E-04   -0.12046E-05   600   0.226E-02    0.703E-02
DAV:  12    -0.538855449847E+03   -0.40135E-04   -0.13852E-05   600   0.287E-02    0.461E-03
DAV:  13    -0.538855442992E+03    0.68553E-05   -0.13615E-05   630   0.167E-02
   1 F= -.53885544E+03 E0= -.53885544E+03  d E =-.820417E-15

 k-point     2 :       0.3333    0.0000    0.0000
  band No.  band energies     occupation 
    140      -6.9904      2.00000
    141      -6.8718      2.00000
    142      -6.8706      2.00000
    143       0.6734      0.00000
    144       0.7817      0.00000
    145       0.9049      0.00000

 k-point     1 :       0.0000    0.0000    0.0000
  band No.  band energies     occupation 
    140      -7.0129      2.00000
    141      -6.8718      2.00000
    142      -6.8709      2.00000
    143       0.5695      0.00000
    144       0.8710      0.00000
    145       0.8739      0.00000

−11.09 3.365; −10.59 3.364; −10.09 3.364; −9.59 3.364; −9.09 3.364; −8.59 3.364; −8.09 3.363; −7.59 3.363; −7.09 3.362; −6.59 3.361; −6.09 3.360; −5.59 3.354; −5.09 3.324; −4.59 3.094; −4.09 1.111; −3.59 −0.012; −3.09 −0.630; −2.59 −10.524; −2.09 −13.379; −1.59 −11.013; −1.09 −5.738; −0.59 −4.721; −0.09 −5.272; 0.41 −5.390; 0.91 −4.181; 1.41 −9.792; 1.91 −12.172; 2.41 −13.429; 2.91 −3.065; 3.41 0.442; 3.91 0.114; 4.41 2.821; 4.91 3.289; 5.41 3.349; 5.91 3.359; 6.41 3.361; 6.91 3.362; 7.41 3.363; 7.91 3.363; 8.41 3.364; 8.91 3.364; 9.41 3.364; 9.91 3.364; 10.41 3.364; 10.91 3.365
```

The crystal in r²SCAN+rVV10:

```
       N       E                     dE             d eps       ncg     rms          rms(c)
DAV:   1    -0.543429517808E+03   -0.54343E+03   -0.98903E+00  3410   0.141E+01    0.734E+01
DAV:   2    -0.543272445960E+03    0.15707E+00   -0.83565E-01  4100   0.472E+00    0.472E+01
DAV:   3    -0.543272081831E+03    0.36413E-03   -0.31805E-01  4140   0.228E+00    0.261E+00
DAV:   4    -0.543256159949E+03    0.15922E-01   -0.12576E-01  4070   0.184E+00    0.488E-01
DAV:   5    -0.543254857583E+03    0.13024E-02   -0.89089E-03  4020   0.472E-01    0.627E-01
DAV:   6    -0.543254998856E+03   -0.14127E-03   -0.42265E-04  4380   0.103E-01    0.168E-01
DAV:   7    -0.543255007368E+03   -0.85123E-05   -0.35490E-05  2870   0.303E-02
   1 F= -.54325501E+03 E0= -.54325501E+03  d E =-.394423E-15

 k-point     7 :       0.0000    0.5000    0.5000
  band No.  band energies     occupation 
    140      -0.5053      2.00000
    141      -0.4681      2.00000
    142      -0.4625      2.00000
    143       7.1189      0.00000
    144       7.2751      0.00000
    145       7.2993      0.00000
```

The thin slab in HSE06, with its cycles, its levels at the two edges and its planar average:

```
       N       E                     dE             d eps       ncg     rms          rms(c)
DAV:   1    -0.313112193770E+03   -0.31311E+03   -0.11290E+01  1050   0.169E+01    0.142E+02
DAV:   2    -0.313143375145E+03   -0.31181E-01   -0.48882E-01  1110   0.317E+00    0.113E+02
DAV:   3    -0.313249611702E+03   -0.10624E+00   -0.27508E+00  1080   0.650E+00    0.565E+00
DAV:   4    -0.313229464903E+03    0.20147E-01   -0.18732E-01  1080   0.182E+00    0.146E+01
DAV:   5    -0.313214072755E+03    0.15392E-01   -0.87231E-03  1110   0.533E-01    0.384E+01
DAV:   6    -0.312971667884E+03    0.24240E+00   -0.63647E-01  1080   0.362E+00    0.208E+01
DAV:   7    -0.312995695819E+03   -0.24028E-01   -0.15720E-01  1140   0.153E+00    0.548E+00
DAV:   8    -0.313000533927E+03   -0.48381E-02   -0.47955E-03  1260   0.280E-01    0.399E+00
DAV:   9    -0.313000698770E+03   -0.16484E-03   -0.44731E-04  1140   0.111E-01    0.258E+00
DAV:  10    -0.313000792898E+03   -0.94128E-04   -0.14223E-04  1170   0.632E-02    0.877E-02
DAV:  11    -0.313000824315E+03   -0.31417E-04   -0.47829E-05  1080   0.389E-02    0.201E-01
DAV:  12    -0.313000818631E+03    0.56839E-05   -0.86386E-05  1110   0.424E-02    0.787E-02
DAV:  13    -0.313000854203E+03   -0.35572E-04   -0.57714E-05  1140   0.339E-02    0.943E-02
DAV:  14    -0.313000893696E+03   -0.39493E-04   -0.59808E-06   660   0.980E-03    0.948E-02
DAV:  15    -0.313000917286E+03   -0.23590E-04   -0.47239E-06   750   0.143E-02    0.558E-02
DAV:  16    -0.313000956545E+03   -0.39259E-04   -0.53869E-06   690   0.776E-03    0.303E-02
DAV:  17    -0.313000982030E+03   -0.25485E-04   -0.16101E-06   690   0.635E-03    0.159E-03
DAV:  18    -0.313001010489E+03   -0.28459E-04   -0.35120E-06   690   0.765E-03    0.456E-02
DAV:  19    -0.313001018025E+03   -0.75359E-05   -0.10397E-06   720   0.570E-03    0.402E-02
DAV:  20    -0.313001024845E+03   -0.68198E-05   -0.90462E-07   630   0.502E-03    0.170E-02
DAV:  21    -0.313001026858E+03   -0.20135E-05   -0.44842E-07   720   0.329E-03
   1 F= -.31300103E+03 E0= -.31300103E+03  d E =-.352510E-31

 k-point     2 :       0.3333    0.0000    0.0000
  band No.  band energies     occupation 
    140      -8.0968      2.00000
    141      -7.9831      2.00000
    142      -7.9825      2.00000
    143       1.0108      0.00000
    144       1.0970      0.00000
    145       1.2072      0.00000

 k-point     1 :       0.0000    0.0000    0.0000
  band No.  band energies     occupation 
    140      -8.1200      2.00000
    141      -7.9837      2.00000
    142      -7.9830      2.00000
    143       0.9255      0.00000
    144       1.1463      0.00000
    145       1.1807      0.00000

−11.09 3.380; −10.59 3.380; −10.09 3.380; −9.59 3.380; −9.09 3.380; −8.59 3.380; −8.09 3.380; −7.59 3.380; −7.09 3.380; −6.59 3.380; −6.09 3.379; −5.59 3.375; −5.09 3.345; −4.59 3.114; −4.09 1.125; −3.59 −0.013; −3.09 −0.645; −2.59 −10.562; −2.09 −13.431; −1.59 −11.060; −1.09 −5.784; −0.59 −4.763; −0.09 −5.307; 0.41 −5.429; 0.91 −4.227; 1.41 −9.839; 1.91 −12.223; 2.41 −13.475; 2.91 −3.086; 3.41 0.436; 3.91 0.123; 4.41 2.840; 4.91 3.310; 5.41 3.370; 5.91 3.378; 6.41 3.380; 6.91 3.380; 7.41 3.380; 7.91 3.380; 8.41 3.380; 8.91 3.380; 9.41 3.380; 9.91 3.380; 10.41 3.380; 10.91 3.380
```

The crystal in HSE06:

```
       N       E                     dE             d eps       ncg     rms          rms(c)
DAV:   1    -0.315935346514E+03   -0.31594E+03   -0.10285E+01  3468   0.168E+01    0.139E+02
DAV:   2    -0.315991591958E+03   -0.56245E-01   -0.50736E-01  4224   0.333E+00    0.112E+02
DAV:   3    -0.316092845466E+03   -0.10125E+00   -0.20498E+00  4128   0.601E+00    0.136E+01
DAV:   4    -0.316033839342E+03    0.59006E-01   -0.15401E-01  4140   0.178E+00    0.976E+00
DAV:   5    -0.316034379146E+03   -0.53980E-03   -0.96103E-03  4656   0.552E-01    0.347E+01
DAV:   6    -0.315847119267E+03    0.18726E+00   -0.53745E-01  4176   0.358E+00    0.211E+01
DAV:   7    -0.315872073682E+03   -0.24954E-01   -0.69983E-02  4392   0.105E+00    0.843E+00
DAV:   8    -0.315873790929E+03   -0.17172E-02   -0.24124E-03  5136   0.191E-01    0.691E+00
DAV:   9    -0.315873838388E+03   -0.47459E-04   -0.56297E-04  4428   0.103E-01    0.267E+00
DAV:  10    -0.315873895410E+03   -0.57022E-04   -0.11750E-04  4704   0.531E-02    0.213E-01
DAV:  11    -0.315873852629E+03    0.42781E-04   -0.45663E-05  4188   0.340E-02    0.198E-01
DAV:  12    -0.315873845253E+03    0.73759E-05   -0.56302E-05  4176   0.317E-02    0.661E-02
DAV:  13    -0.315873846508E+03   -0.12550E-05   -0.27836E-06  2016   0.145E-02
   1 F= -.31587385E+03 E0= -.31587385E+03  d E =-.467017E-25

 k-point     7 :       0.0000    0.5000    0.5000
  band No.  band energies     occupation 
    140      -1.5985      2.00000
    141      -1.5650      2.00000
    142      -1.5552      2.00000
    143       7.5902      0.00000
    144       7.7428      0.00000
    145       7.7716      0.00000
```

| eV | r²SCAN+rVV10 | HSE06 |
| --- | --- | --- |
| Slab (3×1×1): vacuum level | 3.364 | 3.380 |
| Slab: highest filled level | −6.871 | −7.982 |
| Slab: their difference | 10.235 | 11.362 |
| Crystal (3×2×2): highest filled level | −0.463 | −1.555 |
| Crystal: lowest empty level | 7.119 | 7.590 |
| Crystal: gap on that mesh | 7.582 | 9.145 |

HSE06 changes the ionisation energy by 11.362 − 10.235 = +1.127 eV, and the gap by +1.563 eV, to 9.16. The electron affinity therefore changes by −0.436 eV. These changes are applied to every face, which assumes that the thin slab's levels respond as the crystal's do. As a test, the thin slab's own gap goes from 7.441 to 8.907 eV, a change that differs from the crystal's by 0.097 eV. That is taken as the error of the shift, though it tests the gap and not the valence top alone.

### The alignment

| Face | Ionisation energy, r²SCAN+rVV10 (eV) | Electron affinity (eV) | Ionisation energy, shifted by HSE06 (eV) | Electron affinity (eV) |
| --- | --- | --- | --- | --- |
| (100) | 10.33 | 2.73 | 11.45 | 2.29 |
| (1 0 −1) | 9.67 | 2.07 | 10.80 | 1.63 |
| (001) | 10.56 | 2.96 | 11.69 | 2.52 |

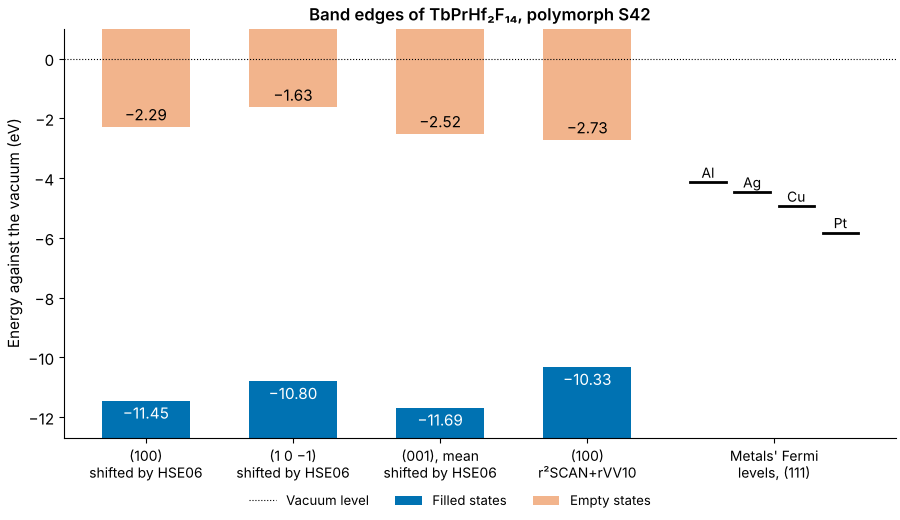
The band edges against the vacuum, face by face, beside the Fermi levels of metals as calculated in r²SCAN+rVV10. A mean is that of a slab's two unlike sides.

In r²SCAN+rVV10 the (100) slab has a filled level 0.40 eV above the valence top, with 99% of it on the outer 39% of the atoms.

By the Schottky–Mott rule a metal of work function Φ has a barrier of Φ less the affinity for electrons, and of the ionisation energy less Φ for holes. A negative barrier means that carriers spill in. Real interfaces have states of their own, which draw the barriers toward a common value. The metals' work functions come from (111) slabs, calculated in r²SCAN+rVV10 by the same method. For each, the Fermi level and the planar average were:

```
Al, 9 layers, 20×20×1 mesh

 E-fermi :   4.0038     XC(G=0):  -7.6679     alpha+bet : -9.9940

−14.64 8.146; −13.14 8.146; −11.64 8.032; −10.14 3.371; −8.64 −3.695; −7.14 −11.490; −5.64 3.044; −4.14 −6.661; −2.64 −9.401; −1.14 3.188; 0.36 −9.142; 1.86 −6.858; 3.36 3.047; 4.86 −11.383; 6.36 −4.547; 7.86 2.814; 9.36 −13.411; 10.86 7.278; 12.36 8.130; 13.86 8.147; 15.36 8.145
```

So Al has 8.146 − (4.004) = 4.14 eV.

```
Ag, 9 layers, 20×20×1 mesh

 E-fermi :   3.0705     XC(G=0):  -8.9833     alpha+bet : -6.3007

−15.12 7.538; −13.62 7.537; −12.12 7.489; −10.62 5.384; −9.12 −10.134; −7.62 −4.396; −6.12 2.654; −4.62 −13.264; −3.12 0.235; −1.62 −0.237; −0.12 −13.071; 1.38 2.918; 2.88 −5.026; 4.38 −9.917; 5.88 3.656; 7.38 −9.875; 8.88 −4.741; 10.38 3.585; 11.88 7.450; 13.38 7.536; 14.88 7.538
```

So Ag has 7.538 − (3.070) = 4.47 eV.

```
Cu, 10 layers, 22×22×1 mesh

 E-fermi :   1.7365     XC(G=0):  -9.4817     alpha+bet : -7.3724

−14.81 6.679; −13.31 6.674; −11.81 6.627; −10.31 4.255; −8.81 −5.879; −7.31 −8.695; −5.81 −1.137; −4.31 0.255; −2.81 −7.567; −1.31 −7.301; 0.19 0.661; 1.69 −1.623; 3.19 −9.003; 4.69 −5.147; 6.19 1.355; 7.69 −3.765; 9.19 −9.046; 10.69 5.743; 12.19 6.656; 13.69 6.675; 15.19 6.680
```

So Cu has 6.679 − (1.736) = 4.94 eV.

```
Pt, 9 layers, 20×20×1 mesh

 E-fermi :   4.3449     XC(G=0): -10.1580     alpha+bet : -9.2344

−14.69 10.172; −13.19 10.170; −11.69 10.127; −10.19 6.765; −8.69 −10.223; −7.19 −10.721; −5.69 3.965; −4.19 −12.144; −2.69 −10.215; −1.19 3.995; 0.31 −12.902; 1.81 −9.117; 3.31 3.831; 4.81 −13.684; 6.31 −8.427; 7.81 4.113; 9.31 −14.334; 10.81 9.616; 12.31 10.164; 13.81 10.171; 15.31 10.172
```

So Pt has 10.172 − (4.345) = 5.83 eV.

The barriers are those on (100) in the HSE06-shifted levels, whose ionisation energy is 11.45 eV and affinity 2.29 eV. Another face's differ as its edges do.

| Metal | Φ on (111) (eV) | Barrier for electrons (eV) | Barrier for holes (eV) |
| --- | --- | --- | --- |
| Al | 4.14 | 1.85 | 7.31 |
| Ag | 4.47 | 2.18 | 6.99 |
| Cu | 4.94 | 2.65 | 6.51 |
| Pt | 5.83 | 3.54 | 5.63 |

### Result

On (100), the lowest of the faces that give band edges in DFT, the ionisation energy is 11.45 ± 0.10 eV and the electron affinity 2.29 ± 0.10 eV in the HSE06-shifted levels, with a gap of 9.16 eV. The error in eV is 0.027 for the inner cores' scatter, 0.007 for the last step of the relaxation, 0.007 for the mesh and 0.097 for the hybrid's shift, which combine as √(0.027² + 0.007² + 0.007² + 0.097²) = 0.101, and leaves out the functional's own. In r²SCAN+rVV10 they are 10.33 and 2.73 eV, which shows how much the functional matters. In the HSE06-shifted levels they are 10.80 and 1.63 eV on (1 0 −1) and 11.69 and 2.52 eV on (001).

By the Schottky–Mott rule, which ignores the interface's own states, the barrier for electrons from Al is 1.85 eV, and that for holes from Pt is 5.63 eV. Water's redox levels weren't simulated, so nothing is claimed about splitting it.

### Limits

The faces are clean and in vacuum. Water, adsorbates or another termination add dipoles, which would move these levels. Spin–orbit coupling is left out, and would move an edge that lies on a heavy element. The 4f shell of Pr and Tb is frozen in the core, so its levels are missing, though they could lie in the gap and set an edge. The (100) slab's lowest empty level is 74% Hf d, so spin–orbit coupling could move that edge, and the gap and barriers that rest on it.
